# Simulated properties of Os5Pd3, polymorph S8 (part 1 of 2)

Os5Pd3 is treated as an alloy, with no charges. A structure search gave the polymorphs and their orderings their names. “The learned potential” is the interatomic potential of that search. PET-MAD and PET-OMat are open learned potentials, and are named wherever they're used. Our DFT code, like VASP, is a plane-wave DFT code. These logs supplement a report on the compound, whose other calculations supply the inputs that aren't derived here.

S8, an ordered state, as calculated in r²SCAN+rVV10 with no U, in fractional coordinates:
Cm; a 70.728, b 2.734, c 9.475, α 90.0, β 96.4, γ 90.0
Pd 2a 0.873 0.000 0.213
Pd 2a 0.808 0.500 0.241
Pd 2a 0.840 0.500 0.103
Pd 2a 0.905 0.500 0.323
Pd 2a 0.937 0.500 0.183
Pd 2a 0.969 0.500 0.374
Pd 2a 0.873 0.500 0.963
Pd 2a 0.808 0.000 0.992
Pd 2a 0.840 0.000 0.853
Pd 2a 0.905 0.000 0.074
Pd 2a 0.937 0.000 0.935
Pd 2a 0.872 0.000 0.713
Pd 2a 0.808 0.500 0.742
Pd 2a 0.840 0.500 0.603
Pd 2a 0.905 0.500 0.824
Pd 2a 0.937 0.500 0.684
Pd 2a 0.969 0.500 0.881
Pd 2a 0.873 0.500 0.463
Pd 2a 0.777 0.500 0.382
Pd 2a 0.808 0.000 0.494
Pd 2a 0.840 0.000 0.353
Pd 2a 0.905 0.000 0.573
Pd 2a 0.937 0.000 0.435
Pd 2a 0.969 0.000 0.627
Os 2a 0.623 0.500 0.921
Os 2a 0.531 0.000 0.928
Os 2a 0.561 0.500 0.870
Os 2a 0.592 0.000 0.979
Os 2a 0.746 0.500 0.024
Os 2a 0.653 0.000 0.030
Os 2a 0.684 0.500 0.972
Os 2a 0.715 0.000 0.081
Os 2a 0.776 0.000 0.126
Os 2a 0.500 0.500 0.321
Os 2a 0.623 0.000 0.671
Os 2a 0.531 0.500 0.678
Os 2a 0.561 0.000 0.620
Os 2a 0.592 0.500 0.729
Os 2a 0.746 0.000 0.774
Os 2a 0.654 0.500 0.780
Os 2a 0.684 0.000 0.722
Os 2a 0.715 0.500 0.831
Os 2a 0.776 0.500 0.882
Os 2a 0.000 0.500 0.069
Os 2a 0.970 0.000 0.129
Os 2a 0.623 0.500 0.421
Os 2a 0.531 0.000 0.428
Os 2a 0.561 0.500 0.370
Os 2a 0.592 0.000 0.479
Os 2a 0.746 0.500 0.523
Os 2a 0.654 0.000 0.530
Os 2a 0.684 0.500 0.472
Os 2a 0.715 0.000 0.581
Os 2a 0.776 0.000 0.638
Os 2a 0.501 0.500 0.819
Os 2a 0.623 0.000 0.171
Os 2a 0.530 0.500 0.178
Os 2a 0.561 0.000 0.120
Os 2a 0.592 0.500 0.229
Os 2a 0.745 0.000 0.273
Os 2a 0.654 0.500 0.280
Os 2a 0.684 0.000 0.222
Os 2a 0.715 0.500 0.330
Os 2a 0.501 0.000 0.570
Os has 12 neighbours at 2.63–2.79 Å; Pd has 12 neighbours at 2.67–2.79 Å.

A calculation below may use another cell or other axes, or relax the structure again.

## Charges and bonding of Os5Pd3 in polymorph S8

It is one ordered structure, in space group Cm.

Bader's analysis divides space at the surfaces across which the electron density has no gradient, so that each nucleus has a basin. The basins were found in the density of all electrons, rebuilt from the projector-augmented waves, with the weights of Yu and Trinkle in critic2. The smooth valence density was then added up in them, since a grid can't resolve the cusps at the nuclei.

The cell has 64 atoms, and these vectors in Å, which fix the axes x, y and z and all fractional coordinates: a₁ = (0.0000, 2.7344, 0.0000); a₂ = (-1.0539, 0.0000, 9.4165); a₃ = (35.3641, -1.3672, 0.0000). The density is that of r²SCAN+rVV10 in VASP at 600 eV, on a 12×4×1 mesh of k-points, and is tabulated on a grid of 40×144×512 points.

```
       N       E                     dE             d eps       ncg     rms          rms(c)
DAV:   1    -0.550073508991E+04   -0.55007E+04   -0.52819E+03 53295   0.279E+02    0.378E+02
DAV:   2    -0.433562445788E+04    0.11651E+04   -0.32856E+04 50940   0.194E+02    0.524E+02
DAV:   3    -0.300059570643E+04    0.13350E+04   -0.12201E+04 43365   0.375E+02    0.396E+02
DAV:   4    -0.284333996820E+04    0.15726E+03   -0.28504E+03 50970   0.110E+02    0.157E+02
DAV:   5    -0.274543975250E+04    0.97900E+02   -0.10317E+03 46290   0.101E+02    0.132E+02
DAV:   6    -0.269050996506E+04    0.54930E+02   -0.59620E+02 46605   0.730E+01    0.116E+02
DAV:   7    -0.268775877228E+04    0.27512E+01   -0.16820E+02 46710   0.414E+01    0.104E+02
DAV:   8    -0.267287095024E+04    0.14888E+02   -0.68686E+01 49785   0.247E+01    0.806E+01
DAV:   9    -0.266189458607E+04    0.10976E+02   -0.30684E+01 48510   0.160E+01    0.581E+01
DAV:  10    -0.266414104814E+04   -0.22465E+01   -0.26342E+01 51225   0.174E+01    0.499E+01
DAV:  11    -0.266013383767E+04    0.40072E+01   -0.48212E+01 52005   0.243E+01    0.519E+01
DAV:  12    -0.266225303142E+04   -0.21192E+01   -0.21353E+01 49035   0.135E+01    0.434E+01
DAV:  13    -0.266985260163E+04   -0.75996E+01   -0.22712E+01 47745   0.253E+01    0.505E+01
DAV:  14    -0.266686590877E+04    0.29867E+01   -0.59352E+00 44460   0.527E+00    0.484E+01
DAV:  15    -0.266599187495E+04    0.87403E+00   -0.12213E+00 50400   0.335E+00    0.432E+01
DAV:  16    -0.266614518379E+04   -0.15331E+00   -0.12084E+01 49380   0.128E+01    0.315E+01
DAV:  17    -0.266199035052E+04    0.41548E+01   -0.97814E+00 48390   0.874E+00    0.221E+01
DAV:  18    -0.265946334532E+04    0.25270E+01   -0.72663E+00 48660   0.676E+00    0.160E+01
DAV:  19    -0.265873084986E+04    0.73250E+00   -0.20972E+00 49005   0.572E+00    0.143E+01
DAV:  20    -0.265853438532E+04    0.19646E+00   -0.20314E+00 50565   0.506E+00    0.109E+01
DAV:  21    -0.265799181690E+04    0.54257E+00   -0.68751E-01 48465   0.245E+00    0.896E+00
DAV:  22    -0.265781230014E+04    0.17952E+00   -0.21941E-01 47550   0.121E+00    0.773E+00
DAV:  23    -0.265770820082E+04    0.10410E+00   -0.17776E-01 48105   0.148E+00    0.707E+00
DAV:  24    -0.265772542540E+04   -0.17225E-01   -0.25827E-01 49845   0.191E+00    0.740E+00
DAV:  25    -0.265776047603E+04   -0.35051E-01   -0.55584E-01 48990   0.245E+00    0.867E+00
DAV:  26    -0.265723392561E+04    0.52655E+00   -0.15606E+00 51645   0.337E+00    0.496E+00
DAV:  27    -0.265721523018E+04    0.18695E-01   -0.45432E-01 52125   0.208E+00    0.468E+00
DAV:  28    -0.265720371578E+04    0.11514E-01   -0.11593E-01 47085   0.139E+00    0.421E+00
DAV:  29    -0.265718901709E+04    0.14699E-01   -0.30353E-02 46215   0.709E-01    0.307E+00
DAV:  30    -0.265718228483E+04    0.67323E-02   -0.11321E-02 48825   0.370E-01    0.228E+00
DAV:  31    -0.265717164433E+04    0.10641E-01   -0.30766E-02 48795   0.627E-01    0.103E+00
DAV:  32    -0.265717069019E+04    0.95413E-03   -0.16428E-02 47190   0.549E-01    0.725E-01
DAV:  33    -0.265716832345E+04    0.23667E-02   -0.75118E-03 45705   0.441E-01    0.504E-01
DAV:  34    -0.265716832540E+04   -0.19462E-05   -0.23644E-03 46875   0.211E-01    0.415E-01
DAV:  35    -0.265716808203E+04    0.24337E-03   -0.12713E-03 43425   0.159E-01    0.332E-01
DAV:  36    -0.265716768990E+04    0.39212E-03   -0.11153E-03 40080   0.118E-01    0.216E-01
DAV:  37    -0.265716772064E+04   -0.30738E-04   -0.49037E-04 38025   0.107E-01    0.193E-01
DAV:  38    -0.265716764392E+04    0.76722E-04   -0.61016E-04 36180   0.890E-02    0.218E-01
DAV:  39    -0.265716767989E+04   -0.35972E-04   -0.14241E-04 34965   0.370E-02    0.204E-01
DAV:  40    -0.265716764499E+04    0.34898E-04   -0.56953E-05 21600   0.401E-02    0.108E-01
DAV:  41    -0.265716762104E+04    0.23954E-04   -0.10598E-04 25380   0.356E-02    0.245E-02
DAV:  42    -0.265716762779E+04   -0.67483E-05   -0.22504E-05 18270   0.219E-02
   1 F= -.26571676E+04 E0= -.26570148E+04  d E =-.305636E+00
```

This is critic2's table, with the atoms in order of atomic number. Volumes are in bohr³, each of 0.14818 Å³. The last column has the valence electrons in each basin, and the columns cp, ncp and mult, which label the sites, aren't used. Nor are Pop and Lap, the sums of the whole density and its Laplacian, which the cusps spoil.

```
* Integrated atomic properties
# Integrable properties 1 to 4
# Id   cp   ncp   Name  Z   mult     Volume            Pop             Lap          electrons
  1    1    1      Pd   46  --   9.88023162E+01  4.44185534E+01  3.48988938E-01  1.79998480E+01
  2    2    2      Pd   46  --   9.78125796E+01  4.43354395E+01 -1.17941460E+00  1.80590432E+01
  3    3    3      Pd   46  --   9.93355293E+01  4.42423717E+01  6.38535683E-01  1.80213659E+01
  4    4    4      Pd   46  --   9.91131592E+01  4.42624724E+01 -2.87190363E-01  1.80115679E+01
  5    5    5      Pd   46  --   9.80717656E+01  4.43937724E+01  7.72379249E-01  1.80591780E+01
  6    6    6      Pd   46  --   9.38922781E+01  4.49410675E+01  1.30809035E-01  1.80814009E+01
  7    7    7      Pd   46  --   9.88424645E+01  4.43757252E+01  4.21073242E-02  1.80018237E+01
  8    8    8      Pd   46  --   9.64230492E+01  4.43136451E+01  2.71747953E-01  1.80572921E+01
  9    9    9      Pd   46  --   9.93867470E+01  4.42564128E+01  1.80579056E-01  1.80304032E+01
  10   10   10     Pd   46  --   9.93008551E+01  4.42880606E+01 -1.56087517E+00  1.80125423E+01
  11   11   11     Pd   46  --   9.82540937E+01  4.41608389E+01  1.98861713E-01  1.80382758E+01
  12   12   12     Pd   46  --   9.87085356E+01  4.43554920E+01  2.21565144E-03  1.80008888E+01
  13   13   13     Pd   46  --   9.62874567E+01  4.43538791E+01  1.14421708E-01  1.80603734E+01
  14   14   14     Pd   46  --   9.88688019E+01  4.42907047E+01 -3.09537781E-01  1.80143121E+01
  15   15   15     Pd   46  --   9.91615842E+01  4.44000924E+01 -8.01242917E-02  1.80106632E+01
  16   16   16     Pd   46  --   9.97849288E+01  4.42493204E+01 -2.45444707E-01  1.80389432E+01
  17   17   17     Pd   46  --   9.43299125E+01  4.56557383E+01  4.57437888E-01  1.80821436E+01
  18   18   18     Pd   46  --   9.87513366E+01  4.43390382E+01  4.60560702E-01  1.80009656E+01
  19   19   19     Pd   46  --   9.35714256E+01  4.71851334E+01 -1.28944586E-01  1.81195427E+01
  20   20   20     Pd   46  --   9.80346036E+01  4.45462833E+01 -1.47934132E-01  1.80440773E+01
  21   21   21     Pd   46  --   9.95917989E+01  4.42219264E+01  5.35908061E-01  1.80277839E+01
  22   22   22     Pd   46  --   9.89101379E+01  4.44081767E+01  4.15356087E-01  1.80046799E+01
  23   23   23     Pd   46  --   9.96300811E+01  4.42664161E+01 -2.58646423E-01  1.80362273E+01
  24   24   24     Pd   46  --   9.74175823E+01  4.44890743E+01 -6.60345130E-01  1.80925306E+01
  25   25   25     Os   76  --   9.41412508E+01  7.76369948E+01 -5.12356888E-01  1.59946848E+01
  26   26   26     Os   76  --   9.32394443E+01  7.14725007E+01 -2.34972728E+00  1.59680049E+01
  27   27   27     Os   76  --   9.47745578E+01  7.16830482E+01 -4.81470932E-01  1.60112255E+01
  28   28   28     Os   76  --   9.45596558E+01  7.24355873E+01 -5.94209900E-01  1.60015050E+01
  29   29   29     Os   76  --   9.26862915E+01  7.16515175E+01 -9.69014295E-01  1.59557798E+01
  30   30   30     Os   76  --   9.42403667E+01  7.75888892E+01 -5.85824191E-01  1.59959508E+01
  31   31   31     Os   76  --   9.47614423E+01  7.33300103E+01  5.29615628E-01  1.60080456E+01
  32   32   32     Os   76  --   9.40727770E+01  7.05302221E+01  5.00248256E-01  1.59925884E+01
  33   33   33     Os   76  --   9.91663096E+01  7.70472219E+01  3.84561813E-01  1.59224316E+01
  34   34   34     Os   76  --   9.49969115E+01  7.82972003E+01 -2.81109483E+00  1.59331469E+01
  35   35   35     Os   76  --   9.41278879E+01  7.65866095E+01 -3.76941427E-01  1.59941178E+01
  36   36   36     Os   76  --   9.27073303E+01  7.02955111E+01 -2.32572388E-01  1.59527479E+01
  37   37   37     Os   76  --   9.48047610E+01  7.12279655E+01 -2.90667851E-01  1.60129519E+01
  38   38   38     Os   76  --   9.45657078E+01  7.16643458E+01  7.41653784E-01  1.60014260E+01
  39   39   39     Os   76  --   9.25104740E+01  7.06813139E+01  2.02285957E-01  1.59463905E+01
  40   40   40     Os   76  --   9.42819053E+01  7.57693038E+01  7.29545387E-02  1.59971463E+01
  41   41   41     Os   76  --   9.47126132E+01  7.23468466E+01  5.16780898E-01  1.60042764E+01
  42   42   42     Os   76  --   9.45741062E+01  7.02746406E+01 -3.86847216E-01  1.60108013E+01
  43   43   43     Os   76  --   9.56353255E+01  7.85141562E+01  1.21952523E+00  1.58982706E+01
  44   44   44     Os   76  --   9.44964508E+01  1.40736140E+02 -4.09782855E+00  1.59587865E+01
  45   45   45     Os   76  --   9.99144433E+01  7.41383873E+01 -6.30447402E-01  1.58464551E+01
  46   46   46     Os   76  --   9.41338970E+01  7.66247605E+01  2.96660263E-01  1.59944003E+01
  47   47   47     Os   76  --   9.32024125E+01  7.07671812E+01 -4.03385478E-01  1.59692402E+01
  48   48   48     Os   76  --   9.47711065E+01  7.24140116E+01  7.90965002E-01  1.60106070E+01
  49   49   49     Os   76  --   9.44472611E+01  7.20381077E+01  2.65866121E-01  1.59995626E+01
  50   50   50     Os   76  --   9.49634636E+01  7.61542995E+01 -1.21943871E-01  1.59697582E+01
  51   51   51     Os   76  --   9.43637629E+01  7.76736175E+01  2.38661648E-01  1.59968691E+01
  52   52   52     Os   76  --   9.47593036E+01  7.55782422E+01  5.76742514E-01  1.60092886E+01
  53   53   53     Os   76  --   9.44512024E+01  6.95627929E+01 -1.19637810E+00  1.59936976E+01
  54   54   54     Os   76  --   9.94220661E+01  8.37241497E+01  6.75163091E-01  1.59266973E+01
  55   55   55     Os   76  --   9.68275382E+01  8.18488716E+01  4.04990130E+00  1.59458914E+01
  56   56   56     Os   76  --   9.41447800E+01  7.51380659E+01  2.75767918E-01  1.59938536E+01
  57   57   57     Os   76  --   9.38241067E+01  7.40636601E+01 -5.82816761E-01  1.59761448E+01
  58   58   58     Os   76  --   9.49337331E+01  7.02443255E+01  1.65249474E+00  1.60144675E+01
  59   59   59     Os   76  --   9.44695170E+01  7.16781875E+01 -7.16784826E-01  1.59974771E+01
  60   60   60     Os   76  --   9.54347696E+01  7.52449770E+01 -3.81207334E-01  1.59512000E+01
  61   61   61     Os   76  --   9.43576863E+01  7.48692645E+01 -2.05005882E-02  1.60012631E+01
  62   62   62     Os   76  --   9.45496170E+01  7.17554291E+01  4.24164905E-01  1.60010905E+01
  63   63   63     Os   76  --   9.38881499E+01  6.97127945E+01 -2.52271252E-01  1.59868453E+01
  64   64   64     Os   76  --   9.67637944E+01  7.95041063E+01  4.86882589E+00  1.59490360E+01
------------------------------------------------------------------------------------------------
  Sum                            6.14496120E+03  4.10125489E+03 -5.94893024E-11  1.07200000E+03
```

critic2 took 7.4 s, reading the grids included, with 16 threads (AMD EPYC).

The basins hold 1072.000 of the cell's 1072 valence electrons, and fill 910.59 of its 910.59 Å³. An atom's charge is the valence count that the calculation gives it, less the electrons N in its basin. Its radius is that of a sphere of the basin's volume.

| Site | Atoms | Fractional position | Valence | N | Charge (e) | Volume (Å³) | Radius (Å) |
| --- | --- | --- | --- | --- | --- | --- | --- |
| Pd1 | 1 | 0.127 0.787 0.255 | 18 | 18.000 | 0.000 | 14.64 | 1.52 |
| Pd2 | 1 | 0.692 0.759 0.384 | 18 | 18.059 | -0.059 | 14.49 | 1.51 |
| Pd3 | 1 | 0.660 0.897 0.319 | 18 | 18.021 | -0.021 | 14.72 | 1.52 |
| Pd4 | 1 | 0.595 0.677 0.191 | 18 | 18.012 | -0.012 | 14.69 | 1.52 |
| Pd5 | 1 | 0.563 0.817 0.125 | 18 | 18.059 | -0.059 | 14.53 | 1.51 |
| Pd6 | 1 | 0.531 0.626 0.062 | 18 | 18.081 | -0.081 | 13.91 | 1.49 |
| Pd7 | 1 | 0.627 0.037 0.255 | 18 | 18.002 | -0.002 | 14.65 | 1.52 |
| Pd8 | 1 | 0.192 0.008 0.384 | 18 | 18.057 | -0.057 | 14.29 | 1.51 |
| Pd9 | 1 | 0.160 0.147 0.319 | 18 | 18.030 | -0.030 | 14.73 | 1.52 |
| Pd10 | 1 | 0.095 0.926 0.191 | 18 | 18.012 | -0.012 | 14.71 | 1.52 |
| Pd11 | 1 | 0.063 0.065 0.126 | 18 | 18.038 | -0.038 | 14.56 | 1.51 |
| Pd12 | 1 | 0.128 0.287 0.255 | 18 | 18.001 | -0.001 | 14.63 | 1.52 |
| Pd13 | 1 | 0.692 0.258 0.384 | 18 | 18.060 | -0.060 | 14.27 | 1.50 |
| Pd14 | 1 | 0.660 0.397 0.319 | 18 | 18.014 | -0.014 | 14.65 | 1.52 |
| Pd15 | 1 | 0.595 0.176 0.191 | 18 | 18.011 | -0.011 | 14.69 | 1.52 |
| Pd16 | 1 | 0.563 0.316 0.126 | 18 | 18.039 | -0.039 | 14.79 | 1.52 |
| Pd17 | 1 | 0.531 0.119 0.062 | 18 | 18.082 | -0.082 | 13.98 | 1.49 |
| Pd18 | 1 | 0.627 0.537 0.255 | 18 | 18.001 | -0.001 | 14.63 | 1.52 |
| Pd19 | 1 | 0.723 0.618 0.447 | 18 | 18.119 | -0.119 | 13.87 | 1.49 |
| Pd20 | 1 | 0.192 0.506 0.383 | 18 | 18.044 | -0.044 | 14.53 | 1.51 |
| Pd21 | 1 | 0.160 0.647 0.319 | 18 | 18.028 | -0.028 | 14.76 | 1.52 |
| Pd22 | 1 | 0.095 0.427 0.191 | 18 | 18.005 | -0.005 | 14.66 | 1.52 |
| Pd23 | 1 | 0.063 0.565 0.127 | 18 | 18.036 | -0.036 | 14.76 | 1.52 |
| Pd24 | 1 | 0.031 0.373 0.062 | 18 | 18.093 | -0.093 | 14.44 | 1.51 |
| Os1 | 1 | 0.877 0.079 0.754 | 16 | 15.995 | +0.005 | 13.95 | 1.49 |
| Os2 | 1 | 0.469 0.072 0.939 | 16 | 15.968 | +0.032 | 13.82 | 1.49 |
| Os3 | 1 | 0.939 0.130 0.877 | 16 | 16.011 | -0.011 | 14.04 | 1.50 |
| Os4 | 1 | 0.408 0.021 0.816 | 16 | 16.002 | -0.002 | 14.01 | 1.50 |
| Os5 | 1 | 0.754 0.976 0.508 | 16 | 15.956 | +0.044 | 13.73 | 1.49 |
| Os6 | 1 | 0.347 0.970 0.693 | 16 | 15.996 | +0.004 | 13.96 | 1.49 |
| Os7 | 1 | 0.816 0.028 0.631 | 16 | 16.008 | -0.008 | 14.04 | 1.50 |
| Os8 | 1 | 0.285 0.919 0.570 | 16 | 15.993 | +0.007 | 13.94 | 1.49 |
| Os9 | 1 | 0.224 0.874 0.448 | 16 | 15.922 | +0.078 | 14.69 | 1.52 |
| Os10 | 1 | 0.000 0.679 0.999 | 16 | 15.933 | +0.067 | 14.08 | 1.50 |
| Os11 | 1 | 0.377 0.329 0.754 | 16 | 15.994 | +0.006 | 13.95 | 1.49 |
| Os12 | 1 | 0.969 0.322 0.939 | 16 | 15.953 | +0.047 | 13.74 | 1.49 |
| Os13 | 1 | 0.439 0.380 0.877 | 16 | 16.013 | -0.013 | 14.05 | 1.50 |
| Os14 | 1 | 0.908 0.271 0.815 | 16 | 16.001 | -0.001 | 14.01 | 1.50 |
| Os15 | 1 | 0.254 0.226 0.509 | 16 | 15.946 | +0.054 | 13.71 | 1.48 |
| Os16 | 1 | 0.846 0.220 0.693 | 16 | 15.997 | +0.003 | 13.97 | 1.49 |
| Os17 | 1 | 0.316 0.278 0.631 | 16 | 16.004 | -0.004 | 14.04 | 1.50 |
| Os18 | 1 | 0.785 0.169 0.570 | 16 | 16.011 | -0.011 | 14.01 | 1.50 |
| Os19 | 1 | 0.724 0.118 0.449 | 16 | 15.898 | +0.102 | 14.17 | 1.50 |
| Os20 | 1 | 0.500 0.931 0.000 | 16 | 15.959 | +0.041 | 14.00 | 1.50 |
| Os21 | 1 | 0.030 0.871 0.061 | 16 | 15.847 | +0.153 | 14.81 | 1.52 |
| Os22 | 1 | 0.877 0.579 0.754 | 16 | 15.994 | +0.006 | 13.95 | 1.49 |
| Os23 | 1 | 0.469 0.572 0.939 | 16 | 15.969 | +0.031 | 13.81 | 1.49 |
| Os24 | 1 | 0.939 0.630 0.877 | 16 | 16.011 | -0.011 | 14.04 | 1.50 |
| Os25 | 1 | 0.408 0.521 0.816 | 16 | 16.000 | 0.000 | 14.00 | 1.49 |
| Os26 | 1 | 0.754 0.477 0.508 | 16 | 15.970 | +0.030 | 14.07 | 1.50 |
| Os27 | 1 | 0.346 0.470 0.693 | 16 | 15.997 | +0.003 | 13.98 | 1.49 |
| Os28 | 1 | 0.816 0.528 0.631 | 16 | 16.009 | -0.009 | 14.04 | 1.50 |
| Os29 | 1 | 0.285 0.419 0.570 | 16 | 15.994 | +0.006 | 14.00 | 1.49 |
| Os30 | 1 | 0.224 0.362 0.448 | 16 | 15.927 | +0.073 | 14.73 | 1.52 |
| Os31 | 1 | 0.999 0.181 0.999 | 16 | 15.946 | +0.054 | 14.35 | 1.51 |
| Os32 | 1 | 0.377 0.829 0.754 | 16 | 15.994 | +0.006 | 13.95 | 1.49 |
| Os33 | 1 | 0.970 0.822 0.939 | 16 | 15.976 | +0.024 | 13.90 | 1.49 |
| Os34 | 1 | 0.439 0.880 0.878 | 16 | 16.015 | -0.015 | 14.07 | 1.50 |
| Os35 | 1 | 0.908 0.771 0.816 | 16 | 15.998 | +0.002 | 14.00 | 1.50 |
| Os36 | 1 | 0.255 0.727 0.509 | 16 | 15.951 | +0.049 | 14.14 | 1.50 |
| Os37 | 1 | 0.846 0.720 0.693 | 16 | 16.001 | -0.001 | 13.98 | 1.49 |
| Os38 | 1 | 0.316 0.778 0.632 | 16 | 16.001 | -0.001 | 14.01 | 1.50 |
| Os39 | 1 | 0.785 0.670 0.570 | 16 | 15.987 | +0.013 | 13.91 | 1.49 |
| Os40 | 1 | 0.499 0.430 0.999 | 16 | 15.949 | +0.051 | 14.34 | 1.51 |

For an error bar the charges were found again in r²SCAN with lighter settings: 500 eV, an 8×3×1 mesh, a grid of 36×120×432 points and no rVV10.

```
* Integrated atomic properties
# Integrable properties 1 to 4
# Id   cp   ncp   Name  Z   mult     Volume            Pop             Lap          electrons
  1    1    1      Pd   46  --   9.88060130E+01  4.42535868E+01 -8.22807049E-01  1.80001919E+01
  2    2    2      Pd   46  --   9.78368330E+01  7.48970972E+01  8.13130371E+00  1.80618176E+01
  3    3    3      Pd   46  --   9.93277723E+01  4.48108065E+01 -2.05165465E+00  1.80204223E+01
  4    4    4      Pd   46  --   9.91114617E+01  4.40027455E+01  3.27797493E+00  1.80103064E+01
  5    5    5      Pd   46  --   9.81304310E+01  5.07190176E+01 -1.36734297E+00  1.80620279E+01
  6    6    6      Pd   46  --   9.38946279E+01  4.67640774E+01  2.67263577E+00  1.80809754E+01
  7    7    7      Pd   46  --   9.88437715E+01  4.41855833E+01  1.67173195E+00  1.80022133E+01
  8    8    8      Pd   46  --   9.64659048E+01  5.39216712E+01 -1.45910810E-01  1.80583410E+01
  9    9    9      Pd   46  --   9.93875939E+01  4.47513283E+01 -1.40039233E-01  1.80298856E+01
  10   10   10     Pd   46  --   9.92914653E+01  4.42189526E+01  4.25172307E-01  1.80116290E+01
  11   11   11     Pd   46  --   9.82766136E+01  4.40579626E+01 -1.49895636E+00  1.80406423E+01
  12   12   12     Pd   46  --   9.87063607E+01  4.40687344E+01 -7.06285586E-01  1.80005351E+01
  13   13   13     Pd   46  --   9.63140056E+01  6.26940933E+01 -1.22306106E+00  1.80626852E+01
  14   14   14     Pd   46  --   9.88620947E+01  4.45371823E+01 -1.76136942E+00  1.80126401E+01
  15   15   15     Pd   46  --   9.91493612E+01  4.39755986E+01 -1.18385368E+00  1.80095313E+01
  16   16   16     Pd   46  --   9.97804739E+01  4.44044885E+01 -5.33527177E-01  1.80392672E+01
  17   17   17     Pd   46  --   9.43482724E+01  4.53561815E+01  9.93242244E-03  1.80813216E+01
  18   18   18     Pd   46  --   9.87610052E+01  4.40673769E+01 -2.39998526E+00  1.80013157E+01
  19   19   19     Pd   46  --   9.36508769E+01  6.72216832E+01 -4.31935471E+00  1.81218109E+01
  20   20   20     Pd   46  --   9.80560409E+01  4.41485919E+01  5.99343806E-01  1.80454985E+01
  21   21   21     Pd   46  --   9.95900524E+01  4.51242526E+01  1.02852147E+00  1.80269791E+01
  22   22   22     Pd   46  --   9.89016518E+01  4.37978635E+01 -4.53431040E-01  1.80028471E+01
  23   23   23     Pd   46  --   9.96264014E+01  4.43591074E+01 -1.00465390E+00  1.80375700E+01
  24   24   24     Pd   46  --   9.74934468E+01  4.49222950E+01  4.35304309E-01  1.80955197E+01
  25   25   25     Os   76  --   9.41578515E+01  6.90402934E+01  7.85499191E-01  1.59959626E+01
  26   26   26     Os   76  --   9.32376387E+01  7.02011481E+01 -1.15642414E+00  1.59675400E+01
  27   27   27     Os   76  --   9.47617367E+01  7.30298977E+01  5.13559046E-01  1.60109053E+01
  28   28   28     Os   76  --   9.45591304E+01  6.88383816E+01  2.93365323E-01  1.60011011E+01
  29   29   29     Os   76  --   9.26961195E+01  7.33654845E+01 -2.13828266E-02  1.59558496E+01
  30   30   30     Os   76  --   9.42401405E+01  6.87340626E+01 -7.88052460E-01  1.59960844E+01
  31   31   31     Os   76  --   9.47490878E+01  6.97197920E+01 -1.09335675E+00  1.60069053E+01
  32   32   32     Os   76  --   9.40668315E+01  7.64318416E+01 -2.47153549E-01  1.59927353E+01
  33   33   33     Os   76  --   9.91203306E+01  7.20537346E+01 -4.19088098E+00  1.59213239E+01
  34   34   34     Os   76  --   9.49862930E+01  7.14818552E+01  3.49517119E-01  1.59323155E+01
  35   35   35     Os   76  --   9.41391330E+01  6.91809014E+01  5.75369264E-01  1.59951707E+01
  36   36   36     Os   76  --   9.27098237E+01  6.97589569E+01 -3.83462638E-01  1.59527725E+01
  37   37   37     Os   76  --   9.47857727E+01  7.36080110E+01  3.54698722E-01  1.60122399E+01
  38   38   38     Os   76  --   9.45628454E+01  6.92139368E+01 -2.77003976E-01  1.60008306E+01
  39   39   39     Os   76  --   9.25283391E+01  7.66559621E+01  9.59962838E-01  1.59467770E+01
  40   40   40     Os   76  --   9.42979738E+01  6.89338423E+01 -2.46403786E-01  1.59983854E+01
  41   41   41     Os   76  --   9.47133452E+01  6.96218210E+01 -1.07160731E-01  1.60038111E+01
  42   42   42     Os   76  --   9.45639180E+01  7.75194485E+01  7.97479143E-01  1.60107157E+01
  43   43   43     Os   76  --   9.55494205E+01  8.18692614E+01  4.78611320E+00  1.58946474E+01
  44   44   44     Os   76  --   9.44989112E+01  8.79491906E+01  5.04954567E-01  1.59597840E+01
  45   45   45     Os   76  --   9.98830680E+01  7.25401161E+01 -8.20115857E-01  1.58447793E+01
  46   46   46     Os   76  --   9.41487331E+01  6.91817462E+01 -2.74785188E-01  1.59954506E+01
  47   47   47     Os   76  --   9.32138591E+01  7.07320986E+01  2.47635798E-02  1.59697089E+01
  48   48   48     Os   76  --   9.47492292E+01  7.35951183E+01 -1.32765637E-01  1.60095084E+01
  49   49   49     Os   76  --   9.44427027E+01  6.89507583E+01 -2.42249456E-01  1.59990337E+01
  50   50   50     Os   76  --   9.49614498E+01  7.00437499E+01  2.35001939E+00  1.59708230E+01
  51   51   51     Os   76  --   9.43710113E+01  6.87466133E+01 -4.86021258E-01  1.59972856E+01
  52   52   52     Os   76  --   9.47478530E+01  6.90990117E+01  1.31556705E+00  1.60082728E+01
  53   53   53     Os   76  --   9.44509652E+01  7.67660685E+01  4.94402045E-01  1.59943126E+01
  54   54   54     Os   76  --   9.93599951E+01  6.99377978E+01 -1.80730087E+00  1.59238822E+01
  55   55   55     Os   76  --   9.67856770E+01  7.07172276E+01 -3.52066670E-01  1.59445060E+01
  56   56   56     Os   76  --   9.41628617E+01  6.93775322E+01  8.72364831E-01  1.59952462E+01
  57   57   57     Os   76  --   9.38245359E+01  7.15811658E+01 -8.06870029E-01  1.59764676E+01
  58   58   58     Os   76  --   9.49192534E+01  7.26459975E+01 -1.06398933E-01  1.60136951E+01
  59   59   59     Os   76  --   9.44673948E+01  6.91188912E+01  9.21122614E-02  1.59974416E+01
  60   60   60     Os   76  --   9.54203010E+01  8.12256587E+01 -5.89684294E-01  1.59504971E+01
  61   61   61     Os   76  --   9.43622234E+01  6.90680304E+01  5.75290729E-01  1.60016811E+01
  62   62   62     Os   76  --   9.45346196E+01  7.01621383E+01  4.48271950E-02  1.60001007E+01
  63   63   63     Os   76  --   9.38918226E+01  7.38041530E+01 -1.02445749E+00  1.59868693E+01
  64   64   64     Os   76  --   9.67264729E+01  6.97627852E+01  8.24444242E-01  1.59486040E+01
------------------------------------------------------------------------------------------------
  Sum                            6.14496120E+03  4.03952476E+03  1.97138972E-11  1.07200000E+03
```

critic2 took 4.3 s, reading the grids included, with 16 threads (Intel(R) Xeon(R) Processor).

The error bar is the size of the change in each element's mean. It covers the settings, but neither the functional nor the choice of how to divide space.

| Element | First run (e) | Lighter settings (e) | ± |
| --- | --- | --- | --- |
| Os | +0.023 | +0.023 | 0.000 |
| Pd | -0.038 | -0.038 | 0.000 |

Hirshfeld's rule divides space otherwise. It shares the density at each point among the atoms in proportion to their free, neutral densities, and usually gives smaller charges. Here it was applied to the smooth valence density of the first run.

```
* Integrated atomic properties
# Integrable properties 1 to 4
# Id   cp   ncp   Name  Z   mult     Volume            Pop             Lap          electrons
  1    1    1      Pd   46  --   9.87791672E+01  4.44177630E+01 -6.70367836E-05  1.79990617E+01
  2    2    2      Pd   46  --   9.53886473E+01  4.42139810E+01 -4.09013921E-01  1.79363779E+01
  3    3    3      Pd   46  --   9.90013658E+01  4.42297654E+01 -2.10582476E-02  1.80087634E+01
  4    4    4      Pd   46  --   9.89770971E+01  4.42574419E+01 -9.01644197E-03  1.80065233E+01
  5    5    5      Pd   46  --   9.57511318E+01  4.42761673E+01 -3.89841725E-01  1.79404367E+01
  6    6    6      Pd   46  --   8.91377936E+01  4.46726521E+01 -9.97947196E-01  1.78095753E+01
  7    7    7      Pd   46  --   9.88042043E+01  4.43744648E+01 -1.39926724E-03  1.80005574E+01
  8    8    8      Pd   46  --   9.33303950E+01  4.41535038E+01 -5.92878567E-01  1.78953332E+01
  9    9    9      Pd   46  --   9.89266812E+01  4.42390930E+01 -2.93397368E-02  1.80130876E+01
  10   10   10     Pd   46  --   9.91210338E+01  4.42821708E+01 -1.16784852E-02  1.80066228E+01
  11   11   11     Pd   46  --   9.68574393E+01  4.40954405E+01 -2.19748782E-01  1.79723339E+01
  12   12   12     Pd   46  --   9.86699291E+01  4.43540059E+01 -1.10632858E-03  1.79994153E+01
  13   13   13     Pd   46  --   9.31753134E+01  4.41887130E+01 -5.91427527E-01  1.78933467E+01
  14   14   14     Pd   46  --   9.86783011E+01  4.42830531E+01 -1.26940748E-02  1.80066660E+01
  15   15   15     Pd   46  --   9.90046959E+01  4.43945016E+01 -9.82653608E-03  1.80050718E+01
  16   16   16     Pd   46  --   9.92035609E+01  4.42272466E+01 -3.60500699E-02  1.80168482E+01
  17   17   17     Pd   46  --   8.95665399E+01  4.53915445E+01 -9.87202311E-01  1.78146354E+01
  18   18   18     Pd   46  --   9.87337437E+01  4.43384435E+01 -6.20497628E-04  1.80003757E+01
  19   19   19     Pd   46  --   8.68758017E+01  4.68272134E+01 -1.31146514E+00  1.77573876E+01
  20   20   20     Pd   46  --   9.64290423E+01  4.44741580E+01 -2.40454353E-01  1.79713219E+01
  21   21   21     Pd   46  --   9.91635530E+01  4.42058974E+01 -2.56151559E-02  1.80117637E+01
  22   22   22     Pd   46  --   9.88527466E+01  4.44061345E+01 -3.48368588E-03  1.80026194E+01
  23   23   23     Pd   46  --   9.89830980E+01  4.42428572E+01 -4.68808990E-02  1.80126439E+01
  24   24   24     Pd   46  --   9.36681839E+01  4.43001701E+01 -6.52940833E-01  1.79016472E+01
  25   25   25     Os   76  --   9.42202859E+01  7.76414893E+01  3.05649381E-03  1.59991815E+01
  26   26   26     Os   76  --   9.37191818E+01  7.15001838E+01  2.97833093E-02  1.59956582E+01
  27   27   27     Os   76  --   9.46332189E+01  7.16746216E+01 -8.27384738E-03  1.60028106E+01
  28   28   28     Os   76  --   9.45389913E+01  7.24345063E+01 -1.21647685E-03  1.60004161E+01
  29   29   29     Os   76  --   9.34262213E+01  7.16916619E+01  5.16880996E-02  1.59958922E+01
  30   30   30     Os   76  --   9.42972566E+01  7.75920914E+01  1.38981074E-03  1.59991565E+01
  31   31   31     Os   76  --   9.46549030E+01  7.33243575E+01 -5.93755821E-03  1.60024021E+01
  32   32   32     Os   76  --   9.41522824E+01  7.05352674E+01  5.89460560E-03  1.59976226E+01
  33   33   33     Os   76  --   1.04158034E+02  7.72886443E+01  9.50720400E-01  1.61668525E+01
  34   34   34     Os   76  --   9.72935672E+01  7.84234986E+01  4.27964555E-01  1.60608643E+01
  35   35   35     Os   76  --   9.42067052E+01  7.65911668E+01  3.43803973E-03  1.59986712E+01
  36   36   36     Os   76  --   9.33506156E+01  7.03337849E+01  3.66205634E-02  1.59909783E+01
  37   37   37     Os   76  --   9.46361271E+01  7.12182273E+01 -7.93034567E-03  1.60032316E+01
  38   38   38     Os   76  --   9.45424456E+01  7.16634406E+01 -1.13711110E-04  1.60005156E+01
  39   39   39     Os   76  --   9.32321800E+01  7.07246772E+01  4.17012407E-02  1.59897038E+01
  40   40   40     Os   76  --   9.43274823E+01  7.57717627E+01  3.40411433E-04  1.59996011E+01
  41   41   41     Os   76  --   9.46540280E+01  7.23435836E+01 -1.88724631E-03  1.60010084E+01
  42   42   42     Os   76  --   9.44433534E+01  7.02667325E+01 -5.68611536E-03  1.60029026E+01
  43   43   43     Os   76  --   9.93768180E+01  7.87022688E+01  6.08462962E-01  1.60880930E+01
  44   44   44     Os   76  --   9.60113103E+01  1.40817422E+02  2.45671894E-01  1.60408617E+01
  45   45   45     Os   76  --   1.07253244E+02  7.45079985E+01  1.40290193E+00  1.62205490E+01
  46   46   46     Os   76  --   9.42173614E+01  7.66294955E+01  3.19742414E-03  1.59991375E+01
  47   47   47     Os   76  --   9.36462481E+01  7.07936637E+01  2.75387275E-02  1.59956924E+01
  48   48   48     Os   76  --   9.46433437E+01  7.24065474E+01 -8.47257134E-03  1.60031523E+01
  49   49   49     Os   76  --   9.44576555E+01  7.20387123E+01  8.28719912E-04  1.60001552E+01
  50   50   50     Os   76  --   9.62462554E+01  7.62218863E+01  2.39146437E-01  1.60381325E+01
  51   51   51     Os   76  --   9.43951813E+01  7.76757115E+01  1.69952483E-04  1.59989602E+01
  52   52   52     Os   76  --   9.46510577E+01  7.55719333E+01 -8.51155256E-03  1.60029927E+01
  53   53   53     Os   76  --   9.45186809E+01  6.95671402E+01  7.02424078E-03  1.59980319E+01
  54   54   54     Os   76  --   1.04311973E+02  8.39600117E+01  9.41307567E-01  1.61655462E+01
  55   55   55     Os   76  --   9.98425204E+01  8.19991724E+01  5.93134659E-01  1.60981032E+01
  56   56   56     Os   76  --   9.42263391E+01  7.51429506E+01  3.17301211E-03  1.59987399E+01
  57   57   57     Os   76  --   9.41072106E+01  7.40810367E+01  1.91652559E-02  1.59935061E+01
  58   58   58     Os   76  --   9.47584750E+01  7.02343678E+01 -7.19949929E-03  1.60045229E+01
  59   59   59     Os   76  --   9.44988956E+01  7.16801745E+01  2.16422065E-03  1.59994560E+01
  60   60   60     Os   76  --   9.73360748E+01  7.53511224E+01  3.91222808E-01  1.60587038E+01
  61   61   61     Os   76  --   9.43503667E+01  7.48687417E+01 -1.56376444E-03  1.60007496E+01
  62   62   62     Os   76  --   9.45295117E+01  7.17542447E+01  1.57000570E-04  1.59999110E+01
  63   63   63     Os   76  --   9.41165564E+01  6.97260329E+01  1.67664229E-02  1.60000644E+01
  64   64   64     Os   76  --   9.98997798E+01  7.96581762E+01  6.03918735E-01  1.61050500E+01
------------------------------------------------------------------------------------------------
  Sum                            6.14496120E+03  4.10125489E+03 -7.06225634E-10  1.07200000E+03
```

critic2 took 16.5 s, reading the grids included, with 16 threads (AMD EPYC).

| Element | Valence | Mean N | Hirshfeld charge (e) | Bader charge (e) |
| --- | --- | --- | --- | --- |
| Os | 16 | 16.025 | -0.025 | +0.023 |
| Pd | 18 | 17.958 | +0.042 | -0.038 |

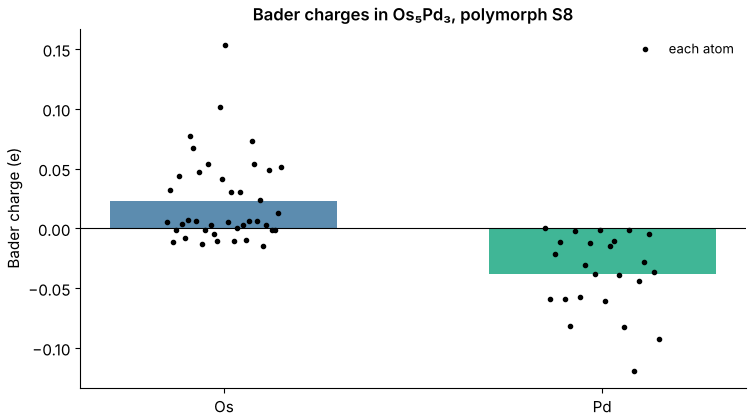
The Bader charge of each atom (dots) and each element's mean (bars).

Neighbours are pairs with no third atom in the sphere that they span, and within 1.2 times either atom's nearest distance, with each distance scaled by the two covalent radii. A contact with under a fifth of the density of the densest one between the same elements is left out, as is one whose line dips twice. Along each pair's straight line the density of all electrons was interpolated, and its least value found. That lies close to the bond critical point of an unbent bond. It is low where closed shells touch, and higher where electrons are shared. Its place divides the distance into two radii.

| Pair | Distance (Å) | In the cell | Least density (e/Å³) | First radius (Å) | Second radius (Å) |
| --- | --- | --- | --- | --- | --- |
| Os15–Os30 | 2.628 | 1 | 0.547 | 1.31 | 1.31 |
| Os2–Os31 | 2.629 | 2 | 0.553 | 1.31 | 1.31 |
| Os19–Os5 | 2.630 | 1 | 0.546 | 1.31 | 1.31 |
| Os12–Os31 | 2.631 | 1 | 0.549 | 1.32 | 1.32 |
| Os12–Os40 | 2.633 | 2 | 0.546 | 1.32 | 1.32 |
| Os23–Os40 | 2.633 | 1 | 0.548 | 1.32 | 1.32 |
| Os5–Os9 | 2.635 | 2 | 0.542 | 1.32 | 1.32 |
| Os15–Os19 | 2.637 | 2 | 0.541 | 1.32 | 1.32 |
| Os36–Os39 | 2.646 | 2 | 0.534 | 1.32 | 1.32 |
| Os10–Os23 | 2.648 | 2 | 0.531 | 1.32 | 1.32 |
| Os36–Os8 | 2.649 | 1 | 0.533 | 1.32 | 1.32 |
| Os10–Os33 | 2.651 | 1 | 0.531 | 1.33 | 1.33 |
| Os20–Os21 | 2.652 | 2 | 0.530 | 1.33 | 1.33 |
| Os15–Os18 | 2.663 | 2 | 0.514 | 1.33 | 1.33 |
| Os15–Os29 | 2.664 | 1 | 0.512 | 1.33 | 1.33 |
| Os1–Os6 | 2.665 | 2 | 0.513 | 1.33 | 1.33 |
| Os10–Os21 | 2.665 | 1 | 0.524 | 1.33 | 1.33 |
| Os2–Os20 | 2.666 | 1 | 0.511 | 1.33 | 1.33 |
| Os20–Os33 | 2.666 | 2 | 0.514 | 1.33 | 1.33 |
| Os32–Os35 | 2.666 | 2 | 0.513 | 1.33 | 1.33 |
| Os37–Os38 | 2.669 | 2 | 0.509 | 1.33 | 1.33 |
| Os11–Os14 | 2.670 | 2 | 0.508 | 1.33 | 1.33 |
| Os22–Os27 | 2.670 | 2 | 0.509 | 1.33 | 1.33 |
| Os1–Os16 | 2.671 | 1 | 0.507 | 1.34 | 1.34 |
| Os2–Os34 | 2.671 | 1 | 0.506 | 1.34 | 1.34 |
| Os11–Os27 | 2.671 | 1 | 0.507 | 1.34 | 1.34 |
| Os12–Os13 | 2.671 | 2 | 0.508 | 1.34 | 1.34 |
| Os22–Os35 | 2.671 | 1 | 0.508 | 1.34 | 1.34 |
| Os26–Os30 | 2.671 | 2 | 0.514 | 1.34 | 1.34 |
| Os32–Os4 | 2.671 | 1 | 0.507 | 1.34 | 1.34 |
| Os1–Os14 | 2.672 | 1 | 0.505 | 1.34 | 1.34 |
| Os5–Os8 | 2.672 | 2 | 0.505 | 1.34 | 1.34 |
| Os11–Os25 | 2.672 | 1 | 0.505 | 1.34 | 1.34 |
| Os32–Os6 | 2.672 | 1 | 0.506 | 1.34 | 1.34 |
| Os11–Os16 | 2.673 | 2 | 0.505 | 1.34 | 1.34 |
| Os16–Os17 | 2.673 | 2 | 0.505 | 1.34 | 1.34 |
| Os18–Os5 | 2.673 | 1 | 0.506 | 1.34 | 1.34 |
| Os26–Os29 | 2.673 | 2 | 0.507 | 1.34 | 1.34 |
| Os17–Os27 | 2.674 | 1 | 0.504 | 1.34 | 1.34 |
| Os22–Os25 | 2.674 | 2 | 0.504 | 1.34 | 1.34 |
| Os22–Os37 | 2.674 | 1 | 0.503 | 1.34 | 1.34 |
| Os38–Os6 | 2.674 | 1 | 0.503 | 1.34 | 1.34 |
| Os3–Os4 | 2.676 | 2 | 0.501 | 1.34 | 1.34 |
| Os16–Os7 | 2.676 | 1 | 0.502 | 1.34 | 1.34 |
| Os26–Os39 | 2.676 | 1 | 0.501 | 1.34 | 1.34 |
| Os12–Os3 | 2.677 | 1 | 0.502 | 1.34 | 1.34 |
| Os13–Os23 | 2.677 | 1 | 0.502 | 1.34 | 1.34 |
| Os24–Os25 | 2.677 | 2 | 0.501 | 1.34 | 1.34 |
| Os1–Os4 | 2.678 | 2 | 0.499 | 1.34 | 1.34 |
| Os28–Os39 | 2.678 | 1 | 0.500 | 1.34 | 1.34 |
| Os24–Os35 | 2.679 | 1 | 0.500 | 1.34 | 1.34 |
| Os28–Os29 | 2.679 | 2 | 0.500 | 1.34 | 1.34 |
| Os32–Os37 | 2.679 | 2 | 0.498 | 1.34 | 1.34 |
| Os33–Os34 | 2.679 | 2 | 0.501 | 1.34 | 1.34 |
| Os7–Os8 | 2.680 | 2 | 0.498 | 1.34 | 1.34 |
| Os2–Os3 | 2.681 | 2 | 0.496 | 1.34 | 1.34 |
| Os6–Os7 | 2.681 | 2 | 0.496 | 1.34 | 1.34 |
| Os18–Os7 | 2.681 | 1 | 0.495 | 1.34 | 1.34 |
| Os28–Os37 | 2.681 | 1 | 0.497 | 1.34 | 1.34 |
| Os23–Os24 | 2.682 | 2 | 0.495 | 1.34 | 1.34 |
| Os13–Os25 | 2.683 | 1 | 0.494 | 1.34 | 1.34 |
| Os14–Os3 | 2.683 | 1 | 0.493 | 1.34 | 1.34 |
| Os27–Os28 | 2.684 | 2 | 0.493 | 1.34 | 1.34 |
| Os38–Os8 | 2.684 | 1 | 0.494 | 1.34 | 1.34 |
| Os38–Os39 | 2.685 | 2 | 0.491 | 1.34 | 1.34 |
| Os17–Os18 | 2.686 | 2 | 0.490 | 1.34 | 1.34 |
| Os19–Os9 | 2.686 | 2 | 0.493 | 1.34 | 1.34 |
| Os19–Os30 | 2.687 | 2 | 0.492 | 1.34 | 1.34 |
| Os24–Os33 | 2.687 | 1 | 0.491 | 1.34 | 1.34 |
| Os13–Os14 | 2.688 | 2 | 0.490 | 1.34 | 1.34 |
| Os17–Os29 | 2.688 | 1 | 0.491 | 1.34 | 1.34 |
| Os34–Os4 | 2.688 | 1 | 0.491 | 1.34 | 1.34 |
| Os34–Os35 | 2.691 | 2 | 0.487 | 1.35 | 1.35 |
| Os36–Os9 | 2.705 | 1 | 0.490 | 1.35 | 1.35 |
| Os10–Os40 | 2.724 | 2 | 0.460 | 1.36 | 1.36 |
| Os23–Os33 | 2.728 | 2 | 0.451 | 1.36 | 1.36 |
| Os39–Os8 | 2.729 | 2 | 0.450 | 1.36 | 1.36 |
| Os26–Os36 | 2.730 | 2 | 0.454 | 1.36 | 1.36 |
| Os36–Os5 | 2.730 | 2 | 0.448 | 1.36 | 1.36 |
| Os31–Os40 | 2.731 | 2 | 0.451 | 1.37 | 1.37 |
| Os17–Os28 | 2.732 | 2 | 0.448 | 1.37 | 1.37 |
| Os24–Os34 | 2.732 | 2 | 0.448 | 1.37 | 1.37 |
| Os27–Os37 | 2.733 | 2 | 0.447 | 1.37 | 1.37 |
| Os14–Os25 | 2.734 | 2 | 0.447 | 1.37 | 1.37 |
| Os38–Os7 | 2.734 | 2 | 0.447 | 1.37 | 1.37 |
| Os1–Os32 | 2.735 | 2 | 0.446 | 1.37 | 1.37 |
| Os1–Os11 | 2.735 | 2 | 0.446 | 1.37 | 1.37 |
| Os1–Os1 | 2.735 | 1 | 0.446 | 1.37 | 1.37 |
| Os2–Os2 | 2.735 | 1 | 0.446 | 1.37 | 1.37 |
| Os3–Os3 | 2.735 | 1 | 0.445 | 1.37 | 1.37 |
| Os4–Os4 | 2.735 | 1 | 0.446 | 1.37 | 1.37 |
| Os5–Os5 | 2.735 | 1 | 0.446 | 1.37 | 1.37 |
| Os6–Os6 | 2.735 | 1 | 0.446 | 1.37 | 1.37 |
| Os7–Os7 | 2.735 | 1 | 0.446 | 1.37 | 1.37 |
| Os8–Os8 | 2.735 | 1 | 0.447 | 1.37 | 1.37 |
| Os9–Os9 | 2.735 | 1 | 0.448 | 1.37 | 1.37 |
| Os10–Os10 | 2.735 | 1 | 0.446 | 1.37 | 1.37 |
| Os11–Os22 | 2.735 | 2 | 0.446 | 1.37 | 1.37 |
| Os11–Os11 | 2.735 | 1 | 0.447 | 1.37 | 1.37 |
| Os12–Os12 | 2.735 | 1 | 0.446 | 1.37 | 1.37 |
| Os13–Os13 | 2.735 | 1 | 0.446 | 1.37 | 1.37 |
| Os14–Os4 | 2.735 | 2 | 0.446 | 1.37 | 1.37 |
| Os14–Os14 | 2.735 | 1 | 0.446 | 1.37 | 1.37 |
| Os15–Os15 | 2.735 | 1 | 0.447 | 1.37 | 1.37 |
| Os16–Os16 | 2.735 | 1 | 0.446 | 1.37 | 1.37 |
| Os17–Os17 | 2.735 | 1 | 0.446 | 1.37 | 1.37 |
| Os18–Os18 | 2.735 | 1 | 0.445 | 1.37 | 1.37 |
| Os18–Os8 | 2.735 | 2 | 0.447 | 1.37 | 1.37 |
| Os19–Os19 | 2.735 | 1 | 0.446 | 1.37 | 1.37 |
| Os20–Os20 | 2.735 | 1 | 0.447 | 1.37 | 1.37 |
| Os20–Os31 | 2.735 | 2 | 0.449 | 1.37 | 1.37 |
| Os21–Os21 | 2.735 | 1 | 0.449 | 1.37 | 1.37 |
| Os22–Os22 | 2.735 | 1 | 0.447 | 1.37 | 1.37 |
| Os22–Os32 | 2.735 | 2 | 0.447 | 1.37 | 1.37 |
| Os23–Os23 | 2.735 | 1 | 0.447 | 1.37 | 1.37 |
| Os24–Os24 | 2.735 | 1 | 0.446 | 1.37 | 1.37 |
| Os25–Os25 | 2.735 | 1 | 0.446 | 1.37 | 1.37 |
| Os26–Os26 | 2.735 | 1 | 0.445 | 1.37 | 1.37 |
| Os27–Os27 | 2.735 | 1 | 0.446 | 1.37 | 1.37 |
| Os28–Os28 | 2.735 | 1 | 0.445 | 1.37 | 1.37 |
| Os29–Os29 | 2.735 | 1 | 0.445 | 1.37 | 1.37 |
| Os30–Os30 | 2.735 | 1 | 0.448 | 1.37 | 1.37 |
| Os31–Os31 | 2.735 | 1 | 0.448 | 1.37 | 1.37 |
| Os32–Os32 | 2.735 | 1 | 0.447 | 1.37 | 1.37 |
| Os33–Os33 | 2.735 | 1 | 0.446 | 1.37 | 1.37 |
| Os34–Os34 | 2.735 | 1 | 0.445 | 1.37 | 1.37 |
| Os35–Os4 | 2.735 | 2 | 0.446 | 1.37 | 1.37 |
| Os35–Os35 | 2.735 | 1 | 0.446 | 1.37 | 1.37 |
| Os36–Os36 | 2.735 | 1 | 0.447 | 1.37 | 1.37 |
| Os37–Os6 | 2.735 | 2 | 0.447 | 1.37 | 1.37 |
| Os37–Os37 | 2.735 | 1 | 0.446 | 1.37 | 1.37 |
| Os38–Os38 | 2.735 | 1 | 0.446 | 1.37 | 1.37 |
| Os39–Os39 | 2.735 | 1 | 0.447 | 1.37 | 1.37 |
| Os40–Os40 | 2.735 | 1 | 0.448 | 1.37 | 1.37 |
| Os3–Os34 | 2.736 | 2 | 0.445 | 1.37 | 1.37 |
| Os13–Os3 | 2.736 | 2 | 0.445 | 1.37 | 1.37 |
| Os13–Os24 | 2.736 | 2 | 0.444 | 1.37 | 1.37 |
| Os15–Os5 | 2.736 | 2 | 0.445 | 1.37 | 1.37 |
| Os16–Os27 | 2.736 | 2 | 0.446 | 1.37 | 1.37 |
| Os25–Os35 | 2.736 | 2 | 0.445 | 1.37 | 1.37 |
| Os28–Os38 | 2.736 | 2 | 0.445 | 1.37 | 1.37 |
| Os12–Os23 | 2.737 | 2 | 0.445 | 1.37 | 1.37 |
| Os16–Os6 | 2.737 | 2 | 0.445 | 1.37 | 1.37 |
| Os2–Os33 | 2.738 | 2 | 0.446 | 1.37 | 1.37 |
| Os12–Os2 | 2.738 | 2 | 0.443 | 1.37 | 1.37 |
| Os17–Os7 | 2.738 | 2 | 0.444 | 1.37 | 1.37 |
| Os18–Os29 | 2.738 | 2 | 0.444 | 1.37 | 1.37 |
| Os29–Os39 | 2.739 | 2 | 0.444 | 1.37 | 1.37 |
| Os15–Os26 | 2.744 | 2 | 0.437 | 1.37 | 1.37 |
| Os10–Os20 | 2.752 | 2 | 0.428 | 1.38 | 1.38 |
| Os20–Pd17 | 2.666 | 1 | 0.416 | 1.33 | 1.33 |
| Os26–Pd19 | 2.675 | 1 | 0.413 | 1.34 | 1.34 |
| Os10–Pd6 | 2.695 | 2 | 0.397 | 1.35 | 1.35 |
| Os21–Pd6 | 2.697 | 2 | 0.401 | 1.35 | 1.35 |
| Os36–Pd19 | 2.708 | 2 | 0.390 | 1.35 | 1.35 |
| Os21–Pd17 | 2.713 | 2 | 0.389 | 1.36 | 1.36 |
| Os9–Pd8 | 2.719 | 1 | 0.379 | 1.36 | 1.36 |
| Os31–Pd24 | 2.724 | 1 | 0.381 | 1.36 | 1.36 |
| Os30–Pd13 | 2.726 | 2 | 0.373 | 1.36 | 1.36 |
| Os40–Pd24 | 2.728 | 2 | 0.378 | 1.36 | 1.36 |
| Os31–Pd17 | 2.748 | 2 | 0.364 | 1.37 | 1.37 |
| Os40–Pd6 | 2.749 | 1 | 0.365 | 1.37 | 1.37 |
| Os9–Pd2 | 2.754 | 2 | 0.358 | 1.38 | 1.38 |
| Os21–Pd5 | 2.759 | 2 | 0.354 | 1.38 | 1.38 |
| Os19–Pd13 | 2.768 | 1 | 0.348 | 1.38 | 1.38 |
| Os19–Pd8 | 2.769 | 2 | 0.346 | 1.38 | 1.38 |
| Os9–Pd19 | 2.780 | 2 | 0.339 | 1.39 | 1.39 |
| Os30–Pd20 | 2.781 | 1 | 0.342 | 1.39 | 1.39 |
| Os30–Pd19 | 2.789 | 2 | 0.333 | 1.39 | 1.39 |
| Os21–Pd11 | 2.793 | 1 | 0.336 | 1.40 | 1.40 |
| Pd5–Pd6 | 2.707 | 1 | 0.323 | 1.35 | 1.35 |
| Pd19–Pd2 | 2.710 | 1 | 0.321 | 1.35 | 1.35 |
| Pd11–Pd5 | 2.718 | 2 | 0.314 | 1.36 | 1.36 |
| Pd13–Pd20 | 2.719 | 2 | 0.314 | 1.36 | 1.36 |
| Pd10–Pd4 | 2.727 | 2 | 0.308 | 1.36 | 1.36 |
| Pd2–Pd8 | 2.729 | 2 | 0.309 | 1.36 | 1.36 |
| Pd16–Pd23 | 2.731 | 2 | 0.307 | 1.37 | 1.37 |
| Pd1–Pd18 | 2.733 | 2 | 0.305 | 1.37 | 1.37 |
| Pd13–Pd8 | 2.733 | 2 | 0.308 | 1.37 | 1.37 |
| Pd21–Pd3 | 2.733 | 2 | 0.305 | 1.37 | 1.37 |
| Pd1–Pd7 | 2.734 | 2 | 0.305 | 1.37 | 1.37 |
| Pd3–Pd9 | 2.734 | 2 | 0.305 | 1.37 | 1.37 |
| Pd10–Pd15 | 2.734 | 2 | 0.305 | 1.37 | 1.37 |
| Pd14–Pd9 | 2.734 | 2 | 0.305 | 1.37 | 1.37 |
| Pd1–Pd1 | 2.735 | 1 | 0.305 | 1.37 | 1.37 |
| Pd2–Pd2 | 2.735 | 1 | 0.307 | 1.37 | 1.37 |
| Pd3–Pd3 | 2.735 | 1 | 0.305 | 1.37 | 1.37 |
| Pd4–Pd4 | 2.735 | 1 | 0.305 | 1.37 | 1.37 |
| Pd5–Pd5 | 2.735 | 1 | 0.307 | 1.37 | 1.37 |
| Pd6–Pd6 | 2.735 | 1 | 0.309 | 1.37 | 1.37 |
| Pd7–Pd7 | 2.735 | 1 | 0.305 | 1.37 | 1.37 |
| Pd8–Pd8 | 2.735 | 1 | 0.306 | 1.37 | 1.37 |
| Pd9–Pd9 | 2.735 | 1 | 0.305 | 1.37 | 1.37 |
| Pd10–Pd10 | 2.735 | 1 | 0.305 | 1.37 | 1.37 |
| Pd11–Pd11 | 2.735 | 1 | 0.305 | 1.37 | 1.37 |
| Pd12–Pd12 | 2.735 | 1 | 0.305 | 1.37 | 1.37 |
| Pd13–Pd13 | 2.735 | 1 | 0.308 | 1.37 | 1.37 |
| Pd14–Pd14 | 2.735 | 1 | 0.305 | 1.37 | 1.37 |
| Pd15–Pd15 | 2.735 | 1 | 0.305 | 1.37 | 1.37 |
| Pd16–Pd16 | 2.735 | 1 | 0.305 | 1.37 | 1.37 |
| Pd17–Pd17 | 2.735 | 1 | 0.309 | 1.37 | 1.37 |
| Pd18–Pd18 | 2.735 | 1 | 0.305 | 1.37 | 1.37 |
| Pd19–Pd19 | 2.735 | 1 | 0.312 | 1.37 | 1.37 |
| Pd20–Pd20 | 2.735 | 1 | 0.304 | 1.37 | 1.37 |
| Pd21–Pd21 | 2.735 | 1 | 0.305 | 1.37 | 1.37 |
| Pd22–Pd22 | 2.735 | 1 | 0.305 | 1.37 | 1.37 |
| Pd23–Pd23 | 2.735 | 1 | 0.304 | 1.37 | 1.37 |
| Pd24–Pd24 | 2.735 | 1 | 0.309 | 1.37 | 1.37 |
| Pd12–Pd18 | 2.736 | 2 | 0.303 | 1.37 | 1.37 |
| Pd12–Pd7 | 2.737 | 2 | 0.303 | 1.37 | 1.37 |
| Pd19–Pd20 | 2.738 | 2 | 0.304 | 1.37 | 1.37 |
| Pd11–Pd17 | 2.739 | 2 | 0.303 | 1.37 | 1.37 |
| Pd14–Pd21 | 2.739 | 2 | 0.302 | 1.37 | 1.37 |
| Pd15–Pd22 | 2.740 | 2 | 0.301 | 1.37 | 1.37 |
| Pd22–Pd4 | 2.740 | 2 | 0.301 | 1.37 | 1.37 |
| Pd11–Pd16 | 2.741 | 2 | 0.302 | 1.37 | 1.37 |
| Pd12–Pd22 | 2.749 | 1 | 0.296 | 1.37 | 1.37 |
| Pd15–Pd7 | 2.749 | 1 | 0.296 | 1.37 | 1.37 |
| Pd14–Pd20 | 2.750 | 2 | 0.296 | 1.38 | 1.38 |
| Pd18–Pd22 | 2.751 | 2 | 0.295 | 1.38 | 1.38 |
| Pd23–Pd5 | 2.751 | 2 | 0.297 | 1.38 | 1.38 |
| Pd1–Pd10 | 2.752 | 1 | 0.295 | 1.38 | 1.38 |
| Pd12–Pd14 | 2.752 | 2 | 0.295 | 1.38 | 1.38 |
| Pd14–Pd18 | 2.753 | 1 | 0.294 | 1.38 | 1.38 |
| Pd1–Pd4 | 2.754 | 2 | 0.294 | 1.38 | 1.38 |
| Pd22–Pd23 | 2.754 | 1 | 0.293 | 1.38 | 1.38 |
| Pd23–Pd4 | 2.754 | 2 | 0.293 | 1.38 | 1.38 |
| Pd3–Pd7 | 2.755 | 1 | 0.293 | 1.38 | 1.38 |
| Pd12–Pd9 | 2.755 | 1 | 0.292 | 1.38 | 1.38 |
| Pd20–Pd21 | 2.755 | 1 | 0.289 | 1.38 | 1.38 |
| Pd12–Pd15 | 2.756 | 2 | 0.292 | 1.38 | 1.38 |
| Pd10–Pd11 | 2.757 | 1 | 0.292 | 1.38 | 1.38 |
| Pd15–Pd16 | 2.757 | 1 | 0.291 | 1.38 | 1.38 |
| Pd7–Pd9 | 2.759 | 2 | 0.290 | 1.38 | 1.38 |
| Pd8–Pd9 | 2.759 | 1 | 0.289 | 1.38 | 1.38 |
| Pd2–Pd20 | 2.760 | 2 | 0.293 | 1.38 | 1.38 |
| Pd10–Pd7 | 2.760 | 2 | 0.290 | 1.38 | 1.38 |
| Pd18–Pd21 | 2.760 | 2 | 0.289 | 1.38 | 1.38 |
| Pd18–Pd4 | 2.761 | 1 | 0.289 | 1.38 | 1.38 |
| Pd1–Pd21 | 2.762 | 1 | 0.288 | 1.38 | 1.38 |
| Pd23–Pd24 | 2.762 | 1 | 0.290 | 1.38 | 1.38 |
| Pd1–Pd3 | 2.763 | 2 | 0.288 | 1.38 | 1.38 |
| Pd16–Pd22 | 2.763 | 2 | 0.288 | 1.38 | 1.38 |
| Pd2–Pd3 | 2.765 | 1 | 0.290 | 1.38 | 1.38 |
| Pd24–Pd6 | 2.765 | 2 | 0.288 | 1.38 | 1.38 |
| Pd16–Pd24 | 2.766 | 2 | 0.288 | 1.38 | 1.38 |
| Pd17–Pd24 | 2.766 | 2 | 0.287 | 1.38 | 1.38 |
| Pd3–Pd8 | 2.767 | 2 | 0.286 | 1.38 | 1.38 |
| Pd13–Pd14 | 2.767 | 1 | 0.286 | 1.38 | 1.38 |
| Pd13–Pd9 | 2.769 | 2 | 0.284 | 1.38 | 1.38 |
| Pd11–Pd15 | 2.772 | 2 | 0.283 | 1.39 | 1.39 |
| Pd2–Pd21 | 2.773 | 2 | 0.282 | 1.39 | 1.39 |
| Pd23–Pd6 | 2.774 | 2 | 0.285 | 1.39 | 1.39 |
| Pd16–Pd17 | 2.778 | 1 | 0.285 | 1.39 | 1.39 |
| Pd10–Pd5 | 2.787 | 2 | 0.276 | 1.39 | 1.39 |
| Pd4–Pd5 | 2.791 | 1 | 0.274 | 1.40 | 1.40 |

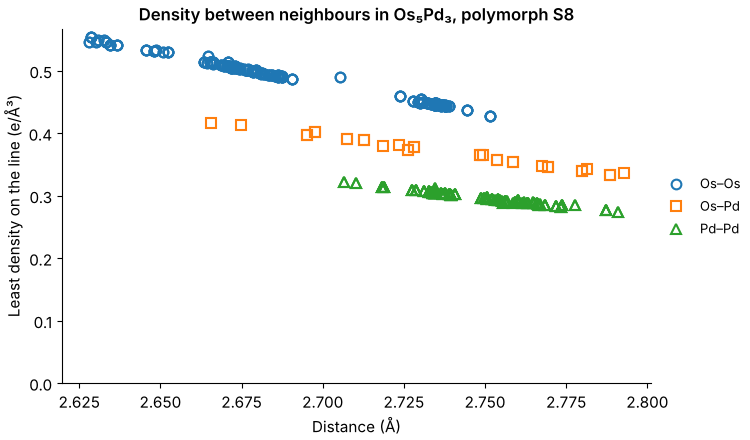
The least electron density on the straight line between each pair of neighbours, against their distance.

This is the density in e/Å³ along the densest contact of each pair of elements, against the share of the way from the first atom to the second.

| Share | Os–Os, 2.63 Å | Os–Pd, 2.67 Å | Pd–Pd, 2.71 Å |
| --- | --- | --- | --- |
| 0.15 | 26.6 | 25.2 | 14.9 |
| 0.20 | 9.81 | 9.39 | 8.43 |
| 0.25 | 4.49 | 4.21 | 3.88 |
| 0.30 | 2.13 | 1.93 | 1.75 |
| 0.35 | 1.14 | 0.989 | 0.871 |
| 0.40 | 0.747 | 0.608 | 0.507 |
| 0.45 | 0.592 | 0.457 | 0.363 |
| 0.50 | 0.553 | 0.416 | 0.323 |
| 0.55 | 0.599 | 0.45 | 0.355 |
| 0.60 | 0.761 | 0.59 | 0.49 |
| 0.65 | 1.16 | 0.959 | 0.843 |
| 0.70 | 2.15 | 1.87 | 1.71 |
| 0.75 | 4.5 | 4.06 | 3.82 |
| 0.80 | 9.81 | 8.68 | 8.35 |
| 0.85 | 26.6 | 15.2 | 14.9 |

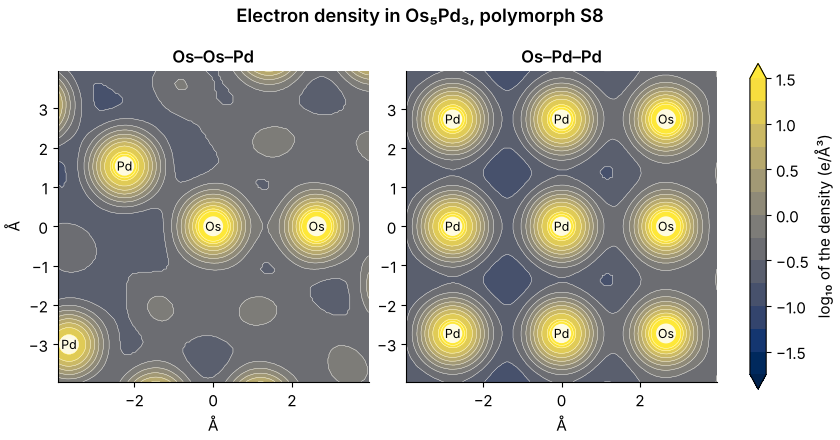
The density of all electrons in planes through Os–Os–Pd and Os–Pd–Pd, with contours a quarter of a decade apart. Atoms within 0.35 Å of a plane are labelled.

The electron localisation function, ELF, is near 1 where electrons pair, 0.5 in a uniform gas, and near 0 between closed shells. It was found from the smooth valence orbitals on a grid of 16×60×216 points, so it is only qualitative near a nucleus, and means nothing inside the cores. These are its values along the same lines.

| Share | Os–Os | Os–Pd | Pd–Pd |
| --- | --- | --- | --- |
| 0.25 | 0.66 | 0.65 | 0.60 |
| 0.30 | 0.49 | 0.46 | 0.47 |
| 0.35 | 0.36 | 0.31 | 0.32 |
| 0.40 | 0.35 | 0.26 | 0.24 |
| 0.45 | 0.41 | 0.27 | 0.20 |
| 0.50 | 0.45 | 0.30 | 0.19 |
| 0.55 | 0.42 | 0.28 | 0.19 |
| 0.60 | 0.36 | 0.27 | 0.21 |
| 0.65 | 0.38 | 0.32 | 0.30 |
| 0.70 | 0.49 | 0.45 | 0.45 |
| 0.75 | 0.66 | 0.59 | 0.59 |

| Pair | Mean ELF where the density is least |
| --- | --- |
| Os–Os | 0.41 |
| Os–Pd | 0.29 |
| Pd–Pd | 0.19 |

Its maxima above 0.6 that lie over 0.45 Å from every nucleus mark bonding pairs, lone pairs, or the closed outer shell of an anion or a cation. One this close to a heavy atom can lie inside its core. In a void with almost no density the function is unreliable. This is the highest beside each site.

| Nearest site | ELF | Fractional position | Distance (Å) | Next nearest | Its distance (Å) |
| --- | --- | --- | --- | --- | --- |
| Pd6 | 0.68 | 0.562 0.583 0.069 | 0.51 | Pd24 | 2.37 |
| Pd1 | 0.68 | 0.125 0.833 0.264 | 0.52 | Pd3 | 2.40 |
| Pd18 | 0.68 | 0.625 0.583 0.264 | 0.51 | Pd21 | 2.40 |
| Pd12 | 0.68 | 0.125 0.333 0.264 | 0.51 | Pd14 | 2.39 |
| Pd7 | 0.68 | 0.500 0.017 0.264 | 0.53 | Pd1 | 2.39 |
| Pd8 | 0.68 | 0.062 0.033 0.375 | 0.54 | Pd13 | 2.35 |
| Pd19 | 0.68 | 0.875 0.633 0.440 | 0.52 | Pd20 | 2.41 |
| Pd14 | 0.68 | 0.625 0.350 0.310 | 0.52 | Pd12 | 2.36 |
| Pd20 | 0.68 | 0.062 0.533 0.375 | 0.54 | Pd2 | 2.36 |
| Pd17 | 0.68 | 0.500 0.167 0.056 | 0.54 | Pd24 | 2.33 |
| Pd10 | 0.68 | 0.250 0.917 0.199 | 0.52 | Pd7 | 2.37 |
| Pd22 | 0.68 | 0.250 0.417 0.199 | 0.52 | Pd18 | 2.37 |
| Pd4 | 0.68 | 0.562 0.633 0.181 | 0.52 | Pd23 | 2.34 |
| Pd15 | 0.68 | 0.750 0.167 0.199 | 0.52 | Pd12 | 2.37 |
| Pd13 | 0.68 | 0.562 0.283 0.375 | 0.54 | Pd20 | 2.33 |
| Pd9 | 0.67 | 0.125 0.100 0.310 | 0.53 | Pd7 | 2.36 |
| Pd21 | 0.67 | 0.125 0.600 0.310 | 0.53 | Pd18 | 2.36 |
| Pd3 | 0.67 | 0.625 0.850 0.310 | 0.53 | Pd21 | 2.36 |
| Pd24 | 0.67 | 0.188 0.400 0.069 | 0.55 | Pd6 | 2.39 |
| Pd2 | 0.67 | 0.688 0.717 0.375 | 0.49 | Pd21 | 2.43 |
| Pd5 | 0.67 | 0.625 0.783 0.134 | 0.50 | Pd4 | 2.33 |
| Pd11 | 0.67 | 0.188 0.067 0.116 | 0.51 | Pd17 | 2.25 |
| Pd16 | 0.67 | 0.562 0.367 0.134 | 0.53 | Pd23 | 2.36 |
| Pd23 | 0.67 | 0.188 0.567 0.116 | 0.52 | Pd6 | 2.28 |

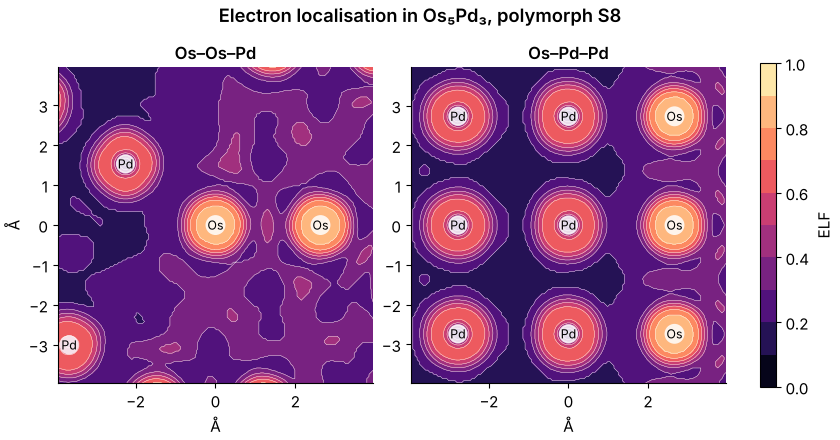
The electron localisation function of the valence electrons in planes through Os–Os–Pd and Os–Pd–Pd. Atoms within 0.35 Å of a plane are labelled, and values inside their cores mean nothing. Any specks or ragged edges where the density is low are numerical noise.

VASP averages an electron's electrostatic energy in the smooth density over a small sphere round each nucleus. Between atoms of one element, a lower energy tends to bind the core electrons more tightly. It isn't a core level, which also feels exchange and correlation, and the true shape of the atom's own shells inside its sphere. So calculated core levels can split by more or less. These are VASP's values in eV, with the atoms in order of atomic number.

```
 average (electrostatic) potential at core
       1 -90.7457       2 -91.0767       3 -90.7512       4 -90.7100       5 -91.0165
       6 -91.6576       7 -90.7281       8 -91.0851       9 -90.7217      10 -90.7168
      11 -90.8734      12 -90.7506      13 -91.1767      14 -90.7542      15 -90.7212
      16 -90.7665      17 -91.5724      18 -90.7281      19 -91.7337      20 -90.9070
      21 -90.7135      22 -90.7266      23 -90.7795      24 -91.2448      25 -93.0441
      26 -93.0995      27 -93.0195      28 -93.0287      29 -93.1086      30 -93.0430
      31 -93.0161      32 -93.0745      33 -92.8629      34 -93.0621      35 -93.0504
      36 -93.1322      37 -93.0209      38 -93.0266      39 -93.1152      40 -93.0396
      41 -93.0290      42 -93.0336      43 -92.9934      44 -93.0931      45 -93.0192
      46 -93.0441      47 -93.1002      48 -93.0198      49 -93.0311      50 -93.0605
      51 -93.0430      52 -93.0064      53 -93.0725      54 -92.8709      55 -92.9866
      56 -93.0480      57 -93.1443      58 -93.0066      59 -93.0336      60 -93.0311
      61 -93.0286      62 -93.0345      63 -93.0353      64 -92.9929
```

| Site | Energy at the core (eV) | Below the element's mean (eV) | Madelung potential of the Bader charges (V) |
| --- | --- | --- | --- |
| Pd1 | -90.746 | -0.20 | – |
| Pd2 | -91.077 | +0.13 | -3.45 |
| Pd3 | -90.751 | -0.19 | -5.55 |
| Pd4 | -90.710 | -0.23 | -5.99 |
| Pd5 | -91.016 | +0.07 | -4.09 |
| Pd6 | -91.658 | +0.71 | -1.27 |
| Pd7 | -90.728 | -0.22 | -6.14 |
| Pd8 | -91.085 | +0.14 | -2.86 |
| Pd9 | -90.722 | -0.22 | -5.43 |
| Pd10 | -90.717 | -0.23 | -5.92 |
| Pd11 | -90.873 | -0.07 | -4.49 |
| Pd12 | -90.751 | -0.19 | – |
| Pd13 | -91.177 | +0.23 | -2.95 |
| Pd14 | -90.754 | -0.19 | -5.63 |
| Pd15 | -90.721 | -0.22 | -5.97 |
| Pd16 | -90.766 | -0.18 | -5.08 |
| Pd17 | -91.572 | +0.63 | -1.32 |
| Pd18 | -90.728 | -0.22 | -6.16 |
| Pd19 | -91.734 | +0.79 | +0.10 |
| Pd20 | -90.907 | -0.04 | -3.79 |
| Pd21 | -90.713 | -0.23 | -5.59 |
| Pd22 | -90.727 | -0.22 | -6.08 |
| Pd23 | -90.779 | -0.16 | -5.00 |
| Pd24 | -91.245 | +0.30 | -2.05 |
| Os1 | -93.044 | +0.01 | +3.76 |
| Os2 | -93.100 | +0.06 | +3.22 |
| Os3 | -93.019 | -0.02 | +3.72 |
| Os4 | -93.029 | -0.01 | +3.68 |
| Os5 | -93.109 | +0.07 | +2.75 |
| Os6 | -93.043 | +0.01 | +3.70 |
| Os7 | -93.016 | -0.02 | +3.65 |
| Os8 | -93.075 | +0.04 | +3.49 |
| Os9 | -92.863 | -0.17 | -0.43 |
| Os10 | -93.062 | +0.02 | +1.50 |
| Os11 | -93.050 | +0.01 | +3.76 |
| Os12 | -93.132 | +0.09 | +3.10 |
| Os13 | -93.021 | -0.02 | +3.77 |
| Os14 | -93.027 | -0.01 | +3.68 |
| Os15 | -93.115 | +0.08 | +2.77 |
| Os16 | -93.040 | 0.00 | +3.71 |
| Os17 | -93.029 | -0.01 | +3.58 |
| Os18 | -93.034 | 0.00 | +3.66 |
| Os19 | -92.993 | -0.04 | +0.19 |
| Os20 | -93.093 | +0.06 | +1.84 |
| Os21 | -93.019 | -0.02 | -2.18 |
| Os22 | -93.044 | +0.01 | +3.76 |
| Os23 | -93.100 | +0.06 | +3.31 |
| Os24 | -93.020 | -0.02 | +3.72 |
| Os25 | -93.031 | -0.01 | – |
| Os26 | -93.061 | +0.02 | +2.22 |
| Os27 | -93.043 | +0.01 | +3.69 |
| Os28 | -93.006 | -0.03 | +3.64 |
| Os29 | -93.073 | +0.03 | +3.42 |
| Os30 | -92.871 | -0.17 | -0.45 |
| Os31 | -92.987 | -0.05 | +1.04 |
| Os32 | -93.048 | +0.01 | +3.76 |
| Os33 | -93.144 | +0.11 | +3.37 |
| Os34 | -93.007 | -0.03 | +3.73 |
| Os35 | -93.034 | 0.00 | +3.66 |
| Os36 | -93.031 | -0.01 | +1.95 |
| Os37 | -93.029 | -0.01 | +3.73 |
| Os38 | -93.034 | 0.00 | +3.61 |
| Os39 | -93.035 | 0.00 | +3.34 |
| Os40 | -92.993 | -0.04 | +1.01 |

The Madelung potentials are Ewald sums over point charges at the other nuclei. A higher one binds electrons more tightly, but it leaves out the atom's own charge and the shapes of its neighbours, so it need not follow small shifts. Their energy, E = ½ Σ qV, is 0.03 eV per atom with the Bader charges.

## Vibrations at the zone centre, in DFT: polymorph S8 of Os5Pd3

### The relaxed cell

Frequencies are curvatures of the energy at its minimum, and a low one moves a lot with a small error in the structure. So the cell and the atoms were relaxed again with the settings that give the forces: r²SCAN+rVV10 in our DFT code, with projector-augmented waves up to 500 eV and a mesh of 13×4×1 k-points through Γ. All the runs here are without spin polarisation or spin–orbit coupling, so what follows holds for the unpolarised crystal only. Our DFT code's steps follow, between which the energy can also shift slightly as the basis follows the cell. The aim was forces under 0.004 eV/Å and stresses under 0.01 GPa.

| Step | Energy above the lowest (meV/atom) | Largest force component (eV/Å) | Pressure (GPa) |
| --- | --- | --- | --- |
| 1 | 0.732 | 0.2803 | -1.231 |
| 2 | 0.004 | 0.0199 | 0.024 |
| 3 | 0.000 | 0.0047 | 0.007 |
| 4 | 0.000 | 0.0004 | 0.000 |

The volume went from 14.228 to 14.199 Å³ per atom. The total energy at rest is -9740.7666 eV per atom, which compares only with runs of the same build and settings. The space group is Cm and the point group m. The primitive cell that it returned, averaged over that symmetry, has these vectors, as rows in Å. They fix the Cartesian axes x, y and z of every tensor below:

```
 0.0000   2.7325   0.0000
-1.0540   0.0000   9.4073
35.3529  -1.3663  -0.0016
```

The conventional cell, to whose axes a, b and c the modes' labels refer, is:

```
-70.7058    0.0000    0.0033
  0.0000    2.7325    0.0000
  1.0540    0.0000   -9.4073
```

| Atom | Fractional coordinates in the primitive cell |
| --- | --- |
| Pd1 | 0.87258 0.21365 0.74515 |
| Pd2 | 0.30752 0.24075 0.61503 |
| Pd3 | 0.34012 0.10315 0.68024 |
| Pd4 | 0.40490 0.32295 0.80980 |
| Pd5 | 0.43789 0.18311 0.87577 |
| Pd6 | 0.46942 0.37165 0.93883 |
| Pd7 | 0.37244 0.96362 0.74489 |
| Pd8 | 0.80767 0.99186 0.61534 |
| Pd9 | 0.84006 0.85304 0.68012 |
| Pd10 | 0.90486 0.07409 0.80973 |
| Pd11 | 0.93729 0.93475 0.87458 |
| Pd12 | 0.87241 0.71335 0.74483 |
| Pd13 | 0.30760 0.74171 0.61521 |
| Pd14 | 0.34018 0.60324 0.68036 |
| Pd15 | 0.40469 0.82406 0.80939 |
| Pd16 | 0.43708 0.68421 0.87417 |
| Pd17 | 0.46931 0.88235 0.93862 |
| Pd18 | 0.37246 0.46315 0.74491 |
| Pd19 | 0.27623 0.38172 0.55246 |
| Pd20 | 0.80794 0.49419 0.61589 |
| Pd21 | 0.84008 0.35289 0.68016 |
| Pd22 | 0.90466 0.57331 0.80932 |
| Pd23 | 0.93717 0.43500 0.87433 |
| Pd24 | 0.96954 0.62700 0.93907 |
| Os1 | 0.12303 0.92145 0.24607 |
| Os2 | 0.53081 0.92756 0.06163 |
| Os3 | 0.06162 0.87055 0.12324 |
| Os4 | 0.59225 0.97860 0.18449 |
| Os5 | 0.24545 0.02384 0.49091 |
| Os6 | 0.65341 0.02990 0.30682 |
| Os7 | 0.18419 0.97225 0.36837 |
| Os8 | 0.71486 0.08105 0.42971 |
| Os9 | 0.77558 0.12458 0.55115 |
| Os10 | 0.00071 0.32142 0.00142 |
| Os11 | 0.62294 0.67135 0.24589 |
| Os12 | 0.03101 0.67763 0.06201 |
| Os13 | 0.56150 0.62008 0.12301 |
| Os14 | 0.09238 0.72880 0.18475 |
| Os15 | 0.74533 0.77363 0.49067 |
| Os16 | 0.15349 0.77954 0.30699 |
| Os17 | 0.68411 0.72203 0.36823 |
| Os18 | 0.21497 0.83100 0.42995 |
| Os19 | 0.27518 0.88195 0.55036 |
| Os20 | 0.50027 0.06803 1.00055 |
| Os21 | 0.97035 0.12909 0.94070 |
| Os22 | 0.12290 0.42127 0.24581 |
| Os23 | 0.53087 0.42712 0.06173 |
| Os24 | 0.06170 0.37007 0.12341 |
| Os25 | 0.59229 0.47890 0.18458 |
| Os26 | 0.24562 0.52270 0.49124 |
| Os27 | 0.65342 0.52956 0.30684 |
| Os28 | 0.18429 0.47253 0.36858 |
| Os29 | 0.71500 0.58075 0.43000 |
| Os30 | 0.77571 0.63919 0.55141 |
| Os31 | 0.00114 0.81939 0.00228 |
| Os32 | 0.62277 0.17117 0.24555 |
| Os33 | 0.03069 0.17795 0.06138 |
| Os34 | 0.56138 0.12012 0.12275 |
| Os35 | 0.09240 0.22871 0.18479 |
| Os36 | 0.74497 0.27282 0.48995 |
| Os37 | 0.15361 0.27980 0.30722 |
| Os38 | 0.68404 0.22207 0.36808 |
| Os39 | 0.21491 0.33019 0.42983 |
| Os40 | 0.50118 0.56960 0.00235 |

On the 13×4×1 k-mesh, r²SCAN+rVV10 gives this structure no gap. The levels are filled as a metal's, with a Gaussian smearing of 0.1 eV, and the frequencies can depend on both that width and the mesh. The response to an electric field wasn't calculated, as that is done here only for gaps above 0.3 eV.

### Displaced cells and force constants

Each atom that symmetry doesn't relate to an earlier one was moved by 0.015 Å, in as many directions as its site's symmetry needs, and in both senses unless symmetry turns one into the other. That takes 256 cells, where there would be 384 without symmetry. Our DFT code returned these energies in eV (at zero smearing) and forces along x, y and z in eV/Å, with the shifts in Å:

```
at rest; energy -623409.059793
Pd1 0.00002 0.00104 -0.00005
Pd2 -0.00007 -0.00332 -0.00001
Pd3 -0.00004 -0.00054 0.00001
Pd4 0.00002 -0.00443 -0.00007
Pd5 0.00022 -0.00329 0.00001
Pd6 0.00014 0.00190 -0.00007
Pd7 -0.00001 0.00241 -0.00001
Pd8 -0.00012 0.00142 -0.00007
Pd9 0.00002 -0.00075 0.00002
Pd10 -0.00009 0.00300 0.00008
Pd11 -0.00005 -0.00344 -0.00011
Pd12 -0.00001 0.00150 0.00006
Pd13 0.00018 -0.00139 -0.00017
Pd14 0.00003 -0.00167 0.00001
Pd15 -0.00006 0.00060 0.00000
Pd16 0.00013 0.00242 -0.00002
Pd17 0.00024 -0.00065 0.00021
Pd18 0.00003 -0.00073 -0.00001
Pd19 0.00010 0.00506 -0.00017
Pd20 -0.00005 -0.00104 0.00010
Pd21 -0.00001 0.00159 0.00002
Pd22 -0.00004 -0.00176 0.00002
Pd23 -0.00007 0.00367 0.00013
Pd24 -0.00006 -0.00327 -0.00001
Os1 0.00022 0.00075 0.00010
Os2 0.00012 -0.00066 0.00019
Os3 -0.00007 -0.00014 0.00006
Os4 0.00011 -0.00084 0.00013
Os5 0.00022 0.00406 -0.00001
Os6 0.00010 -0.00168 0.00005
Os7 -0.00002 0.00062 0.00014
Os8 -0.00008 0.00000 0.00010
Os9 -0.00017 0.00055 -0.00019
Os10 -0.00015 0.00198 -0.00002
Os11 0.00009 -0.00227 -0.00009
Os12 0.00011 -0.00150 -0.00035
Os13 -0.00007 0.00068 -0.00008
Os14 -0.00010 0.00096 0.00005
Os15 0.00009 0.00271 0.00019
Os16 0.00027 0.00060 0.00003
Os17 0.00027 -0.00141 0.00002
Os18 0.00041 -0.00305 -0.00011
Os19 0.00038 0.00105 0.00002
Os20 -0.00013 -0.00189 -0.00014
Os21 -0.00036 0.00120 0.00023
Os22 -0.00013 -0.00168 0.00005
Os23 -0.00009 0.00403 0.00018
Os24 0.00006 0.00374 -0.00011
Os25 0.00002 0.00248 -0.00022
Os26 -0.00024 -0.00163 0.00000
Os27 -0.00003 -0.00030 -0.00006
Os28 -0.00027 -0.00037 -0.00005
Os29 0.00001 -0.00636 0.00004
Os30 -0.00028 -0.00017 0.00032
Os31 -0.00005 -0.00152 -0.00013
Os32 -0.00002 0.00335 -0.00003
Os33 0.00014 -0.00384 0.00001
Os34 -0.00008 0.00223 0.00006
Os35 -0.00021 0.00044 -0.00007
Os36 0.00002 -0.00055 -0.00021
Os37 -0.00026 0.00248 -0.00001
Os38 -0.00007 0.00016 -0.00003
Os39 -0.00016 -0.00045 -0.00009
Os40 -0.00003 -0.00210 0.00011

Pd1 moved by 0.01499 -0.00058 0.00000; energy -623409.058716
Pd1 -0.14236 0.00342 0.00209
Pd2 0.00171 -0.00338 0.00006
Pd3 0.04281 -0.00113 0.02191
Pd4 0.04789 -0.00508 0.02475
Pd5 0.00223 -0.00331 0.00019
Pd6 0.00029 0.00189 0.00013
Pd7 -0.00416 0.00162 -0.00756
Pd8 -0.00063 0.00149 -0.00029
Pd9 0.00052 -0.00081 0.00127
Pd10 0.03198 0.00312 -0.01711
Pd11 -0.00121 -0.00337 0.00027
Pd12 -0.00218 0.00163 -0.00054
Pd13 -0.00020 -0.00138 -0.00005
Pd14 -0.00006 -0.00167 -0.00113
Pd15 -0.00029 0.00057 -0.00165
Pd16 -0.00024 0.00238 -0.00004
Pd17 -0.00005 -0.00068 0.00015
Pd18 -0.00333 -0.00143 -0.00794
Pd19 -0.00024 0.00501 -0.00004
Pd20 -0.00082 -0.00098 0.00033
Pd21 0.02885 0.00169 -0.01574
Pd22 0.00048 -0.00182 0.00117
Pd23 -0.00135 0.00377 -0.00007
Pd24 -0.00026 -0.00322 -0.00023
Os1 0.00028 0.00075 0.00013
Os2 -0.00027 -0.00066 -0.00012
Os3 -0.00019 -0.00012 0.00001
Os4 0.00026 -0.00083 0.00016
Os5 0.00030 0.00406 -0.00005
Os6 0.00018 -0.00168 0.00004
Os7 -0.00001 0.00059 0.00014
Os8 -0.00003 0.00002 0.00000
Os9 -0.00057 0.00059 -0.00044
Os10 0.00019 0.00199 0.00016
Os11 0.00008 -0.00225 -0.00011
Os12 0.00046 -0.00157 -0.00034
Os13 -0.00012 0.00071 0.00002
Os14 -0.00012 0.00094 0.00000
Os15 0.00025 0.00274 0.00047
Os16 0.00027 0.00058 0.00003
Os17 0.00037 -0.00139 0.00010
Os18 0.00029 -0.00305 -0.00011
Os19 0.00048 0.00099 0.00058
Os20 0.00043 -0.00191 -0.00031
Os21 -0.00084 0.00120 0.00036
Os22 -0.00015 -0.00168 0.00009
Os23 -0.00052 0.00408 0.00012
Os24 0.00017 0.00374 -0.00005
Os25 0.00007 0.00248 -0.00031
Os26 -0.00035 -0.00163 0.00024
Os27 -0.00012 -0.00030 -0.00009
Os28 -0.00031 -0.00038 -0.00006
Os29 0.00012 -0.00637 0.00005
Os30 0.00075 -0.00015 -0.00051
Os31 0.00042 -0.00149 0.00033
Os32 -0.00011 0.00333 -0.00002
Os33 0.00022 -0.00383 0.00001
Os34 -0.00015 0.00218 0.00010
Os35 -0.00021 0.00043 -0.00003
Os36 -0.00003 -0.00054 -0.00025
Os37 -0.00028 0.00249 -0.00004
Os38 -0.00009 0.00019 0.00003
Os39 -0.00034 -0.00047 -0.00004
Os40 -0.00014 -0.00209 -0.00023

Pd1 moved by -0.01499 0.00058 0.00000; energy -623409.058715
Pd1 0.14249 -0.00133 -0.00224
Pd2 -0.00194 -0.00325 -0.00007
Pd3 -0.04521 0.00012 -0.02328
Pd4 -0.04552 -0.00385 -0.02343
Pd5 -0.00170 -0.00326 -0.00018
Pd6 -0.00002 0.00192 -0.00028
Pd7 0.00400 0.00318 0.00752
Pd8 0.00041 0.00134 0.00013
Pd9 -0.00046 -0.00068 -0.00121
Pd10 -0.03042 0.00290 0.01620
Pd11 0.00100 -0.00351 -0.00047
Pd12 0.00219 0.00138 0.00067
Pd13 0.00055 -0.00140 -0.00029
Pd14 0.00015 -0.00167 0.00120
Pd15 0.00012 0.00063 0.00161
Pd16 0.00051 0.00247 -0.00003
Pd17 0.00053 -0.00062 0.00026
Pd18 0.00351 -0.00001 0.00794
Pd19 0.00043 0.00510 -0.00029
Pd20 0.00078 -0.00111 -0.00015
Pd21 -0.03061 0.00148 0.01680
Pd22 -0.00055 -0.00170 -0.00111
Pd23 0.00114 0.00357 0.00033
Pd24 0.00015 -0.00331 0.00022
Os1 0.00016 0.00075 0.00008
Os2 0.00050 -0.00067 0.00049
Os3 0.00005 -0.00017 0.00010
Os4 -0.00004 -0.00085 0.00011
Os5 0.00014 0.00406 0.00004
Os6 0.00002 -0.00169 0.00007
Os7 -0.00003 0.00066 0.00014
Os8 -0.00014 -0.00002 0.00021
Os9 0.00025 0.00051 0.00006
Os10 -0.00049 0.00198 -0.00019
Os11 0.00008 -0.00228 -0.00007
Os12 -0.00025 -0.00144 -0.00036
Os13 -0.00001 0.00064 -0.00018
Os14 -0.00008 0.00098 0.00011
Os15 -0.00010 0.00268 -0.00010
Os16 0.00027 0.00061 0.00003
Os17 0.00018 -0.00143 -0.00006
Os18 0.00053 -0.00305 -0.00012
Os19 0.00026 0.00111 -0.00055
Os20 -0.00069 -0.00188 0.00002
Os21 0.00014 0.00121 0.00012
Os22 -0.00012 -0.00169 0.00000
Os23 0.00035 0.00398 0.00024
Os24 -0.00005 0.00374 -0.00017
Os25 -0.00002 0.00249 -0.00013
Os26 -0.00014 -0.00163 -0.00024
Os27 0.00006 -0.00030 -0.00002
Os28 -0.00022 -0.00036 -0.00003
Os29 -0.00010 -0.00636 0.00002
Os30 -0.00130 -0.00019 0.00117
Os31 -0.00049 -0.00155 -0.00058
Os32 0.00007 0.00337 -0.00004
Os33 0.00006 -0.00385 0.00002
Os34 0.00000 0.00227 0.00002
Os35 -0.00021 0.00045 -0.00011
Os36 0.00006 -0.00055 -0.00017
Os37 -0.00024 0.00248 0.00003
Os38 -0.00005 0.00014 -0.00010
Os39 0.00002 -0.00042 -0.00014
Os40 0.00008 -0.00211 0.00045

Pd1 moved by -0.00167 0.00000 0.01491; energy -623409.058640
Pd1 0.01806 0.00107 -0.15130
Pd2 -0.00018 -0.00335 -0.00002
Pd3 0.01763 -0.00046 0.00148
Pd4 0.01843 -0.00437 0.00230
Pd5 -0.00022 -0.00331 -0.00032
Pd6 0.00044 0.00188 -0.00020
Pd7 -0.00623 0.00233 0.06206
Pd8 0.00005 0.00140 -0.00074
Pd9 0.00102 -0.00079 0.00223
Pd10 -0.01936 0.00308 0.00897
Pd11 0.00054 -0.00348 -0.00007
Pd12 -0.00054 0.00157 -0.00277
Pd13 0.00018 -0.00135 -0.00023
Pd14 -0.00162 -0.00167 0.00114
Pd15 -0.00156 0.00059 0.00124
Pd16 0.00007 0.00250 -0.00004
Pd17 0.00026 -0.00059 0.00026
Pd18 -0.00786 -0.00077 0.06541
Pd19 0.00019 0.00508 0.00000
Pd20 0.00036 -0.00107 -0.00015
Pd21 -0.01967 0.00158 0.00903
Pd22 0.00110 -0.00180 0.00229
Pd23 -0.00004 0.00361 -0.00086
Pd24 -0.00040 -0.00329 0.00000
Os1 0.00008 0.00077 0.00017
Os2 -0.00005 -0.00067 0.00009
Os3 0.00001 -0.00011 0.00008
Os4 0.00005 -0.00087 0.00010
Os5 0.00007 0.00399 -0.00013
Os6 0.00004 -0.00173 0.00005
Os7 -0.00004 0.00065 0.00022
Os8 -0.00006 0.00004 -0.00002
Os9 -0.00018 0.00060 -0.00012
Os10 -0.00001 0.00204 0.00012
Os11 0.00022 -0.00231 -0.00005
Os12 -0.00012 -0.00155 -0.00023
Os13 -0.00001 0.00065 -0.00017
Os14 -0.00009 0.00097 0.00016
Os15 0.00029 0.00269 0.00018
Os16 0.00036 0.00065 0.00009
Os17 0.00023 -0.00147 -0.00011
Os18 0.00055 -0.00303 -0.00009
Os19 0.00046 0.00111 0.00022
Os20 -0.00015 -0.00190 -0.00026
Os21 -0.00034 0.00115 0.00005
Os22 -0.00010 -0.00168 0.00001
Os23 0.00003 0.00406 0.00021
Os24 -0.00005 0.00370 -0.00022
Os25 0.00008 0.00251 -0.00017
Os26 0.00008 -0.00159 -0.00012
Os27 -0.00004 -0.00032 -0.00010
Os28 -0.00051 -0.00033 0.00000
Os29 -0.00015 -0.00639 -0.00002
Os30 -0.00092 -0.00022 0.00038
Os31 0.00021 -0.00154 0.00009
Os32 0.00004 0.00336 0.00010
Os33 0.00028 -0.00384 -0.00010
Os34 -0.00006 0.00223 0.00029
Os35 -0.00022 0.00046 -0.00026
Os36 -0.00007 -0.00058 0.00002
Os37 -0.00032 0.00253 -0.00006
Os38 0.00000 0.00013 0.00001
Os39 0.00009 -0.00045 -0.00025
Os40 -0.00032 -0.00209 0.00013

Pd1 moved by 0.00167 0.00000 -0.01491; energy -623409.058654
Pd1 -0.01798 0.00103 0.15116
Pd2 0.00002 -0.00329 -0.00004
Pd3 -0.01806 -0.00061 -0.00143
Pd4 -0.01808 -0.00449 -0.00250
Pd5 0.00069 -0.00327 0.00036
Pd6 -0.00017 0.00192 0.00005
Pd7 0.00650 0.00249 -0.06565
Pd8 -0.00035 0.00144 0.00059
Pd9 -0.00100 -0.00071 -0.00217
Pd10 0.01997 0.00292 -0.00905
Pd11 -0.00067 -0.00340 -0.00015
Pd12 0.00054 0.00144 0.00289
Pd13 0.00016 -0.00144 -0.00012
Pd14 0.00162 -0.00166 -0.00104
Pd15 0.00150 0.00061 -0.00131
Pd16 0.00024 0.00235 0.00000
Pd17 0.00023 -0.00072 0.00016
Pd18 0.00760 -0.00069 -0.06182
Pd19 0.00001 0.00504 -0.00035
Pd20 -0.00043 -0.00101 0.00035
Pd21 0.01885 0.00161 -0.00875
Pd22 -0.00114 -0.00171 -0.00224
Pd23 -0.00003 0.00373 0.00112
Pd24 0.00028 -0.00324 0.00000
Os1 0.00036 0.00073 0.00003
Os2 0.00030 -0.00066 0.00029
Os3 -0.00016 -0.00018 0.00003
Os4 0.00016 -0.00081 0.00017
Os5 0.00038 0.00412 0.00011
Os6 0.00016 -0.00163 0.00006
Os7 0.00000 0.00060 0.00006
Os8 -0.00011 -0.00004 0.00023
Os9 -0.00018 0.00051 -0.00026
Os10 -0.00030 0.00192 -0.00016
Os11 -0.00004 -0.00222 -0.00013
Os12 0.00033 -0.00146 -0.00047
Os13 -0.00013 0.00071 0.00001
Os14 -0.00011 0.00094 -0.00005
Os15 -0.00011 0.00274 0.00020
Os16 0.00018 0.00055 -0.00003
Os17 0.00030 -0.00136 0.00015
Os18 0.00027 -0.00306 -0.00013
Os19 0.00031 0.00100 -0.00016
Os20 -0.00012 -0.00189 -0.00003
Os21 -0.00039 0.00126 0.00044
Os22 -0.00016 -0.00169 0.00008
Os23 -0.00019 0.00401 0.00016
Os24 0.00017 0.00378 -0.00001
Os25 -0.00005 0.00246 -0.00027
Os26 -0.00056 -0.00168 0.00012
Os27 -0.00003 -0.00029 -0.00001
Os28 -0.00004 -0.00042 -0.00010
Os29 0.00017 -0.00634 0.00009
Os30 0.00036 -0.00013 0.00027
Os31 -0.00031 -0.00150 -0.00036
Os32 -0.00009 0.00333 -0.00016
Os33 0.00001 -0.00384 0.00012
Os34 -0.00009 0.00222 -0.00017
Os35 -0.00020 0.00042 0.00012
Os36 0.00011 -0.00051 -0.00044
Os37 -0.00018 0.00243 0.00005
Os38 -0.00015 0.00019 -0.00007
Os39 -0.00041 -0.00045 0.00008
Os40 0.00025 -0.00209 0.00009

Pd2 moved by 0.01499 -0.00058 0.00000; energy -623409.058554
Pd1 0.00189 0.00104 0.00006
Pd2 -0.15984 -0.00068 0.00753
Pd3 0.02976 -0.00051 -0.01714
Pd4 0.00023 -0.00440 -0.00022
Pd5 0.00020 -0.00328 -0.00007
Pd6 0.00024 0.00191 -0.00003
Pd7 -0.00107 0.00245 0.00054
Pd8 -0.00425 0.00074 -0.00879
Pd9 0.00016 -0.00074 -0.00161
Pd10 -0.00019 0.00300 0.00045
Pd11 -0.00003 -0.00345 -0.00025
Pd12 -0.00010 0.00149 -0.00023
Pd13 -0.00218 -0.00140 -0.00080
Pd14 0.00038 -0.00165 0.00191
Pd15 -0.00041 0.00058 0.00002
Pd16 0.00030 0.00246 0.00009
Pd17 0.00017 -0.00066 0.00016
Pd18 -0.00039 -0.00069 0.00004
Pd19 0.04151 0.00515 -0.02565
Pd20 -0.00167 -0.00175 -0.00468
Pd21 0.04074 0.00091 0.02285
Pd22 0.00009 -0.00177 -0.00009
Pd23 -0.00041 0.00364 0.00009
Pd24 0.00005 -0.00326 -0.00010
Os1 0.00059 0.00072 -0.00007
Os2 0.00007 -0.00063 0.00013
Os3 -0.00011 -0.00017 -0.00012
Os4 -0.00012 -0.00078 0.00015
Os5 0.01494 0.00394 0.00588
Os6 0.00007 -0.00165 0.00013
Os7 -0.00036 0.00058 -0.00017
Os8 -0.00009 -0.00005 -0.00075
Os9 0.03312 -0.00004 0.02026
Os10 0.00008 0.00193 0.00016
Os11 0.00006 -0.00225 -0.00025
Os12 0.00042 -0.00143 -0.00027
Os13 -0.00024 0.00067 0.00002
Os14 -0.00007 0.00094 0.00023
Os15 -0.00025 0.00269 0.00057
Os16 0.00040 0.00062 0.00027
Os17 0.00006 -0.00142 -0.00016
Os18 0.00146 -0.00302 0.00004
Os19 0.00218 0.00107 0.00096
Os20 -0.00005 -0.00188 -0.00023
Os21 -0.00044 0.00115 0.00023
Os22 -0.00020 -0.00166 0.00005
Os23 -0.00047 0.00396 0.00019
Os24 0.00013 0.00377 -0.00012
Os25 0.00000 0.00249 -0.00017
Os26 -0.00056 -0.00165 -0.00094
Os27 -0.00009 -0.00032 -0.00017
Os28 -0.00034 -0.00045 0.00008
Os29 0.00052 -0.00634 -0.00028
Os30 0.00190 -0.00015 -0.00192
Os31 0.00000 -0.00157 0.00000
Os32 0.00026 0.00329 -0.00013
Os33 0.00022 -0.00380 0.00008
Os34 -0.00024 0.00218 0.00018
Os35 -0.00016 0.00045 -0.00005
Os36 0.00454 -0.00053 0.00205
Os37 0.00026 0.00251 -0.00011
Os38 -0.00174 0.00016 0.00010
Os39 -0.00077 -0.00042 0.00015
Os40 -0.00015 -0.00209 -0.00009

Pd2 moved by -0.01499 0.00058 0.00000; energy -623409.058623
Pd1 -0.00176 0.00105 -0.00014
Pd2 0.16172 -0.00596 -0.00787
Pd3 -0.02805 -0.00056 0.01615
Pd4 -0.00018 -0.00446 0.00005
Pd5 0.00023 -0.00330 0.00010
Pd6 0.00004 0.00189 -0.00013
Pd7 0.00099 0.00237 -0.00051
Pd8 0.00384 0.00209 0.00883
Pd9 -0.00015 -0.00075 0.00160
Pd10 0.00003 0.00300 -0.00028
Pd11 -0.00007 -0.00343 0.00002
Pd12 0.00008 0.00151 0.00033
Pd13 0.00255 -0.00138 0.00047
Pd14 -0.00033 -0.00169 -0.00187
Pd15 0.00025 0.00062 0.00000
Pd16 -0.00003 0.00238 -0.00013
Pd17 0.00032 -0.00064 0.00026
Pd18 0.00041 -0.00077 -0.00009
Pd19 -0.04375 0.00495 0.02708
Pd20 0.00161 -0.00033 0.00480
Pd21 -0.03860 0.00220 -0.02147
Pd22 -0.00018 -0.00174 0.00011
Pd23 0.00027 0.00370 0.00017
Pd24 -0.00016 -0.00327 0.00009
Os1 -0.00016 0.00078 0.00029
Os2 0.00016 -0.00070 0.00024
Os3 -0.00003 -0.00012 0.00023
Os4 0.00034 -0.00090 0.00011
Os5 -0.01484 0.00420 -0.00601
Os6 0.00010 -0.00171 -0.00003
Os7 0.00031 0.00067 0.00046
Os8 -0.00003 0.00005 0.00097
Os9 -0.03623 0.00121 -0.02249
Os10 -0.00039 0.00204 -0.00020
Os11 0.00012 -0.00229 0.00006
Os12 -0.00022 -0.00158 -0.00044
Os13 0.00010 0.00068 -0.00019
Os14 -0.00013 0.00098 -0.00012
Os15 0.00043 0.00273 -0.00021
Os16 0.00013 0.00057 -0.00021
Os17 0.00047 -0.00141 0.00020
Os18 -0.00060 -0.00308 -0.00026
Os19 -0.00143 0.00103 -0.00092
Os20 -0.00022 -0.00191 -0.00006
Os21 -0.00027 0.00125 0.00024
Os22 -0.00006 -0.00171 0.00006
Os23 0.00029 0.00410 0.00018
Os24 0.00000 0.00370 -0.00010
Os25 0.00003 0.00247 -0.00028
Os26 0.00005 -0.00161 0.00103
Os27 0.00003 -0.00028 0.00005
Os28 -0.00019 -0.00030 -0.00017
Os29 -0.00052 -0.00639 0.00036
Os30 -0.00253 -0.00019 0.00256
Os31 -0.00009 -0.00148 -0.00025
Os32 -0.00030 0.00340 0.00007
Os33 0.00006 -0.00389 -0.00005
Os34 0.00009 0.00227 -0.00006
Os35 -0.00025 0.00043 -0.00008
Os36 -0.00472 -0.00056 -0.00247
Os37 -0.00079 0.00245 0.00010
Os38 0.00162 0.00016 -0.00018
Os39 0.00049 -0.00047 -0.00032
Os40 0.00008 -0.00210 0.00032

Pd2 moved by -0.00167 0.00000 0.01491; energy -623409.058498
Pd1 -0.00011 0.00105 -0.00005
Pd2 0.02582 -0.00329 -0.16705
Pd3 -0.01592 -0.00054 0.00760
Pd4 -0.00001 -0.00438 -0.00047
Pd5 0.00018 -0.00327 0.00024
Pd6 0.00015 0.00190 -0.00011
Pd7 -0.00027 0.00241 -0.00030
Pd8 -0.00686 0.00139 0.07015
Pd9 -0.00125 -0.00076 0.00101
Pd10 0.00028 0.00300 0.00008
Pd11 -0.00018 -0.00344 -0.00014
Pd12 0.00004 0.00147 -0.00013
Pd13 0.00030 -0.00134 -0.00096
Pd14 0.00172 -0.00168 0.00281
Pd15 -0.00023 0.00064 0.00025
Pd16 0.00015 0.00244 0.00009
Pd17 0.00051 -0.00063 0.00028
Pd18 -0.00006 -0.00065 -0.00051
Pd19 -0.02867 0.00508 0.01203
Pd20 -0.00938 -0.00116 0.05967
Pd21 0.01638 0.00161 0.00171
Pd22 -0.00011 -0.00181 -0.00013
Pd23 -0.00008 0.00367 0.00010
Pd24 -0.00008 -0.00328 0.00002
Os1 0.00040 0.00077 0.00006
Os2 -0.00005 -0.00069 -0.00002
Os3 -0.00011 -0.00011 0.00000
Os4 0.00031 -0.00085 0.00011
Os5 0.00587 0.00411 0.00223
Os6 -0.00043 -0.00169 -0.00005
Os7 0.00054 0.00063 0.00017
Os8 0.00012 0.00005 0.00028
Os9 0.01376 0.00054 0.00361
Os10 -0.00028 0.00202 -0.00018
Os11 0.00033 -0.00229 -0.00016
Os12 -0.00015 -0.00147 -0.00037
Os13 -0.00012 0.00073 -0.00001
Os14 0.00004 0.00098 0.00014
Os15 -0.00067 0.00274 -0.00250
Os16 0.00019 0.00055 0.00004
Os17 -0.00047 -0.00138 -0.00001
Os18 0.00150 -0.00307 0.00027
Os19 0.00359 0.00097 0.00687
Os20 -0.00002 -0.00194 -0.00009
Os21 -0.00062 0.00119 0.00004
Os22 0.00030 -0.00168 -0.00004
Os23 0.00034 0.00400 0.00003
Os24 -0.00006 0.00374 -0.00038
Os25 -0.00029 0.00244 -0.00028
Os26 0.00024 -0.00163 -0.00036
Os27 0.00011 -0.00032 -0.00024
Os28 -0.00116 -0.00035 0.00007
Os29 -0.00022 -0.00636 0.00018
Os30 -0.00195 -0.00010 0.00189
Os31 -0.00009 -0.00153 -0.00001
Os32 -0.00029 0.00333 0.00013
Os33 0.00025 -0.00381 0.00012
Os34 -0.00011 0.00220 0.00031
Os35 -0.00032 0.00048 -0.00008
Os36 -0.00364 -0.00056 0.00132
Os37 -0.00006 0.00250 0.00018
Os38 -0.00009 0.00008 0.00025
Os39 0.00093 -0.00049 -0.00012
Os40 0.00007 -0.00215 0.00042

Pd2 moved by 0.00167 0.00000 -0.01491; energy -623409.058549
Pd1 0.00016 0.00104 -0.00006
Pd2 -0.02535 -0.00334 0.16762
Pd3 0.01656 -0.00053 -0.00778
Pd4 0.00005 -0.00448 0.00032
Pd5 0.00025 -0.00330 -0.00022
Pd6 0.00012 0.00190 -0.00005
Pd7 0.00028 0.00241 0.00028
Pd8 0.00709 0.00145 -0.07432
Pd9 0.00134 -0.00074 -0.00099
Pd10 -0.00044 0.00301 0.00008
Pd11 0.00008 -0.00344 -0.00008
Pd12 -0.00005 0.00153 0.00023
Pd13 0.00015 -0.00145 0.00063
Pd14 -0.00164 -0.00165 -0.00276
Pd15 0.00009 0.00056 -0.00024
Pd16 0.00011 0.00240 -0.00013
Pd17 -0.00003 -0.00068 0.00013
Pd18 0.00013 -0.00081 0.00046
Pd19 0.02775 0.00504 -0.01202
Pd20 0.00887 -0.00093 -0.05600
Pd21 -0.01613 0.00158 -0.00176
Pd22 0.00003 -0.00169 0.00016
Pd23 -0.00006 0.00368 0.00016
Pd24 -0.00002 -0.00325 -0.00002
Os1 0.00004 0.00073 0.00015
Os2 0.00028 -0.00064 0.00039
Os3 -0.00002 -0.00018 0.00012
Os4 -0.00011 -0.00083 0.00016
Os5 -0.00523 0.00401 -0.00217
Os6 0.00063 -0.00168 0.00015
Os7 -0.00057 0.00062 0.00011
Os8 -0.00032 -0.00005 -0.00005
Os9 -0.01475 0.00056 -0.00402
Os10 -0.00003 0.00195 0.00013
Os11 -0.00016 -0.00224 -0.00003
Os12 0.00036 -0.00154 -0.00033
Os13 -0.00002 0.00062 -0.00016
Os14 -0.00025 0.00094 -0.00003
Os15 0.00088 0.00268 0.00286
Os16 0.00035 0.00065 0.00004
Os17 0.00098 -0.00145 0.00004
Os18 -0.00067 -0.00302 -0.00046
Os19 -0.00300 0.00113 -0.00703
Os20 -0.00025 -0.00184 -0.00020
Os21 -0.00010 0.00122 0.00044
Os22 -0.00056 -0.00169 0.00013
Os23 -0.00050 0.00407 0.00034
Os24 0.00019 0.00373 0.00016
Os25 0.00032 0.00252 -0.00016
Os26 -0.00072 -0.00163 0.00035
Os27 -0.00016 -0.00029 0.00013
Os28 0.00058 -0.00039 -0.00017
Os29 0.00027 -0.00636 -0.00012
Os30 0.00126 -0.00025 -0.00112
Os31 -0.00001 -0.00152 -0.00025
Os32 0.00025 0.00336 -0.00018
Os33 0.00003 -0.00387 -0.00009
Os34 -0.00004 0.00225 -0.00019
Os35 -0.00012 0.00040 -0.00005
Os36 0.00369 -0.00053 -0.00179
Os37 -0.00040 0.00246 -0.00019
Os38 -0.00010 0.00024 -0.00033
Os39 -0.00123 -0.00040 -0.00004
Os40 -0.00013 -0.00203 -0.00020

Pd3 moved by 0.01499 -0.00058 0.00000; energy -623409.058675
Pd1 0.04514 0.00039 0.02353
Pd2 0.02793 -0.00328 -0.01260
Pd3 -0.13935 0.00207 0.00245
Pd4 -0.00103 -0.00432 -0.00053
Pd5 0.00023 -0.00327 -0.00037
Pd6 0.00024 0.00192 -0.00014
Pd7 0.03178 0.00245 -0.01694
Pd8 0.04013 0.00081 0.01900
Pd9 -0.00431 -0.00151 -0.00799
Pd10 0.00229 0.00297 0.00012
Pd11 0.00002 -0.00342 0.00038
Pd12 -0.00013 0.00149 -0.00160
Pd13 0.00050 -0.00141 0.00111
Pd14 -0.00163 -0.00155 -0.00047
Pd15 -0.00131 0.00064 0.00065
Pd16 -0.00031 0.00240 -0.00012
Pd17 0.00022 -0.00064 0.00006
Pd18 0.00043 -0.00075 0.00114
Pd19 -0.00107 0.00508 0.00083
Pd20 0.00039 -0.00106 -0.00133
Pd21 -0.00431 0.00079 -0.00745
Pd22 -0.00022 -0.00176 0.00003
Pd23 -0.00018 0.00362 0.00021
Pd24 -0.00004 -0.00327 0.00016
Os1 0.00024 0.00075 0.00001
Os2 0.00009 -0.00062 0.00024
Os3 -0.00009 -0.00019 0.00012
Os4 0.00024 -0.00079 0.00012
Os5 -0.00122 0.00412 0.00042
Os6 0.00021 -0.00168 0.00006
Os7 -0.00036 0.00064 0.00000
Os8 -0.00008 -0.00001 0.00045
Os9 0.00497 0.00051 -0.00162
Os10 -0.00018 0.00200 -0.00015
Os11 0.00028 -0.00230 0.00010
Os12 0.00030 -0.00148 -0.00033
Os13 -0.00011 0.00069 -0.00012
Os14 -0.00028 0.00096 0.00006
Os15 0.00153 0.00264 0.00086
Os16 -0.00002 0.00059 0.00008
Os17 0.00026 -0.00141 -0.00003
Os18 0.00051 -0.00309 -0.00007
Os19 0.00093 0.00110 0.00012
Os20 -0.00010 -0.00188 -0.00012
Os21 -0.00041 0.00119 0.00025
Os22 -0.00014 -0.00170 -0.00010
Os23 0.00008 0.00398 0.00027
Os24 -0.00014 0.00370 -0.00015
Os25 0.00006 0.00250 -0.00013
Os26 0.00029 -0.00164 -0.00071
Os27 0.00028 -0.00029 -0.00012
Os28 -0.00073 -0.00040 -0.00011
Os29 0.00012 -0.00633 0.00011
Os30 -0.00041 -0.00013 0.00127
Os31 0.00011 -0.00155 -0.00017
Os32 -0.00007 0.00335 0.00002
Os33 -0.00002 -0.00385 -0.00006
Os34 0.00006 0.00226 -0.00006
Os35 -0.00033 0.00042 0.00003
Os36 -0.00076 -0.00058 -0.00035
Os37 -0.00034 0.00253 0.00003
Os38 0.00055 0.00012 0.00012
Os39 -0.00052 -0.00039 -0.00071
Os40 -0.00020 -0.00212 0.00023

Pd3 moved by -0.01499 0.00058 0.00000; energy -623409.058812
Pd1 -0.04288 0.00162 -0.02224
Pd2 -0.02989 -0.00337 0.01359
Pd3 0.13982 -0.00315 -0.00246
Pd4 0.00101 -0.00454 0.00037
Pd5 0.00020 -0.00330 0.00037
Pd6 0.00005 0.00189 0.00000
Pd7 -0.03006 0.00239 0.01588
Pd8 -0.04269 0.00210 -0.02047
Pd9 0.00420 0.00000 0.00807
Pd10 -0.00236 0.00303 0.00005
Pd11 -0.00010 -0.00346 -0.00060
Pd12 0.00007 0.00152 0.00168
Pd13 -0.00013 -0.00137 -0.00144
Pd14 0.00171 -0.00178 0.00052
Pd15 0.00110 0.00057 -0.00062
Pd16 0.00055 0.00245 0.00009
Pd17 0.00026 -0.00067 0.00035
Pd18 -0.00037 -0.00071 -0.00115
Pd19 0.00127 0.00504 -0.00117
Pd20 -0.00047 -0.00103 0.00153
Pd21 0.00437 0.00241 0.00745
Pd22 0.00015 -0.00175 -0.00001
Pd23 0.00002 0.00372 0.00002
Pd24 -0.00007 -0.00327 -0.00015
Os1 0.00020 0.00076 0.00020
Os2 0.00014 -0.00071 0.00015
Os3 -0.00005 -0.00010 -0.00001
Os4 -0.00002 -0.00089 0.00014
Os5 0.00169 0.00400 -0.00046
Os6 -0.00002 -0.00168 0.00004
Os7 0.00032 0.00061 0.00028
Os8 -0.00008 0.00001 -0.00024
Os9 -0.00556 0.00059 0.00130
Os10 -0.00013 0.00197 0.00012
Os11 -0.00012 -0.00223 -0.00028
Os12 -0.00009 -0.00153 -0.00038
Os13 -0.00004 0.00066 -0.00005
Os14 0.00008 0.00097 0.00005
Os15 -0.00137 0.00279 -0.00049
Os16 0.00056 0.00060 -0.00001
Os17 0.00027 -0.00141 0.00007
Os18 0.00033 -0.00301 -0.00015
Os19 -0.00020 0.00101 -0.00012
Os20 -0.00017 -0.00192 -0.00016
Os21 -0.00030 0.00122 0.00022
Os22 -0.00011 -0.00167 0.00019
Os23 -0.00025 0.00408 0.00010
Os24 0.00026 0.00377 -0.00008
Os25 -0.00003 0.00246 -0.00031
Os26 -0.00078 -0.00162 0.00071
Os27 -0.00034 -0.00031 0.00001
Os28 0.00016 -0.00034 0.00001
Os29 -0.00008 -0.00640 -0.00003
Os30 -0.00015 -0.00021 -0.00064
Os31 -0.00021 -0.00149 -0.00009
Os32 0.00004 0.00335 -0.00008
Os33 0.00030 -0.00383 0.00008
Os34 -0.00022 0.00219 0.00018
Os35 -0.00010 0.00045 -0.00016
Os36 0.00081 -0.00052 -0.00006
Os37 -0.00017 0.00243 -0.00004
Os38 -0.00069 0.00020 -0.00019
Os39 0.00020 -0.00051 0.00053
Os40 0.00015 -0.00207 -0.00001

Pd3 moved by -0.00167 0.00000 0.01491; energy -623409.058673
Pd1 0.01770 0.00102 0.00135
Pd2 -0.02026 -0.00334 0.00740
Pd3 0.01802 -0.00067 -0.15275
Pd4 -0.00021 -0.00437 -0.00064
Pd5 0.00012 -0.00327 -0.00007
Pd6 0.00018 0.00189 -0.00007
Pd7 -0.01927 0.00248 0.00870
Pd8 0.01788 0.00149 0.00285
Pd9 -0.00595 -0.00079 0.06208
Pd10 -0.00045 0.00299 -0.00065
Pd11 0.00009 -0.00349 -0.00023
Pd12 -0.00106 0.00152 0.00105
Pd13 0.00163 -0.00142 0.00204
Pd14 -0.00028 -0.00165 -0.00124
Pd15 0.00056 0.00062 -0.00031
Pd16 0.00051 0.00241 -0.00010
Pd17 0.00016 -0.00057 0.00025
Pd18 0.00146 -0.00078 0.00223
Pd19 0.00069 0.00510 -0.00112
Pd20 -0.00137 -0.00101 0.00154
Pd21 -0.00850 0.00163 0.06626
Pd22 0.00003 -0.00177 0.00010
Pd23 -0.00035 0.00373 0.00053
Pd24 -0.00004 -0.00330 0.00008
Os1 0.00047 0.00077 0.00015
Os2 0.00011 -0.00069 0.00022
Os3 -0.00011 -0.00013 0.00016
Os4 0.00002 -0.00084 0.00005
Os5 0.00059 0.00404 0.00045
Os6 -0.00003 -0.00170 0.00001
Os7 -0.00018 0.00062 0.00018
Os8 0.00003 0.00003 0.00005
Os9 -0.00120 0.00054 0.00032
Os10 -0.00010 0.00206 -0.00006
Os11 0.00009 -0.00230 -0.00004
Os12 0.00030 -0.00143 -0.00073
Os13 -0.00010 0.00061 0.00002
Os14 -0.00018 0.00098 -0.00005
Os15 0.00078 0.00276 0.00053
Os16 0.00016 0.00068 -0.00007
Os17 0.00046 -0.00143 0.00023
Os18 0.00030 -0.00305 -0.00022
Os19 0.00026 0.00103 -0.00050
Os20 -0.00017 -0.00192 -0.00009
Os21 -0.00037 0.00115 0.00020
Os22 -0.00036 -0.00167 0.00008
Os23 -0.00024 0.00408 0.00015
Os24 0.00027 0.00369 -0.00001
Os25 0.00004 0.00246 -0.00027
Os26 -0.00044 -0.00163 0.00032
Os27 -0.00003 -0.00035 -0.00004
Os28 -0.00013 -0.00034 0.00007
Os29 -0.00021 -0.00643 -0.00018
Os30 -0.00007 -0.00019 0.00002
Os31 -0.00024 -0.00156 -0.00020
Os32 -0.00005 0.00330 -0.00005
Os33 0.00023 -0.00384 0.00002
Os34 -0.00018 0.00224 0.00004
Os35 -0.00021 0.00047 -0.00018
Os36 -0.00061 -0.00057 -0.00035
Os37 0.00005 0.00252 0.00001
Os38 -0.00037 0.00012 -0.00009
Os39 0.00012 -0.00039 0.00020
Os40 -0.00002 -0.00215 0.00036

Pd3 moved by 0.00167 0.00000 -0.01491; energy -623409.058596
Pd1 -0.01741 0.00107 -0.00149
Pd2 0.01928 -0.00329 -0.00718
Pd3 -0.01797 -0.00041 0.15264
Pd4 0.00029 -0.00449 0.00047
Pd5 0.00032 -0.00331 0.00010
Pd6 0.00009 0.00191 -0.00008
Pd7 0.02009 0.00234 -0.00895
Pd8 -0.01846 0.00134 -0.00292
Pd9 0.00634 -0.00070 -0.06565
Pd10 0.00027 0.00302 0.00083
Pd11 -0.00017 -0.00339 0.00002
Pd12 0.00108 0.00148 -0.00099
Pd13 -0.00129 -0.00137 -0.00239
Pd14 0.00036 -0.00169 0.00131
Pd15 -0.00073 0.00059 0.00030
Pd16 -0.00026 0.00244 0.00009
Pd17 0.00032 -0.00073 0.00016
Pd18 -0.00136 -0.00068 -0.00223
Pd19 -0.00047 0.00502 0.00078
Pd20 0.00124 -0.00107 -0.00127
Pd21 0.00810 0.00157 -0.06256
Pd22 -0.00007 -0.00175 -0.00009
Pd23 0.00022 0.00362 -0.00026
Pd24 -0.00009 -0.00323 -0.00009
Os1 -0.00003 0.00073 0.00006
Os2 0.00013 -0.00064 0.00016
Os3 -0.00003 -0.00016 -0.00005
Os4 0.00019 -0.00084 0.00022
Os5 -0.00015 0.00407 -0.00043
Os6 0.00022 -0.00167 0.00009
Os7 0.00012 0.00063 0.00010
Os8 -0.00017 -0.00003 0.00015
Os9 0.00080 0.00057 -0.00073
Os10 -0.00021 0.00190 0.00002
Os11 0.00008 -0.00223 -0.00014
Os12 -0.00008 -0.00158 0.00002
Os13 -0.00004 0.00074 -0.00018
Os14 -0.00003 0.00094 0.00016
Os15 -0.00055 0.00267 -0.00013
Os16 0.00037 0.00051 0.00014
Os17 0.00007 -0.00140 -0.00019
Os18 0.00053 -0.00304 0.00000
Os19 0.00045 0.00108 0.00049
Os20 -0.00009 -0.00187 -0.00019
Os21 -0.00035 0.00126 0.00027
Os22 0.00009 -0.00171 0.00000
Os23 0.00006 0.00399 0.00022
Os24 -0.00014 0.00378 -0.00021
Os25 0.00000 0.00250 -0.00017
Os26 -0.00003 -0.00163 -0.00033
Os27 -0.00002 -0.00026 -0.00007
Os28 -0.00043 -0.00040 -0.00017
Os29 0.00023 -0.00630 0.00025
Os30 -0.00053 -0.00015 0.00064
Os31 0.00013 -0.00148 -0.00005
Os32 0.00001 0.00339 0.00000
Os33 0.00005 -0.00384 0.00000
Os34 0.00003 0.00220 0.00008
Os35 -0.00022 0.00041 0.00004
Os36 0.00063 -0.00053 -0.00008
Os37 -0.00056 0.00244 -0.00002
Os38 0.00024 0.00020 0.00002
Os39 -0.00044 -0.00050 -0.00038
Os40 -0.00004 -0.00204 -0.00013

Pd4 moved by 0.01499 -0.00058 0.00000; energy -623409.058751
Pd1 0.04557 0.00044 0.02283
Pd2 0.00013 -0.00326 -0.00002
Pd3 -0.00103 -0.00042 -0.00035
Pd4 -0.13905 -0.00193 -0.00250
Pd5 0.02646 -0.00311 -0.01257
Pd6 0.00200 0.00188 0.00098
Pd7 0.00044 0.00237 0.00133
Pd8 -0.00019 0.00143 -0.00020
Pd9 -0.00024 -0.00078 -0.00005
Pd10 -0.00404 0.00208 -0.00692
Pd11 -0.00024 -0.00344 -0.00082
Pd12 -0.00015 0.00155 -0.00128
Pd13 0.00014 -0.00143 -0.00013
Pd14 -0.00103 -0.00160 0.00050
Pd15 -0.00164 0.00071 -0.00045
Pd16 0.00072 0.00234 0.00131
Pd17 0.00021 -0.00068 -0.00009
Pd18 0.02881 -0.00068 -0.01501
Pd19 0.00024 0.00508 -0.00028
Pd20 -0.00016 -0.00110 0.00026
Pd21 0.00212 0.00156 0.00017
Pd22 -0.00382 -0.00243 -0.00904
Pd23 0.04514 0.00303 0.02366
Pd24 -0.00009 -0.00323 -0.00041
Os1 0.00019 0.00075 0.00015
Os2 0.00081 -0.00070 -0.00017
Os3 -0.00017 -0.00015 -0.00011
Os4 0.00004 -0.00082 0.00015
Os5 0.00075 0.00403 -0.00003
Os6 0.00020 -0.00166 0.00000
Os7 -0.00005 0.00059 0.00015
Os8 -0.00016 0.00002 0.00006
Os9 -0.00060 0.00053 -0.00041
Os10 -0.00066 0.00198 0.00001
Os11 0.00012 -0.00226 -0.00008
Os12 -0.00016 -0.00150 -0.00015
Os13 0.00006 0.00068 0.00017
Os14 -0.00020 0.00096 0.00004
Os15 -0.00004 0.00280 0.00020
Os16 0.00040 0.00055 0.00004
Os17 0.00006 -0.00140 0.00006
Os18 0.00038 -0.00307 -0.00014
Os19 0.00065 0.00101 0.00019
Os20 0.00016 -0.00183 0.00004
Os21 -0.00033 0.00115 -0.00106
Os22 -0.00009 -0.00169 0.00006
Os23 -0.00001 0.00406 0.00003
Os24 0.00029 0.00373 -0.00025
Os25 -0.00008 0.00250 -0.00030
Os26 -0.00030 -0.00172 0.00011
Os27 -0.00003 -0.00031 -0.00008
Os28 -0.00019 -0.00037 -0.00001
Os29 -0.00013 -0.00635 -0.00007
Os30 -0.00022 -0.00012 0.00018
Os31 -0.00004 -0.00147 0.00063
Os32 0.00005 0.00337 0.00001
Os33 0.00010 -0.00386 0.00001
Os34 -0.00004 0.00225 0.00008
Os35 -0.00046 0.00042 -0.00008
Os36 0.00002 -0.00053 -0.00009
Os37 -0.00018 0.00248 0.00008
Os38 -0.00026 0.00016 -0.00005
Os39 -0.00004 -0.00045 -0.00009
Os40 -0.00013 -0.00214 -0.00021

Pd4 moved by -0.01499 0.00058 0.00000; energy -623409.058741
Pd1 -0.04784 0.00172 -0.02437
Pd2 -0.00028 -0.00338 0.00000
Pd3 0.00101 -0.00066 0.00038
Pd4 0.13897 -0.00692 0.00211
Pd5 -0.02442 -0.00345 0.01170
Pd6 -0.00170 0.00193 -0.00112
Pd7 -0.00044 0.00246 -0.00134
Pd8 -0.00004 0.00142 0.00006
Pd9 0.00030 -0.00072 0.00011
Pd10 0.00377 0.00390 0.00715
Pd11 0.00012 -0.00344 0.00059
Pd12 0.00020 0.00146 0.00143
Pd13 0.00024 -0.00135 -0.00022
Pd14 0.00116 -0.00173 -0.00050
Pd15 0.00149 0.00050 0.00046
Pd16 -0.00047 0.00251 -0.00134
Pd17 0.00029 -0.00063 0.00050
Pd18 -0.03040 -0.00080 0.01599
Pd19 -0.00005 0.00504 -0.00005
Pd20 0.00004 -0.00098 -0.00006
Pd21 -0.00225 0.00162 -0.00013
Pd22 0.00392 -0.00107 0.00911
Pd23 -0.04293 0.00424 -0.02192
Pd24 -0.00004 -0.00330 0.00039
Os1 0.00024 0.00075 0.00005
Os2 -0.00055 -0.00062 0.00055
Os3 0.00003 -0.00014 0.00022
Os4 0.00017 -0.00086 0.00012
Os5 -0.00034 0.00409 0.00002
Os6 0.00000 -0.00171 0.00011
Os7 0.00000 0.00066 0.00012
Os8 0.00000 -0.00002 0.00015
Os9 0.00025 0.00057 0.00003
Os10 0.00036 0.00199 -0.00005
Os11 0.00005 -0.00227 -0.00011
Os12 0.00035 -0.00151 -0.00055
Os13 -0.00020 0.00067 -0.00033
Os14 -0.00001 0.00096 0.00008
Os15 0.00024 0.00263 0.00017
Os16 0.00013 0.00064 0.00002
Os17 0.00048 -0.00142 -0.00002
Os18 0.00045 -0.00303 -0.00009
Os19 0.00007 0.00109 -0.00016
Os20 -0.00044 -0.00196 -0.00033
Os21 -0.00039 0.00125 0.00148
Os22 -0.00017 -0.00168 0.00002
Os23 -0.00016 0.00400 0.00035
Os24 -0.00018 0.00374 0.00002
Os25 0.00012 0.00246 -0.00013
Os26 -0.00018 -0.00154 -0.00011
Os27 -0.00003 -0.00030 -0.00004
Os28 -0.00036 -0.00038 -0.00009
Os29 0.00014 -0.00638 0.00015
Os30 -0.00035 -0.00022 0.00047
Os31 -0.00006 -0.00157 -0.00088
Os32 -0.00008 0.00332 -0.00006
Os33 0.00018 -0.00383 0.00000
Os34 -0.00011 0.00220 0.00004
Os35 0.00003 0.00046 -0.00006
Os36 0.00003 -0.00057 -0.00033
Os37 -0.00034 0.00248 -0.00009
Os38 0.00012 0.00016 -0.00002
Os39 -0.00028 -0.00045 -0.00008
Os40 0.00009 -0.00205 0.00042

Pd4 moved by -0.00167 0.00000 0.01491; energy -623409.058673
Pd1 0.01859 0.00098 0.00241
Pd2 -0.00023 -0.00324 -0.00043
Pd3 -0.00041 -0.00051 -0.00056
Pd4 0.01328 -0.00454 -0.15076
Pd5 -0.01597 -0.00331 0.00600
Pd6 -0.00009 0.00187 0.00030
Pd7 0.00134 0.00242 0.00221
Pd8 -0.00027 0.00139 -0.00005
Pd9 0.00007 -0.00078 0.00006
Pd10 -0.00823 0.00308 0.06403
Pd11 -0.00112 -0.00350 0.00055
Pd12 -0.00157 0.00155 0.00130
Pd13 0.00020 -0.00143 -0.00005
Pd14 0.00071 -0.00161 -0.00040
Pd15 -0.00040 0.00058 -0.00195
Pd16 0.00159 0.00242 0.00234
Pd17 0.00048 -0.00063 0.00017
Pd18 -0.01980 -0.00068 0.00937
Pd19 0.00007 0.00503 -0.00012
Pd20 0.00017 -0.00109 0.00041
Pd21 -0.00010 0.00150 -0.00079
Pd22 -0.00709 -0.00174 0.06379
Pd23 0.01915 0.00382 0.00188
Pd24 0.00038 -0.00322 0.00005
Os1 0.00018 0.00075 0.00029
Os2 -0.00028 -0.00074 -0.00002
Os3 0.00003 -0.00009 0.00029
Os4 0.00017 -0.00088 0.00001
Os5 0.00035 0.00397 0.00032
Os6 0.00000 -0.00169 -0.00002
Os7 0.00004 0.00059 0.00017
Os8 -0.00023 0.00005 0.00018
Os9 -0.00027 0.00055 -0.00024
Os10 0.00023 0.00192 -0.00048
Os11 -0.00005 -0.00227 -0.00025
Os12 0.00037 -0.00151 -0.00024
Os13 -0.00033 0.00066 -0.00017
Os14 -0.00006 0.00095 0.00020
Os15 -0.00024 0.00282 -0.00003
Os16 0.00030 0.00060 0.00020
Os17 0.00035 -0.00144 0.00001
Os18 0.00039 -0.00308 -0.00016
Os19 0.00088 0.00098 0.00052
Os20 -0.00033 -0.00185 0.00005
Os21 -0.00100 0.00119 0.00017
Os22 -0.00017 -0.00168 -0.00002
Os23 -0.00037 0.00405 0.00022
Os24 0.00015 0.00375 -0.00007
Os25 -0.00001 0.00252 -0.00028
Os26 -0.00027 -0.00170 0.00028
Os27 0.00001 -0.00033 0.00002
Os28 -0.00015 -0.00038 -0.00019
Os29 0.00005 -0.00637 0.00004
Os30 -0.00046 -0.00006 -0.00014
Os31 -0.00030 -0.00157 -0.00004
Os32 0.00003 0.00335 -0.00003
Os33 0.00026 -0.00379 0.00014
Os34 -0.00009 0.00218 0.00007
Os35 -0.00012 0.00046 -0.00003
Os36 0.00016 -0.00048 -0.00052
Os37 -0.00020 0.00252 -0.00016
Os38 -0.00004 0.00022 -0.00001
Os39 -0.00031 -0.00048 0.00000
Os40 0.00057 -0.00206 0.00020

Pd4 moved by 0.00167 0.00000 -0.01491; energy -623409.058635
Pd1 -0.01888 0.00111 -0.00250
Pd2 0.00008 -0.00339 0.00038
Pd3 0.00025 -0.00057 0.00057
Pd4 -0.01312 -0.00434 0.15089
Pd5 0.01710 -0.00326 -0.00616
Pd6 0.00034 0.00193 -0.00045
Pd7 -0.00139 0.00240 -0.00225
Pd8 0.00003 0.00145 -0.00010
Pd9 -0.00007 -0.00071 0.00000
Pd10 0.00838 0.00293 -0.06761
Pd11 0.00105 -0.00338 -0.00082
Pd12 0.00151 0.00146 -0.00111
Pd13 0.00016 -0.00135 -0.00031
Pd14 -0.00060 -0.00173 0.00043
Pd15 0.00024 0.00063 0.00191
Pd16 -0.00130 0.00242 -0.00236
Pd17 0.00002 -0.00068 0.00023
Pd18 0.01910 -0.00078 -0.00916
Pd19 0.00013 0.00508 -0.00021
Pd20 -0.00027 -0.00099 -0.00021
Pd21 0.00007 0.00169 0.00082
Pd22 0.00664 -0.00177 -0.06021
Pd23 -0.01894 0.00353 -0.00168
Pd24 -0.00046 -0.00332 -0.00006
Os1 0.00025 0.00075 -0.00008
Os2 0.00054 -0.00058 0.00040
Os3 -0.00017 -0.00020 -0.00017
Os4 0.00004 -0.00079 0.00027
Os5 0.00010 0.00415 -0.00033
Os6 0.00020 -0.00168 0.00014
Os7 -0.00008 0.00066 0.00010
Os8 0.00007 -0.00005 0.00003
Os9 -0.00009 0.00056 -0.00015
Os10 -0.00055 0.00205 0.00046
Os11 0.00022 -0.00226 0.00006
Os12 -0.00017 -0.00150 -0.00048
Os13 0.00019 0.00070 0.00001
Os14 -0.00014 0.00097 -0.00010
Os15 0.00043 0.00260 0.00040
Os16 0.00023 0.00059 -0.00014
Os17 0.00019 -0.00139 0.00002
Os18 0.00043 -0.00301 -0.00007
Os19 -0.00011 0.00113 -0.00047
Os20 0.00002 -0.00194 -0.00034
Os21 0.00033 0.00122 0.00028
Os22 -0.00009 -0.00169 0.00012
Os23 0.00020 0.00401 0.00015
Os24 -0.00004 0.00372 -0.00015
Os25 0.00006 0.00245 -0.00015
Os26 -0.00021 -0.00156 -0.00028
Os27 -0.00007 -0.00028 -0.00013
Os28 -0.00040 -0.00036 0.00010
Os29 -0.00003 -0.00636 0.00003
Os30 -0.00010 -0.00028 0.00079
Os31 0.00019 -0.00148 -0.00023
Os32 -0.00005 0.00334 -0.00002
Os33 0.00003 -0.00389 -0.00013
Os34 -0.00006 0.00227 0.00005
Os35 -0.00030 0.00042 -0.00011
Os36 -0.00011 -0.00062 0.00011
Os37 -0.00031 0.00245 0.00014
Os38 -0.00010 0.00011 -0.00006
Os39 -0.00001 -0.00041 -0.00018
Os40 -0.00061 -0.00213 0.00006

Pd5 moved by 0.01499 -0.00058 0.00000; energy -623409.058775
Pd1 0.00193 0.00104 -0.00030
Pd2 -0.00009 -0.00331 -0.00005
Pd3 -0.00003 -0.00051 -0.00008
Pd4 0.02471 -0.00429 -0.01340
Pd5 -0.15138 -0.00108 -0.01198
Pd6 0.03414 0.00202 0.02882
Pd7 -0.00099 0.00246 0.00001
Pd8 -0.00024 0.00142 -0.00010
Pd9 -0.00006 -0.00077 -0.00022
Pd10 0.03883 0.00254 0.01953
Pd11 -0.00845 -0.00428 -0.01032
Pd12 -0.00041 0.00151 -0.00002
Pd13 0.00021 -0.00144 -0.00010
Pd14 -0.00023 -0.00171 0.00021
Pd15 0.00060 0.00056 0.00112
Pd16 -0.00248 0.00251 0.00013
Pd17 0.00203 -0.00066 -0.00005
Pd18 -0.00042 -0.00069 0.00032
Pd19 0.00001 0.00501 -0.00011
Pd20 0.00008 -0.00101 0.00008
Pd21 0.00002 0.00160 0.00017
Pd22 0.00021 -0.00178 -0.00094
Pd23 -0.00230 0.00305 -0.00803
Pd24 0.00009 -0.00327 0.00049
Os1 -0.00019 0.00077 0.00034
Os2 0.00066 -0.00068 -0.00068
Os3 -0.00048 -0.00017 0.00035
Os4 0.00045 -0.00082 -0.00001
Os5 0.00023 0.00403 0.00010
Os6 0.00047 -0.00172 -0.00006
Os7 -0.00021 0.00062 0.00016
Os8 -0.00010 -0.00001 -0.00002
Os9 -0.00023 0.00059 -0.00026
Os10 0.00547 0.00201 -0.00337
Os11 0.00010 -0.00226 -0.00020
Os12 0.00016 -0.00147 0.00005
Os13 0.00009 0.00065 -0.00066
Os14 -0.00033 0.00093 0.00028
Os15 -0.00010 0.00276 0.00017
Os16 0.00019 0.00055 0.00017
Os17 0.00046 -0.00137 -0.00015
Os18 0.00041 -0.00308 0.00001
Os19 0.00028 0.00104 -0.00004
Os20 0.01673 -0.00213 -0.00443
Os21 0.04494 0.00086 0.00137
Os22 -0.00013 -0.00167 0.00011
Os23 -0.00065 0.00402 0.00063
Os24 -0.00072 0.00379 -0.00042
Os25 0.00034 0.00247 -0.00024
Os26 -0.00052 -0.00163 -0.00001
Os27 -0.00011 -0.00028 0.00000
Os28 -0.00028 -0.00039 -0.00012
Os29 0.00025 -0.00634 -0.00002
Os30 0.00000 -0.00019 0.00031
Os31 -0.00047 -0.00153 0.00020
Os32 -0.00002 0.00335 0.00009
Os33 -0.00158 -0.00387 0.00016
Os34 0.00033 0.00223 0.00001
Os35 0.00009 0.00039 0.00012
Os36 0.00019 -0.00054 -0.00017
Os37 -0.00049 0.00249 0.00002
Os38 0.00003 0.00019 0.00002
Os39 -0.00021 -0.00042 -0.00009
Os40 -0.00082 -0.00211 0.00112

Pd5 moved by -0.01499 0.00058 0.00000; energy -623409.058555
Pd1 -0.00199 0.00105 0.00018
Pd2 -0.00006 -0.00333 0.00003
Pd3 -0.00007 -0.00056 0.00012
Pd4 -0.02616 -0.00459 0.01416
Pd5 0.14949 -0.00547 0.01114
Pd6 -0.03238 0.00180 -0.02732
Pd7 0.00102 0.00236 -0.00002
Pd8 0.00001 0.00142 -0.00005
Pd9 0.00014 -0.00072 0.00028
Pd10 -0.04115 0.00352 -0.02060
Pd11 0.00823 -0.00260 0.01041
Pd12 0.00040 0.00150 0.00016
Pd13 0.00016 -0.00135 -0.00024
Pd14 0.00031 -0.00163 -0.00021
Pd15 -0.00069 0.00064 -0.00114
Pd16 0.00273 0.00233 -0.00014
Pd17 -0.00154 -0.00065 0.00049
Pd18 0.00056 -0.00077 -0.00038
Pd19 0.00020 0.00510 -0.00023
Pd20 -0.00018 -0.00107 0.00013
Pd21 -0.00006 0.00159 -0.00013
Pd22 -0.00022 -0.00173 0.00103
Pd23 0.00236 0.00430 0.00820
Pd24 -0.00024 -0.00327 -0.00048
Os1 0.00060 0.00073 -0.00014
Os2 -0.00044 -0.00065 0.00105
Os3 0.00034 -0.00012 -0.00023
Os4 -0.00022 -0.00086 0.00029
Os5 0.00021 0.00409 -0.00012
Os6 -0.00027 -0.00165 0.00017
Os7 0.00017 0.00063 0.00012
Os8 -0.00006 0.00001 0.00023
Os9 -0.00012 0.00051 -0.00011
Os10 -0.00550 0.00196 0.00336
Os11 0.00008 -0.00228 0.00002
Os12 0.00001 -0.00154 -0.00075
Os13 -0.00023 0.00071 0.00048
Os14 0.00013 0.00099 -0.00016
Os15 0.00029 0.00267 0.00020
Os16 0.00035 0.00064 -0.00010
Os17 0.00007 -0.00145 0.00018
Os18 0.00041 -0.00301 -0.00022
Os19 0.00046 0.00106 0.00008
Os20 -0.01657 -0.00167 0.00407
Os21 -0.04204 0.00147 -0.00169
Os22 -0.00012 -0.00170 -0.00002
Os23 0.00046 0.00404 -0.00025
Os24 0.00081 0.00368 0.00018
Os25 -0.00028 0.00249 -0.00019
Os26 0.00004 -0.00163 0.00001
Os27 0.00004 -0.00032 -0.00011
Os28 -0.00027 -0.00035 0.00002
Os29 -0.00022 -0.00639 0.00009
Os30 -0.00056 -0.00015 0.00033
Os31 0.00044 -0.00151 -0.00050
Os32 -0.00002 0.00334 -0.00014
Os33 0.00177 -0.00382 -0.00014
Os34 -0.00049 0.00222 0.00013
Os35 -0.00049 0.00048 -0.00026
Os36 -0.00016 -0.00055 -0.00025
Os37 -0.00003 0.00247 -0.00004
Os38 -0.00016 0.00013 -0.00008
Os39 -0.00010 -0.00047 -0.00009
Os40 0.00083 -0.00208 -0.00079

Pd5 moved by -0.00167 0.00000 0.01491; energy -623409.058635
Pd1 -0.00002 0.00100 -0.00036
Pd2 -0.00016 -0.00328 0.00021
Pd3 -0.00042 -0.00051 -0.00011
Pd4 -0.01516 -0.00442 0.00628
Pd5 0.00525 -0.00320 -0.16047
Pd6 0.02770 0.00192 0.01636
Pd7 0.00108 0.00245 -0.00016
Pd8 -0.00008 0.00135 -0.00018
Pd9 0.00020 -0.00074 0.00061
Pd10 0.01399 0.00299 0.00127
Pd11 -0.00415 -0.00355 0.07223
Pd12 -0.00025 0.00145 -0.00034
Pd13 0.00022 -0.00141 -0.00005
Pd14 0.00003 -0.00165 -0.00002
Pd15 0.00140 0.00061 0.00163
Pd16 -0.00041 0.00248 -0.00105
Pd17 -0.00444 -0.00056 0.00535
Pd18 -0.00014 -0.00071 0.00040
Pd19 0.00023 0.00499 -0.00018
Pd20 -0.00029 -0.00104 0.00018
Pd21 0.00021 0.00166 -0.00025
Pd22 -0.00076 -0.00180 0.00083
Pd23 -0.00700 0.00362 0.06012
Pd24 0.00054 -0.00330 0.00171
Os1 0.00043 0.00074 0.00018
Os2 -0.00026 -0.00054 0.00112
Os3 0.00022 -0.00014 0.00011
Os4 0.00029 -0.00086 0.00008
Os5 0.00025 0.00402 0.00002
Os6 -0.00036 -0.00164 0.00009
Os7 -0.00002 0.00064 0.00023
Os8 0.00000 0.00004 0.00010
Os9 -0.00017 0.00060 -0.00042
Os10 0.00294 0.00203 0.00253
Os11 -0.00016 -0.00225 -0.00026
Os12 0.00059 -0.00144 -0.00034
Os13 0.00026 0.00069 -0.00008
Os14 -0.00014 0.00102 -0.00012
Os15 0.00000 0.00279 0.00021
Os16 0.00050 0.00054 -0.00004
Os17 0.00016 -0.00145 0.00007
Os18 0.00049 -0.00306 -0.00032
Os19 0.00021 0.00105 0.00029
Os20 -0.00535 -0.00187 0.00231
Os21 -0.01461 0.00112 -0.00703
Os22 0.00005 -0.00177 0.00022
Os23 -0.00168 0.00400 0.00028
Os24 0.00083 0.00368 0.00005
Os25 -0.00055 0.00248 -0.00019
Os26 -0.00013 -0.00165 0.00010
Os27 0.00003 -0.00027 -0.00010
Os28 -0.00010 -0.00035 0.00011
Os29 -0.00021 -0.00628 -0.00007
Os30 -0.00016 -0.00018 -0.00024
Os31 0.00087 -0.00161 -0.00267
Os32 -0.00017 0.00335 0.00001
Os33 0.00101 -0.00390 -0.00022
Os34 -0.00145 0.00222 -0.00005
Os35 0.00053 0.00042 -0.00025
Os36 -0.00017 -0.00051 -0.00003
Os37 -0.00047 0.00249 -0.00015
Os38 0.00000 0.00011 0.00008
Os39 0.00018 -0.00048 -0.00005
Os40 -0.00126 -0.00215 0.00043

Pd5 moved by 0.00167 0.00000 -0.01491; energy -623409.058549
Pd1 0.00004 0.00109 0.00023
Pd2 0.00001 -0.00336 -0.00023
Pd3 0.00032 -0.00057 0.00012
Pd4 0.01463 -0.00443 -0.00626
Pd5 -0.00528 -0.00337 0.16010
Pd6 -0.02652 0.00188 -0.01597
Pd7 -0.00115 0.00237 0.00014
Pd8 -0.00016 0.00149 0.00003
Pd9 -0.00018 -0.00076 -0.00058
Pd10 -0.01427 0.00300 -0.00096
Pd11 0.00431 -0.00333 -0.07644
Pd12 0.00023 0.00156 0.00047
Pd13 0.00014 -0.00138 -0.00029
Pd14 0.00003 -0.00169 0.00005
Pd15 -0.00157 0.00059 -0.00167
Pd16 0.00067 0.00236 0.00104
Pd17 0.00500 -0.00074 -0.00508
Pd18 0.00025 -0.00075 -0.00041
Pd19 -0.00002 0.00513 -0.00015
Pd20 0.00018 -0.00104 0.00002
Pd21 -0.00024 0.00153 0.00029
Pd22 0.00064 -0.00171 -0.00075
Pd23 0.00643 0.00372 -0.05640
Pd24 -0.00064 -0.00323 -0.00173
Os1 -0.00002 0.00076 0.00002
Os2 0.00051 -0.00079 -0.00071
Os3 -0.00037 -0.00015 -0.00001
Os4 -0.00006 -0.00082 0.00020
Os5 0.00020 0.00410 -0.00003
Os6 0.00056 -0.00173 0.00002
Os7 -0.00001 0.00061 0.00004
Os8 -0.00017 -0.00004 0.00011
Os9 -0.00017 0.00051 0.00004
Os10 -0.00323 0.00194 -0.00261
Os11 0.00032 -0.00229 0.00008
Os12 -0.00039 -0.00157 -0.00034
Os13 -0.00039 0.00067 -0.00008
Os14 -0.00005 0.00090 0.00023
Os15 0.00019 0.00264 0.00016
Os16 0.00003 0.00065 0.00011
Os17 0.00037 -0.00138 -0.00004
Os18 0.00032 -0.00303 0.00011
Os19 0.00056 0.00105 -0.00025
Os20 0.00519 -0.00192 -0.00261
Os21 0.01425 0.00128 0.00774
Os22 -0.00031 -0.00160 -0.00013
Os23 0.00152 0.00406 0.00011
Os24 -0.00072 0.00379 -0.00029
Os25 0.00059 0.00249 -0.00023
Os26 -0.00035 -0.00161 -0.00010
Os27 -0.00008 -0.00034 -0.00002
Os28 -0.00045 -0.00039 -0.00021
Os29 0.00023 -0.00644 0.00014
Os30 -0.00040 -0.00017 0.00089
Os31 -0.00092 -0.00143 0.00243
Os32 0.00014 0.00334 -0.00007
Os33 -0.00074 -0.00378 0.00020
Os34 0.00129 0.00223 0.00017
Os35 -0.00097 0.00046 0.00011
Os36 0.00022 -0.00058 -0.00038
Os37 -0.00004 0.00247 0.00014
Os38 -0.00012 0.00021 -0.00014
Os39 -0.00051 -0.00041 -0.00012
Os40 0.00118 -0.00204 -0.00024

Pd6 moved by 0.01499 -0.00058 0.00000; energy -623409.058108
Pd1 0.00016 0.00107 0.00027
Pd2 0.00002 -0.00330 0.00001
Pd3 0.00006 -0.00051 0.00007
Pd4 0.00185 -0.00454 -0.00009
Pd5 0.03274 -0.00318 0.03020
Pd6 -0.21642 0.00589 0.00858
Pd7 0.00018 0.00238 -0.00026
Pd8 -0.00006 0.00138 -0.00008
Pd9 0.00006 -0.00077 -0.00013
Pd10 0.00001 0.00303 0.00083
Pd11 0.00129 -0.00342 0.00209
Pd12 -0.00008 0.00155 -0.00016
Pd13 0.00022 -0.00137 -0.00014
Pd14 -0.00006 -0.00169 0.00002
Pd15 -0.00018 0.00061 0.00039
Pd16 0.00099 0.00240 -0.00161
Pd17 -0.00091 -0.00074 -0.00255
Pd18 -0.00020 -0.00076 -0.00009
Pd19 0.00005 0.00503 -0.00005
Pd20 -0.00008 -0.00101 0.00003
Pd21 -0.00010 0.00157 0.00001
Pd22 0.00051 -0.00171 -0.00001
Pd23 0.04673 0.00322 -0.01215
Pd24 -0.00005 -0.00407 -0.01186
Os1 0.00033 0.00077 0.00022
Os2 0.00080 -0.00069 -0.00091
Os3 -0.00050 -0.00018 0.00001
Os4 0.00030 -0.00086 -0.00025
Os5 0.00009 0.00409 0.00003
Os6 0.00030 -0.00167 -0.00011
Os7 -0.00030 0.00059 0.00021
Os8 0.00013 -0.00003 0.00000
Os9 0.00002 0.00063 -0.00005
Os10 0.08687 0.00055 -0.02881
Os11 -0.00075 -0.00227 -0.00054
Os12 0.00429 -0.00144 0.00151
Os13 0.00477 0.00075 0.00193
Os14 -0.00189 0.00100 0.00027
Os15 0.00035 0.00263 0.00010
Os16 0.00042 0.00060 0.00026
Os17 0.00052 -0.00141 -0.00005
Os18 0.00036 -0.00304 0.00004
Os19 0.00007 0.00097 0.00023
Os20 0.00584 -0.00192 -0.00781
Os21 0.00503 0.00000 -0.01171
Os22 -0.00144 -0.00170 -0.00023
Os23 0.00692 0.00403 -0.00040
Os24 0.00031 0.00370 -0.00026
Os25 0.00033 0.00248 0.00005
Os26 -0.00023 -0.00159 -0.00023
Os27 0.00107 -0.00031 0.00016
Os28 -0.00032 -0.00034 -0.00028
Os29 -0.00033 -0.00634 0.00002
Os30 -0.00004 -0.00014 0.00051
Os31 -0.00053 -0.00144 0.00172
Os32 0.00076 0.00330 0.00015
Os33 0.00009 -0.00381 0.00070
Os34 0.00241 0.00222 0.00048
Os35 -0.00162 0.00047 -0.00009
Os36 -0.00001 -0.00058 -0.00040
Os37 -0.00039 0.00251 0.00004
Os38 0.00010 0.00017 -0.00026
Os39 -0.00046 -0.00043 -0.00003
Os40 0.01959 -0.00231 0.03046

Pd6 moved by -0.01499 0.00058 0.00000; energy -623409.058250
Pd1 -0.00015 0.00103 -0.00038
Pd2 -0.00017 -0.00333 -0.00003
Pd3 -0.00014 -0.00057 -0.00005
Pd4 -0.00183 -0.00432 -0.00007
Pd5 -0.03378 -0.00342 -0.03178
Pd6 0.21383 -0.00193 -0.00790
Pd7 -0.00019 0.00244 0.00027
Pd8 -0.00017 0.00147 -0.00007
Pd9 -0.00001 -0.00073 0.00019
Pd10 -0.00020 0.00297 -0.00069
Pd11 -0.00142 -0.00346 -0.00236
Pd12 0.00008 0.00146 0.00028
Pd13 0.00015 -0.00142 -0.00021
Pd14 0.00011 -0.00165 0.00001
Pd15 0.00006 0.00059 -0.00039
Pd16 -0.00071 0.00245 0.00157
Pd17 0.00145 -0.00057 0.00298
Pd18 0.00026 -0.00070 0.00005
Pd19 0.00015 0.00508 -0.00028
Pd20 -0.00003 -0.00107 0.00018
Pd21 0.00007 0.00163 0.00004
Pd22 -0.00057 -0.00180 0.00006
Pd23 -0.04992 0.00420 0.01324
Pd24 0.00026 -0.00246 0.01189
Os1 0.00010 0.00073 -0.00002
Os2 -0.00054 -0.00063 0.00125
Os3 0.00043 -0.00012 0.00015
Os4 -0.00011 -0.00082 0.00050
Os5 0.00034 0.00402 -0.00004
Os6 -0.00010 -0.00170 0.00021
Os7 0.00025 0.00065 0.00005
Os8 -0.00029 0.00003 0.00022
Os9 -0.00035 0.00048 -0.00032
Os10 -0.08190 0.00324 0.02702
Os11 0.00089 -0.00226 0.00032
Os12 -0.00395 -0.00157 -0.00222
Os13 -0.00481 0.00061 -0.00205
Os14 0.00161 0.00092 -0.00013
Os15 -0.00016 0.00280 0.00027
Os16 0.00013 0.00060 -0.00018
Os17 0.00002 -0.00141 0.00007
Os18 0.00045 -0.00305 -0.00027
Os19 0.00068 0.00114 -0.00017
Os20 -0.00606 -0.00187 0.00735
Os21 -0.00564 0.00238 0.01223
Os22 0.00115 -0.00167 0.00030
Os23 -0.00687 0.00404 0.00090
Os24 -0.00020 0.00377 0.00000
Os25 -0.00029 0.00249 -0.00045
Os26 -0.00026 -0.00167 0.00021
Os27 -0.00108 -0.00030 -0.00027
Os28 -0.00023 -0.00040 0.00017
Os29 0.00034 -0.00638 0.00007
Os30 -0.00050 -0.00020 0.00014
Os31 0.00042 -0.00161 -0.00202
Os32 -0.00078 0.00339 -0.00020
Os33 0.00008 -0.00388 -0.00064
Os34 -0.00245 0.00223 -0.00034
Os35 0.00118 0.00041 -0.00005
Os36 0.00004 -0.00051 -0.00002
Os37 -0.00014 0.00246 -0.00006
Os38 -0.00023 0.00015 0.00020
Os39 0.00013 -0.00046 -0.00016
Os40 -0.01842 -0.00188 -0.02853

Pd6 moved by -0.00167 0.00000 0.01491; energy -623409.058241
Pd1 0.00021 0.00112 -0.00019
Pd2 -0.00003 -0.00331 -0.00004
Pd3 -0.00013 -0.00059 0.00000
Pd4 0.00088 -0.00442 0.00042
Pd5 0.02394 -0.00329 0.01560
Pd6 0.03180 0.00195 -0.18858
Pd7 -0.00067 0.00238 -0.00037
Pd8 -0.00015 0.00151 -0.00004
Pd9 0.00021 -0.00071 0.00000
Pd10 0.00028 0.00301 0.00016
Pd11 -0.00126 -0.00347 0.00302
Pd12 0.00029 0.00150 0.00006
Pd13 0.00024 -0.00146 -0.00017
Pd14 -0.00006 -0.00163 -0.00007
Pd15 -0.00033 0.00060 -0.00034
Pd16 -0.00255 0.00242 0.00155
Pd17 0.00056 -0.00062 0.01035
Pd18 0.00004 -0.00072 -0.00007
Pd19 0.00014 0.00512 -0.00023
Pd20 -0.00012 -0.00105 0.00016
Pd21 0.00026 0.00153 0.00005
Pd22 -0.00145 -0.00179 0.00045
Pd23 -0.01725 0.00370 -0.00169
Pd24 -0.00529 -0.00327 0.05861
Os1 0.00039 0.00071 0.00050
Os2 0.00082 -0.00061 -0.00084
Os3 -0.00148 -0.00019 -0.00053
Os4 0.00053 -0.00082 0.00015
Os5 0.00009 0.00399 0.00034
Os6 -0.00009 -0.00168 -0.00010
Os7 -0.00007 0.00061 0.00031
Os8 -0.00023 0.00009 0.00008
Os9 -0.00010 0.00043 -0.00056
Os10 -0.02920 0.00195 0.00638
Os11 0.00039 -0.00226 -0.00012
Os12 0.00053 -0.00153 0.00234
Os13 0.00115 0.00067 -0.00154
Os14 -0.00007 0.00094 0.00022
Os15 0.00002 0.00280 0.00008
Os16 -0.00010 0.00061 0.00001
Os17 0.00041 -0.00142 -0.00004
Os18 0.00052 -0.00306 -0.00014
Os19 0.00036 0.00105 0.00011
Os20 -0.00536 -0.00190 0.00700
Os21 -0.01632 0.00122 0.07376
Os22 -0.00059 -0.00168 0.00020
Os23 -0.00207 0.00412 -0.00087
Os24 0.00011 0.00371 -0.00055
Os25 0.00000 0.00253 -0.00049
Os26 -0.00030 -0.00161 0.00001
Os27 0.00015 -0.00030 0.00022
Os28 -0.00044 -0.00035 -0.00003
Os29 -0.00002 -0.00640 0.00011
Os30 -0.00004 -0.00013 0.00039
Os31 0.00386 -0.00160 0.00123
Os32 0.00021 0.00335 0.00001
Os33 0.00191 -0.00393 -0.00079
Os34 -0.00040 0.00224 -0.00001
Os35 -0.00084 0.00039 -0.00001
Os36 0.00000 -0.00056 -0.00027
Os37 -0.00005 0.00252 0.00012
Os38 0.00017 0.00015 0.00001
Os39 -0.00013 -0.00053 -0.00024
Os40 0.01672 -0.00204 0.01490

Pd6 moved by 0.00167 0.00000 -0.01491; energy -623409.058464
Pd1 -0.00017 0.00097 0.00009
Pd2 -0.00012 -0.00332 0.00001
Pd3 0.00004 -0.00049 0.00002
Pd4 -0.00080 -0.00445 -0.00055
Pd5 -0.02446 -0.00329 -0.01607
Pd6 -0.03252 0.00185 0.19089
Pd7 0.00067 0.00245 0.00036
Pd8 -0.00009 0.00133 -0.00011
Pd9 -0.00016 -0.00078 0.00005
Pd10 -0.00048 0.00299 -0.00002
Pd11 0.00117 -0.00340 -0.00328
Pd12 -0.00031 0.00151 0.00005
Pd13 0.00012 -0.00133 -0.00018
Pd14 0.00011 -0.00171 0.00009
Pd15 0.00022 0.00061 0.00032
Pd16 0.00284 0.00242 -0.00155
Pd17 -0.00006 -0.00068 -0.01032
Pd18 0.00002 -0.00074 0.00004
Pd19 0.00006 0.00499 -0.00010
Pd20 0.00002 -0.00103 0.00005
Pd21 -0.00029 0.00165 -0.00001
Pd22 0.00138 -0.00172 -0.00043
Pd23 0.01686 0.00365 0.00177
Pd24 0.00495 -0.00326 -0.05519
Os1 0.00002 0.00078 -0.00030
Os2 -0.00061 -0.00071 0.00118
Os3 0.00132 -0.00010 0.00062
Os4 -0.00030 -0.00085 0.00013
Os5 0.00035 0.00412 -0.00035
Os6 0.00030 -0.00168 0.00022
Os7 0.00002 0.00064 -0.00004
Os8 0.00005 -0.00009 0.00014
Os9 -0.00024 0.00067 0.00018
Os10 0.02937 0.00202 -0.00613
Os11 -0.00021 -0.00227 -0.00007
Os12 -0.00027 -0.00148 -0.00300
Os13 -0.00134 0.00068 0.00134
Os14 -0.00012 0.00098 -0.00011
Os15 0.00016 0.00263 0.00030
Os16 0.00063 0.00058 0.00006
Os17 0.00013 -0.00140 0.00007
Os18 0.00031 -0.00304 -0.00009
Os19 0.00039 0.00105 -0.00007
Os20 0.00535 -0.00189 -0.00750
Os21 0.01648 0.00119 -0.07884
Os22 0.00035 -0.00169 -0.00011
Os23 0.00190 0.00394 0.00128
Os24 0.00003 0.00376 0.00035
Os25 0.00003 0.00244 0.00004
Os26 -0.00017 -0.00165 -0.00001
Os27 -0.00022 -0.00031 -0.00034
Os28 -0.00011 -0.00039 -0.00007
Os29 0.00005 -0.00634 -0.00004
Os30 -0.00051 -0.00021 0.00025
Os31 -0.00388 -0.00144 -0.00121
Os32 -0.00026 0.00335 -0.00008
Os33 -0.00165 -0.00376 0.00080
Os34 0.00023 0.00221 0.00012
Os35 0.00042 0.00048 -0.00012
Os36 0.00005 -0.00053 -0.00015
Os37 -0.00046 0.00244 -0.00012
Os38 -0.00031 0.00018 -0.00008
Os39 -0.00020 -0.00037 0.00006
Os40 -0.01609 -0.00215 -0.01428

Pd7 moved by 0.01499 -0.00058 0.00000; energy -623409.058703
Pd1 -0.00399 0.00033 -0.00690
Pd2 -0.00107 -0.00328 -0.00040
Pd3 0.02999 -0.00049 -0.01579
Pd4 0.00046 -0.00452 0.00134
Pd5 -0.00082 -0.00324 0.00103
Pd6 0.00033 0.00192 -0.00073
Pd7 -0.14353 0.00488 0.00144
Pd8 0.00169 0.00141 0.00009
Pd9 0.04426 -0.00136 0.02266
Pd10 0.04616 0.00236 0.02394
Pd11 0.00222 -0.00348 0.00027
Pd12 -0.00403 0.00077 -0.00781
Pd13 0.00007 -0.00132 0.00005
Pd14 0.00035 -0.00171 0.00109
Pd15 0.03201 0.00071 -0.01770
Pd16 -0.00107 0.00246 0.00005
Pd17 0.00007 -0.00065 0.00029
Pd18 -0.00193 -0.00061 -0.00037
Pd19 0.00034 0.00509 -0.00035
Pd20 -0.00035 -0.00106 0.00013
Pd21 -0.00021 0.00161 -0.00130
Pd22 -0.00019 -0.00175 -0.00158
Pd23 -0.00065 0.00367 0.00004
Pd24 -0.00019 -0.00327 0.00023
Os1 0.00009 0.00071 0.00005
Os2 0.00017 -0.00066 0.00025
Os3 -0.00005 -0.00016 0.00006
Os4 0.00018 -0.00081 0.00013
Os5 -0.00013 0.00406 -0.00001
Os6 0.00006 -0.00167 0.00009
Os7 0.00002 0.00064 0.00011
Os8 -0.00003 -0.00001 -0.00006
Os9 -0.00061 0.00049 0.00044
Os10 0.00013 0.00196 0.00012
Os11 0.00010 -0.00222 -0.00009
Os12 -0.00018 -0.00153 -0.00031
Os13 -0.00010 0.00070 -0.00021
Os14 -0.00010 0.00097 0.00015
Os15 0.00031 0.00270 -0.00011
Os16 0.00037 0.00059 0.00007
Os17 0.00015 -0.00144 0.00005
Os18 0.00036 -0.00306 -0.00008
Os19 0.00027 0.00111 0.00004
Os20 0.00020 -0.00191 0.00013
Os21 -0.00019 0.00123 -0.00061
Os22 -0.00015 -0.00168 -0.00003
Os23 0.00031 0.00400 0.00011
Os24 -0.00018 0.00378 -0.00011
Os25 0.00014 0.00245 -0.00022
Os26 0.00030 -0.00163 0.00006
Os27 0.00008 -0.00031 -0.00006
Os28 -0.00023 -0.00035 -0.00009
Os29 0.00000 -0.00633 0.00013
Os30 -0.00037 -0.00028 0.00078
Os31 -0.00010 -0.00149 -0.00037
Os32 -0.00002 0.00336 -0.00007
Os33 -0.00039 -0.00385 0.00013
Os34 0.00002 0.00222 0.00007
Os35 -0.00010 0.00042 -0.00001
Os36 0.00004 -0.00052 -0.00064
Os37 -0.00045 0.00246 0.00010
Os38 -0.00005 0.00016 -0.00012
Os39 0.00003 -0.00048 0.00003
Os40 0.00025 -0.00208 0.00042

Pd7 moved by -0.01499 0.00058 0.00000; energy -623409.058710
Pd1 0.00415 0.00178 0.00681
Pd2 0.00100 -0.00335 0.00038
Pd3 -0.03185 -0.00060 0.01688
Pd4 -0.00042 -0.00434 -0.00149
Pd5 0.00119 -0.00333 -0.00098
Pd6 -0.00004 0.00189 0.00057
Pd7 0.14369 -0.00007 -0.00140
Pd8 -0.00201 0.00143 -0.00023
Pd9 -0.04656 -0.00006 -0.02405
Pd10 -0.04404 0.00357 -0.02236
Pd11 -0.00220 -0.00339 -0.00049
Pd12 0.00387 0.00222 0.00789
Pd13 0.00031 -0.00147 -0.00042
Pd14 -0.00029 -0.00163 -0.00106
Pd15 -0.03039 0.00051 0.01662
Pd16 0.00123 0.00238 -0.00006
Pd17 0.00041 -0.00065 0.00013
Pd18 0.00200 -0.00084 0.00035
Pd19 -0.00011 0.00503 0.00003
Pd20 0.00024 -0.00102 0.00008
Pd21 0.00021 0.00157 0.00138
Pd22 0.00008 -0.00176 0.00157
Pd23 0.00050 0.00367 0.00020
Pd24 0.00007 -0.00326 -0.00023
Os1 0.00034 0.00079 0.00016
Os2 0.00007 -0.00067 0.00013
Os3 -0.00008 -0.00013 0.00006
Os4 0.00003 -0.00087 0.00014
Os5 0.00056 0.00406 0.00000
Os6 0.00015 -0.00170 0.00002
Os7 -0.00007 0.00061 0.00016
Os8 -0.00012 0.00001 0.00027
Os9 0.00022 0.00061 -0.00083
Os10 -0.00043 0.00201 -0.00013
Os11 0.00008 -0.00231 -0.00010
Os12 0.00038 -0.00148 -0.00040
Os13 -0.00003 0.00066 0.00005
Os14 -0.00011 0.00096 -0.00004
Os15 -0.00012 0.00273 0.00048
Os16 0.00016 0.00060 0.00000
Os17 0.00039 -0.00139 -0.00001
Os18 0.00045 -0.00304 -0.00014
Os19 0.00052 0.00099 -0.00001
Os20 -0.00043 -0.00188 -0.00042
Os21 -0.00053 0.00118 0.00104
Os22 -0.00013 -0.00169 0.00011
Os23 -0.00047 0.00406 0.00026
Os24 0.00029 0.00370 -0.00011
Os25 -0.00009 0.00251 -0.00021
Os26 -0.00081 -0.00164 -0.00007
Os27 -0.00013 -0.00030 -0.00005
Os28 -0.00032 -0.00039 -0.00001
Os29 0.00003 -0.00640 -0.00005
Os30 -0.00020 -0.00006 -0.00012
Os31 0.00001 -0.00155 0.00012
Os32 -0.00001 0.00333 0.00001
Os33 0.00066 -0.00383 -0.00012
Os34 -0.00018 0.00223 0.00005
Os35 -0.00032 0.00045 -0.00012
Os36 0.00000 -0.00057 0.00023
Os37 -0.00008 0.00250 -0.00011
Os38 -0.00008 0.00016 0.00005
Os39 -0.00035 -0.00042 -0.00020
Os40 -0.00029 -0.00211 -0.00020

Pd7 moved by -0.00167 0.00000 0.01491; energy -623409.058664
Pd1 -0.00719 0.00099 0.06552
Pd2 0.00059 -0.00330 -0.00021
Pd3 -0.02021 -0.00051 0.00896
Pd4 0.00131 -0.00446 0.00214
Pd5 0.00038 -0.00339 -0.00026
Pd6 -0.00015 0.00189 -0.00040
Pd7 0.01741 0.00239 -0.14954
Pd8 -0.00052 0.00139 -0.00044
Pd9 0.01810 -0.00064 0.00196
Pd10 0.01770 0.00303 0.00169
Pd11 -0.00020 -0.00345 -0.00096
Pd12 -0.00666 0.00140 0.06094
Pd13 0.00031 -0.00147 -0.00075
Pd14 0.00145 -0.00171 0.00219
Pd15 -0.01941 0.00073 0.00898
Pd16 0.00089 0.00239 0.00003
Pd17 0.00019 -0.00072 0.00048
Pd18 -0.00042 -0.00066 -0.00320
Pd19 -0.00001 0.00502 -0.00014
Pd20 -0.00020 -0.00095 0.00010
Pd21 -0.00135 0.00154 0.00119
Pd22 -0.00159 -0.00177 0.00132
Pd23 -0.00047 0.00374 0.00008
Pd24 -0.00006 -0.00327 0.00000
Os1 0.00021 0.00078 0.00004
Os2 0.00028 -0.00070 0.00024
Os3 -0.00012 -0.00013 0.00010
Os4 0.00017 -0.00085 0.00012
Os5 0.00021 0.00403 0.00011
Os6 0.00004 -0.00170 0.00001
Os7 0.00001 0.00068 0.00014
Os8 0.00005 -0.00001 0.00001
Os9 -0.00017 0.00056 -0.00006
Os10 -0.00029 0.00197 0.00006
Os11 0.00001 -0.00223 -0.00005
Os12 0.00015 -0.00147 -0.00039
Os13 -0.00004 0.00070 -0.00009
Os14 -0.00009 0.00093 0.00004
Os15 -0.00001 0.00269 0.00035
Os16 0.00026 0.00053 0.00006
Os17 0.00022 -0.00140 -0.00004
Os18 0.00059 -0.00306 -0.00012
Os19 0.00052 0.00109 -0.00023
Os20 -0.00036 -0.00189 0.00010
Os21 0.00024 0.00128 -0.00003
Os22 -0.00008 -0.00172 0.00012
Os23 -0.00017 0.00397 0.00043
Os24 0.00019 0.00374 -0.00005
Os25 -0.00012 0.00247 -0.00019
Os26 -0.00062 -0.00163 0.00010
Os27 -0.00003 -0.00026 -0.00006
Os28 -0.00038 -0.00042 -0.00010
Os29 0.00002 -0.00635 0.00008
Os30 0.00022 -0.00019 0.00039
Os31 0.00002 -0.00146 -0.00042
Os32 0.00004 0.00334 -0.00009
Os33 0.00004 -0.00378 -0.00007
Os34 -0.00015 0.00220 -0.00007
Os35 -0.00021 0.00045 0.00001
Os36 0.00001 -0.00049 -0.00020
Os37 -0.00020 0.00248 0.00003
Os38 0.00003 0.00017 -0.00009
Os39 -0.00038 -0.00044 -0.00002
Os40 0.00000 -0.00212 0.00013

Pd7 moved by 0.00167 0.00000 -0.01491; energy -623409.058659
Pd1 0.00691 0.00110 -0.06204
Pd2 -0.00069 -0.00333 0.00017
Pd3 0.01930 -0.00057 -0.00868
Pd4 -0.00124 -0.00440 -0.00230
Pd5 0.00013 -0.00319 0.00027
Pd6 0.00042 0.00191 0.00024
Pd7 -0.01742 0.00243 0.14943
Pd8 0.00026 0.00146 0.00026
Pd9 -0.01838 -0.00086 -0.00184
Pd10 -0.01757 0.00297 -0.00157
Pd11 0.00013 -0.00342 0.00079
Pd12 0.00696 0.00161 -0.06436
Pd13 0.00000 -0.00131 0.00040
Pd14 -0.00142 -0.00162 -0.00216
Pd15 0.02010 0.00047 -0.00922
Pd16 -0.00066 0.00245 -0.00007
Pd17 0.00030 -0.00058 -0.00007
Pd18 0.00050 -0.00080 0.00318
Pd19 0.00021 0.00510 -0.00019
Pd20 0.00007 -0.00114 0.00008
Pd21 0.00127 0.00165 -0.00107
Pd22 0.00157 -0.00174 -0.00135
Pd23 0.00036 0.00360 0.00018
Pd24 -0.00004 -0.00327 0.00000
Os1 0.00022 0.00072 0.00017
Os2 -0.00004 -0.00063 0.00014
Os3 0.00000 -0.00016 0.00001
Os4 0.00004 -0.00082 0.00014
Os5 0.00025 0.00409 -0.00012
Os6 0.00016 -0.00167 0.00009
Os7 -0.00006 0.00057 0.00014
Os8 -0.00021 0.00000 0.00021
Os9 -0.00020 0.00054 -0.00033
Os10 -0.00003 0.00199 -0.00010
Os11 0.00016 -0.00230 -0.00014
Os12 0.00006 -0.00154 -0.00032
Os13 -0.00010 0.00065 -0.00008
Os14 -0.00012 0.00099 0.00007
Os15 0.00021 0.00273 0.00003
Os16 0.00029 0.00066 0.00000
Os17 0.00031 -0.00143 0.00008
Os18 0.00022 -0.00304 -0.00010
Os19 0.00023 0.00101 0.00027
Os20 0.00010 -0.00190 -0.00039
Os21 -0.00099 0.00113 0.00052
Os22 -0.00018 -0.00164 -0.00003
Os23 0.00000 0.00409 -0.00006
Os24 -0.00007 0.00374 -0.00017
Os25 0.00015 0.00250 -0.00025
Os26 0.00014 -0.00164 -0.00010
Os27 -0.00002 -0.00034 -0.00005
Os28 -0.00017 -0.00033 0.00000
Os29 0.00000 -0.00638 -0.00001
Os30 -0.00076 -0.00015 0.00028
Os31 -0.00013 -0.00159 0.00017
Os32 -0.00008 0.00335 0.00003
Os33 0.00025 -0.00391 0.00009
Os34 -0.00001 0.00225 0.00019
Os35 -0.00021 0.00043 -0.00015
Os36 0.00002 -0.00060 -0.00021
Os37 -0.00031 0.00249 -0.00003
Os38 -0.00017 0.00015 0.00002
Os39 0.00007 -0.00045 -0.00017
Os40 -0.00007 -0.00207 0.00008

Pd8 moved by 0.01499 -0.00058 0.00000; energy -623409.058421
Pd1 -0.00052 0.00108 0.00009
Pd2 -0.00412 -0.00410 -0.00760
Pd3 0.04248 -0.00124 0.02361
Pd4 -0.00006 -0.00440 -0.00024
Pd5 0.00009 -0.00332 0.00004
Pd6 0.00019 0.00188 -0.00010
Pd7 0.00189 0.00244 -0.00018
Pd8 -0.17336 0.00428 0.00566
Pd9 0.03027 -0.00071 -0.01799
Pd10 0.00007 0.00298 -0.00015
Pd11 -0.00010 -0.00344 -0.00010
Pd12 -0.00063 0.00153 0.00042
Pd13 -0.00190 -0.00207 -0.00923
Pd14 0.00025 -0.00165 -0.00133
Pd15 -0.00009 0.00064 0.00016
Pd16 0.00017 0.00240 -0.00014
Pd17 0.00029 -0.00068 0.00027
Pd18 -0.00022 -0.00077 -0.00014
Pd19 0.00127 0.00507 -0.00029
Pd20 -0.00282 -0.00099 -0.00035
Pd21 0.00073 0.00161 0.00142
Pd22 -0.00045 -0.00175 0.00019
Pd23 0.00008 0.00366 0.00025
Pd24 -0.00005 -0.00325 0.00006
Os1 0.00073 0.00072 0.00011
Os2 0.00018 -0.00065 0.00040
Os3 -0.00027 -0.00018 0.00015
Os4 0.00014 -0.00083 0.00017
Os5 0.00418 0.00408 0.00009
Os6 -0.00018 -0.00168 -0.00007
Os7 -0.00083 0.00060 0.00066
Os8 0.00057 0.00004 -0.00164
Os9 0.04174 0.00043 -0.01173
Os10 -0.00013 0.00195 -0.00020
Os11 0.00039 -0.00229 -0.00016
Os12 0.00004 -0.00150 -0.00070
Os13 0.00007 0.00068 -0.00020
Os14 -0.00056 0.00098 0.00007
Os15 0.01401 0.00256 0.00752
Os16 -0.00007 0.00065 0.00004
Os17 0.00034 -0.00140 -0.00004
Os18 0.00000 -0.00309 0.00014
Os19 0.03970 0.00051 0.01256
Os20 0.00000 -0.00188 -0.00010
Os21 -0.00048 0.00126 0.00003
Os22 -0.00046 -0.00167 0.00012
Os23 0.00015 0.00406 0.00039
Os24 0.00001 0.00371 0.00002
Os25 0.00020 0.00250 -0.00015
Os26 -0.00126 -0.00164 -0.00090
Os27 0.00021 -0.00032 -0.00002
Os28 -0.00072 -0.00038 -0.00068
Os29 0.00153 -0.00633 0.00016
Os30 0.00268 -0.00028 0.00384
Os31 -0.00015 -0.00151 -0.00027
Os32 0.00032 0.00338 -0.00017
Os33 -0.00008 -0.00385 0.00007
Os34 -0.00025 0.00222 -0.00003
Os35 -0.00008 0.00043 0.00007
Os36 0.00506 -0.00052 -0.00536
Os37 -0.00020 0.00247 -0.00008
Os38 -0.00073 0.00014 -0.00030
Os39 0.00056 -0.00046 0.00148
Os40 0.00020 -0.00210 0.00036

Pd8 moved by -0.01499 0.00058 0.00000; energy -623409.058544
Pd1 0.00051 0.00101 -0.00020
Pd2 0.00398 -0.00252 0.00734
Pd3 -0.04034 0.00009 -0.02222
Pd4 0.00009 -0.00446 0.00007
Pd5 0.00034 -0.00326 -0.00001
Pd6 0.00009 0.00192 -0.00005
Pd7 -0.00181 0.00239 0.00018
Pd8 0.17624 -0.00145 -0.00600
Pd9 -0.02840 -0.00077 0.01695
Pd10 -0.00024 0.00302 0.00029
Pd11 0.00001 -0.00344 -0.00012
Pd12 0.00054 0.00148 -0.00026
Pd13 0.00200 -0.00072 0.00908
Pd14 -0.00023 -0.00169 0.00131
Pd15 -0.00003 0.00056 -0.00015
Pd16 0.00009 0.00245 0.00010
Pd17 0.00020 -0.00063 0.00015
Pd18 0.00028 -0.00069 0.00010
Pd19 -0.00107 0.00504 -0.00010
Pd20 0.00274 -0.00109 0.00056
Pd21 -0.00077 0.00158 -0.00137
Pd22 0.00034 -0.00177 -0.00013
Pd23 -0.00021 0.00368 0.00000
Pd24 -0.00005 -0.00329 -0.00007
Os1 -0.00030 0.00078 0.00009
Os2 0.00006 -0.00068 -0.00002
Os3 0.00012 -0.00011 -0.00003
Os4 0.00009 -0.00085 0.00009
Os5 -0.00415 0.00404 -0.00004
Os6 0.00035 -0.00169 0.00018
Os7 0.00080 0.00064 -0.00039
Os8 -0.00066 -0.00004 0.00184
Os9 -0.04506 0.00066 0.01306
Os10 -0.00018 0.00202 0.00017
Os11 -0.00021 -0.00224 -0.00002
Os12 0.00016 -0.00151 -0.00002
Os13 -0.00022 0.00068 0.00003
Os14 0.00038 0.00094 0.00004
Os15 -0.01416 0.00288 -0.00733
Os16 0.00055 0.00054 0.00002
Os17 0.00023 -0.00142 0.00009
Os18 0.00087 -0.00300 -0.00037
Os19 -0.04197 0.00167 -0.01430
Os20 -0.00027 -0.00191 -0.00019
Os21 -0.00023 0.00115 0.00043
Os22 0.00022 -0.00170 -0.00004
Os23 -0.00033 0.00399 -0.00002
Os24 0.00011 0.00377 -0.00025
Os25 -0.00015 0.00247 -0.00028
Os26 0.00083 -0.00162 0.00091
Os27 -0.00030 -0.00029 -0.00010
Os28 0.00018 -0.00037 0.00059
Os29 -0.00151 -0.00640 -0.00007
Os30 -0.00333 -0.00006 -0.00312
Os31 0.00004 -0.00153 0.00001
Os32 -0.00036 0.00331 0.00012
Os33 0.00036 -0.00383 -0.00004
Os34 0.00009 0.00223 0.00015
Os35 -0.00033 0.00045 -0.00021
Os36 -0.00521 -0.00058 0.00506
Os37 -0.00032 0.00250 0.00007
Os38 0.00061 0.00019 0.00024
Os39 -0.00086 -0.00043 -0.00167
Os40 -0.00025 -0.00210 -0.00012

Pd8 moved by -0.00167 0.00000 0.01491; energy -623409.058508
Pd1 -0.00012 0.00107 -0.00077
Pd2 -0.00861 -0.00332 0.07415
Pd3 0.01508 -0.00051 0.00255
Pd4 -0.00010 -0.00449 -0.00005
Pd5 0.00021 -0.00327 -0.00010
Pd6 0.00014 0.00196 -0.00003
Pd7 -0.00005 0.00243 -0.00031
Pd8 0.02539 0.00148 -0.17337
Pd9 -0.01668 -0.00070 0.00768
Pd10 -0.00012 0.00300 -0.00008
Pd11 -0.00006 -0.00345 -0.00007
Pd12 0.00045 0.00148 0.00004
Pd13 -0.00721 -0.00146 0.06892
Pd14 -0.00133 -0.00164 0.00099
Pd15 0.00018 0.00059 -0.00005
Pd16 -0.00008 0.00243 0.00021
Pd17 0.00027 -0.00066 0.00007
Pd18 0.00002 -0.00076 0.00001
Pd19 -0.00134 0.00507 0.00168
Pd20 -0.00017 -0.00098 -0.00101
Pd21 0.00131 0.00155 0.00236
Pd22 -0.00015 -0.00169 0.00010
Pd23 0.00011 0.00361 0.00006
Pd24 0.00007 -0.00325 -0.00008
Os1 -0.00003 0.00073 0.00013
Os2 0.00006 -0.00059 0.00037
Os3 0.00009 -0.00023 0.00009
Os4 -0.00016 -0.00084 0.00012
Os5 0.00091 0.00402 0.00416
Os6 0.00090 -0.00164 0.00046
Os7 -0.00009 0.00061 -0.00015
Os8 -0.00066 0.00000 0.00068
Os9 -0.02407 0.00055 0.00251
Os10 -0.00013 0.00193 0.00002
Os11 0.00045 -0.00224 0.00003
Os12 -0.00001 -0.00160 -0.00034
Os13 -0.00033 0.00073 0.00002
Os14 0.00010 0.00096 -0.00008
Os15 0.00462 0.00274 0.00185
Os16 -0.00037 0.00056 -0.00010
Os17 0.00050 -0.00140 0.00020
Os18 0.00010 -0.00304 -0.00072
Os19 0.01297 0.00109 0.00055
Os20 -0.00023 -0.00186 -0.00020
Os21 -0.00033 0.00124 0.00037
Os22 0.00016 -0.00170 0.00005
Os23 0.00008 0.00399 0.00007
Os24 -0.00030 0.00376 -0.00009
Os25 0.00020 0.00250 -0.00010
Os26 -0.00220 -0.00157 -0.00207
Os27 -0.00033 -0.00034 0.00000
Os28 -0.00092 -0.00037 0.00020
Os29 0.00161 -0.00640 0.00026
Os30 0.00399 -0.00029 0.00705
Os31 -0.00005 -0.00153 -0.00016
Os32 -0.00005 0.00335 -0.00027
Os33 0.00020 -0.00388 -0.00010
Os34 0.00020 0.00227 -0.00005
Os35 -0.00041 0.00041 0.00001
Os36 -0.00256 -0.00060 0.00308
Os37 -0.00005 0.00247 -0.00017
Os38 -0.00042 0.00016 0.00009
Os39 -0.00058 -0.00037 -0.00083
Os40 -0.00005 -0.00207 0.00017

Pd8 moved by 0.00167 0.00000 -0.01491; energy -623409.058448
Pd1 0.00019 0.00102 0.00063
Pd2 0.00801 -0.00332 -0.07003
Pd3 -0.01492 -0.00056 -0.00251
Pd4 0.00015 -0.00437 -0.00010
Pd5 0.00023 -0.00331 0.00012
Pd6 0.00015 0.00185 -0.00011
Pd7 0.00004 0.00239 0.00031
Pd8 -0.02516 0.00136 0.17298
Pd9 0.01743 -0.00079 -0.00782
Pd10 -0.00005 0.00301 0.00024
Pd11 -0.00003 -0.00343 -0.00015
Pd12 -0.00049 0.00153 0.00011
Pd13 0.00808 -0.00132 -0.07328
Pd14 0.00142 -0.00169 -0.00100
Pd15 -0.00030 0.00061 0.00005
Pd16 0.00034 0.00241 -0.00025
Pd17 0.00022 -0.00064 0.00035
Pd18 0.00005 -0.00070 -0.00005
Pd19 0.00147 0.00505 -0.00196
Pd20 0.00011 -0.00110 0.00123
Pd21 -0.00133 0.00164 -0.00231
Pd22 0.00006 -0.00182 -0.00005
Pd23 -0.00026 0.00373 0.00019
Pd24 -0.00018 -0.00328 0.00007
Os1 0.00047 0.00077 0.00008
Os2 0.00018 -0.00074 0.00002
Os3 -0.00021 -0.00006 0.00002
Os4 0.00036 -0.00084 0.00016
Os5 -0.00043 0.00410 -0.00415
Os6 -0.00068 -0.00173 -0.00034
Os7 0.00003 0.00064 0.00042
Os8 0.00050 0.00000 -0.00045
Os9 0.02276 0.00056 -0.00260
Os10 -0.00017 0.00204 -0.00006
Os11 -0.00027 -0.00230 -0.00022
Os12 0.00022 -0.00141 -0.00037
Os13 0.00019 0.00062 -0.00019
Os14 -0.00032 0.00096 0.00018
Os15 -0.00431 0.00268 -0.00144
Os16 0.00090 0.00063 0.00017
Os17 0.00005 -0.00142 -0.00016
Os18 0.00070 -0.00305 0.00050
Os19 -0.01259 0.00101 -0.00050
Os20 -0.00005 -0.00192 -0.00009
Os21 -0.00039 0.00116 0.00010
Os22 -0.00042 -0.00167 0.00004
Os23 -0.00025 0.00407 0.00030
Os24 0.00041 0.00371 -0.00013
Os25 -0.00016 0.00247 -0.00033
Os26 0.00171 -0.00170 0.00206
Os27 0.00027 -0.00027 -0.00010
Os28 0.00035 -0.00037 -0.00030
Os29 -0.00157 -0.00633 -0.00019
Os30 -0.00474 -0.00005 -0.00653
Os31 -0.00005 -0.00151 -0.00010
Os32 0.00001 0.00334 0.00020
Os33 0.00007 -0.00381 0.00012
Os34 -0.00035 0.00218 0.00016
Os35 -0.00001 0.00046 -0.00015
Os36 0.00255 -0.00050 -0.00351
Os37 -0.00046 0.00250 0.00016
Os38 0.00026 0.00016 -0.00016
Os39 0.00027 -0.00052 0.00064
Os40 -0.00003 -0.00212 0.00005

Pd9 moved by 0.01499 -0.00058 0.00000; energy -623409.058665
Pd1 0.00051 0.00098 0.00102
Pd2 0.00008 -0.00332 -0.00129
Pd3 -0.00425 -0.00131 -0.00666
Pd4 -0.00026 -0.00447 -0.00004
Pd5 0.00011 -0.00331 0.00019
Pd6 0.00018 0.00190 0.00012
Pd7 0.04653 0.00175 0.02415
Pd8 0.02831 0.00151 -0.01342
Pd9 -0.14191 0.00184 0.00216
Pd10 -0.00114 0.00302 -0.00033
Pd11 0.00021 -0.00340 -0.00039
Pd12 0.03136 0.00152 -0.01676
Pd13 0.04102 -0.00196 0.01845
Pd14 -0.00427 -0.00248 -0.00849
Pd15 0.00216 0.00064 -0.00013
Pd16 0.00028 0.00242 0.00038
Pd17 0.00019 -0.00064 0.00019
Pd18 -0.00025 -0.00064 -0.00148
Pd19 -0.00033 0.00503 0.00020
Pd20 0.00040 -0.00104 0.00124
Pd21 -0.00157 0.00164 -0.00006
Pd22 -0.00118 -0.00173 0.00062
Pd23 -0.00068 0.00368 0.00001
Pd24 -0.00003 -0.00329 -0.00023
Os1 0.00007 0.00076 0.00016
Os2 0.00014 -0.00066 0.00019
Os3 -0.00001 -0.00014 -0.00007
Os4 0.00006 -0.00089 0.00022
Os5 -0.00022 0.00402 -0.00077
Os6 -0.00004 -0.00166 0.00003
Os7 0.00020 0.00061 0.00004
Os8 0.00018 0.00001 0.00016
Os9 -0.00112 0.00059 0.00037
Os10 -0.00008 0.00199 0.00008
Os11 0.00001 -0.00226 -0.00016
Os12 -0.00016 -0.00158 -0.00033
Os13 -0.00003 0.00068 0.00003
Os14 0.00013 0.00100 0.00009
Os15 -0.00093 0.00277 0.00074
Os16 0.00042 0.00058 0.00000
Os17 0.00038 -0.00141 0.00001
Os18 0.00010 -0.00307 0.00009
Os19 0.00436 0.00101 -0.00070
Os20 -0.00025 -0.00193 -0.00014
Os21 -0.00022 0.00119 0.00015
Os22 0.00008 -0.00169 0.00020
Os23 -0.00028 0.00406 0.00018
Os24 0.00005 0.00375 -0.00011
Os25 -0.00007 0.00247 -0.00026
Os26 0.00123 -0.00168 0.00081
Os27 -0.00034 -0.00033 -0.00003
Os28 -0.00003 -0.00034 0.00008
Os29 -0.00041 -0.00640 -0.00013
Os30 0.00056 -0.00012 0.00113
Os31 -0.00019 -0.00147 -0.00019
Os32 0.00017 0.00333 -0.00019
Os33 0.00023 -0.00385 0.00007
Os34 -0.00025 0.00221 0.00002
Os35 -0.00020 0.00045 -0.00010
Os36 0.00117 -0.00054 -0.00109
Os37 -0.00016 0.00247 0.00003
Os38 -0.00066 0.00017 -0.00023
Os39 0.00025 -0.00039 0.00005
Os40 0.00037 -0.00207 0.00009

Pd9 moved by -0.01499 0.00058 0.00000; energy -623409.058780
Pd1 -0.00047 0.00110 -0.00112
Pd2 -0.00022 -0.00332 0.00127
Pd3 0.00426 0.00025 0.00664
Pd4 0.00029 -0.00440 -0.00012
Pd5 0.00031 -0.00327 -0.00017
Pd6 0.00010 0.00191 -0.00026
Pd7 -0.04429 0.00299 -0.02273
Pd8 -0.03036 0.00132 0.01433
Pd9 0.14258 -0.00334 -0.00219
Pd10 0.00089 0.00299 0.00046
Pd11 -0.00031 -0.00347 0.00015
Pd12 -0.02966 0.00150 0.01585
Pd13 -0.04307 -0.00076 -0.02014
Pd14 0.00415 -0.00087 0.00856
Pd15 -0.00218 0.00057 0.00013
Pd16 0.00000 0.00242 -0.00041
Pd17 0.00030 -0.00066 0.00021
Pd18 0.00027 -0.00082 0.00142
Pd19 0.00052 0.00509 -0.00054
Pd20 -0.00048 -0.00105 -0.00103
Pd21 0.00156 0.00156 0.00012
Pd22 0.00103 -0.00178 -0.00056
Pd23 0.00051 0.00367 0.00026
Pd24 -0.00008 -0.00325 0.00022
Os1 0.00036 0.00074 0.00005
Os2 0.00009 -0.00067 0.00020
Os3 -0.00012 -0.00015 0.00018
Os4 0.00015 -0.00079 0.00005
Os5 0.00068 0.00410 0.00079
Os6 0.00024 -0.00171 0.00008
Os7 -0.00024 0.00064 0.00024
Os8 -0.00036 -0.00001 0.00006
Os9 0.00080 0.00051 -0.00074
Os10 -0.00022 0.00198 -0.00011
Os11 0.00016 -0.00227 -0.00003
Os12 0.00036 -0.00143 -0.00038
Os13 -0.00011 0.00067 -0.00019
Os14 -0.00033 0.00092 0.00001
Os15 0.00116 0.00266 -0.00038
Os16 0.00012 0.00061 0.00006
Os17 0.00015 -0.00142 0.00002
Os18 0.00073 -0.00303 -0.00032
Os19 -0.00381 0.00109 0.00075
Os20 -0.00004 -0.00185 -0.00014
Os21 -0.00048 0.00122 0.00032
Os22 -0.00034 -0.00168 -0.00012
Os23 0.00012 0.00400 0.00019
Os24 0.00006 0.00372 -0.00012
Os25 0.00011 0.00249 -0.00018
Os26 -0.00175 -0.00158 -0.00081
Os27 0.00028 -0.00028 -0.00008
Os28 -0.00054 -0.00041 -0.00018
Os29 0.00046 -0.00633 0.00021
Os30 -0.00116 -0.00022 -0.00058
Os31 0.00009 -0.00158 -0.00007
Os32 -0.00022 0.00337 0.00013
Os33 0.00006 -0.00383 -0.00005
Os34 0.00010 0.00224 0.00010
Os35 -0.00022 0.00043 -0.00003
Os36 -0.00118 -0.00055 0.00069
Os37 -0.00035 0.00249 -0.00004
Os38 0.00052 0.00015 0.00016
Os39 -0.00053 -0.00050 -0.00023
Os40 -0.00043 -0.00212 0.00014

Pd9 moved by -0.00167 0.00000 0.01491; energy -623409.058609
Pd1 0.00121 0.00100 0.00218
Pd2 -0.00170 -0.00335 0.00098
Pd3 -0.00773 -0.00048 0.06558
Pd4 -0.00002 -0.00446 -0.00007
Pd5 -0.00002 -0.00329 0.00056
Pd6 -0.00002 0.00188 -0.00014
Pd7 0.01828 0.00236 0.00185
Pd8 -0.02118 0.00145 0.00739
Pd9 0.01812 -0.00083 -0.15313
Pd10 -0.00021 0.00308 -0.00056
Pd11 -0.00025 -0.00347 -0.00021
Pd12 -0.01903 0.00157 0.00897
Pd13 0.01822 -0.00131 0.00286
Pd14 -0.00678 -0.00170 0.06258
Pd15 -0.00017 0.00053 -0.00059
Pd16 0.00022 0.00238 -0.00023
Pd17 0.00023 -0.00064 0.00029
Pd18 -0.00106 -0.00073 0.00121
Pd19 0.00018 0.00509 -0.00039
Pd20 0.00143 -0.00103 0.00240
Pd21 -0.00045 0.00161 -0.00192
Pd22 0.00053 -0.00167 -0.00029
Pd23 0.00034 0.00368 0.00021
Pd24 -0.00007 -0.00318 0.00004
Os1 0.00033 0.00074 0.00002
Os2 0.00012 -0.00061 0.00028
Os3 -0.00013 -0.00012 0.00009
Os4 0.00014 -0.00083 0.00015
Os5 -0.00033 0.00403 0.00026
Os6 0.00028 -0.00161 0.00004
Os7 -0.00022 0.00059 0.00007
Os8 -0.00010 0.00005 0.00006
Os9 0.00074 0.00056 -0.00034
Os10 -0.00004 0.00192 -0.00003
Os11 0.00032 -0.00226 -0.00006
Os12 0.00024 -0.00158 -0.00029
Os13 -0.00018 0.00073 -0.00013
Os14 -0.00025 0.00098 0.00008
Os15 0.00066 0.00279 0.00019
Os16 0.00020 0.00058 -0.00001
Os17 -0.00006 -0.00138 0.00017
Os18 0.00042 -0.00306 -0.00017
Os19 -0.00066 0.00098 0.00019
Os20 -0.00007 -0.00175 -0.00009
Os21 -0.00023 0.00119 -0.00007
Os22 -0.00010 -0.00170 -0.00005
Os23 0.00010 0.00406 0.00011
Os24 0.00011 0.00368 -0.00009
Os25 -0.00009 0.00247 -0.00028
Os26 0.00117 -0.00173 0.00049
Os27 -0.00008 -0.00024 -0.00002
Os28 -0.00014 -0.00034 -0.00020
Os29 -0.00008 -0.00639 0.00017
Os30 -0.00029 -0.00009 0.00008
Os31 -0.00008 -0.00161 -0.00023
Os32 -0.00026 0.00341 0.00003
Os33 0.00009 -0.00396 0.00006
Os34 0.00003 0.00223 0.00002
Os35 -0.00018 0.00041 -0.00006
Os36 -0.00091 -0.00058 0.00008
Os37 -0.00024 0.00240 -0.00001
Os38 0.00011 0.00018 0.00009
Os39 -0.00020 -0.00052 -0.00038
Os40 -0.00024 -0.00207 0.00019

Pd9 moved by 0.00167 0.00000 -0.01491; energy -623409.058655
Pd1 -0.00115 0.00109 -0.00226
Pd2 0.00153 -0.00328 -0.00096
Pd3 0.00729 -0.00059 -0.06184
Pd4 0.00009 -0.00440 -0.00010
Pd5 0.00046 -0.00329 -0.00054
Pd6 0.00030 0.00193 -0.00002
Pd7 -0.01803 0.00246 -0.00192
Pd8 0.02009 0.00139 -0.00730
Pd9 -0.01791 -0.00067 0.15299
Pd10 0.00005 0.00292 0.00072
Pd11 0.00016 -0.00340 0.00000
Pd12 0.01980 0.00144 -0.00905
Pd13 -0.01819 -0.00148 -0.00315
Pd14 0.00723 -0.00163 -0.06619
Pd15 0.00005 0.00068 0.00059
Pd16 0.00006 0.00247 0.00020
Pd17 0.00026 -0.00067 0.00013
Pd18 0.00117 -0.00073 -0.00131
Pd19 0.00000 0.00503 0.00006
Pd20 -0.00158 -0.00105 -0.00220
Pd21 0.00043 0.00158 0.00201
Pd22 -0.00066 -0.00184 0.00032
Pd23 -0.00049 0.00366 0.00006
Pd24 -0.00004 -0.00335 -0.00006
Os1 0.00010 0.00077 0.00019
Os2 0.00011 -0.00072 0.00010
Os3 0.00000 -0.00017 0.00003
Os4 0.00008 -0.00085 0.00012
Os5 0.00074 0.00409 -0.00026
Os6 -0.00008 -0.00175 0.00007
Os7 0.00019 0.00066 0.00021
Os8 -0.00008 -0.00005 0.00015
Os9 -0.00108 0.00054 -0.00002
Os10 -0.00027 0.00205 0.00000
Os11 -0.00015 -0.00228 -0.00012
Os12 -0.00004 -0.00143 -0.00042
Os13 0.00004 0.00063 -0.00003
Os14 0.00005 0.00094 0.00002
Os15 -0.00046 0.00263 0.00021
Os16 0.00033 0.00061 0.00007
Os17 0.00058 -0.00144 -0.00013
Os18 0.00041 -0.00303 -0.00006
Os19 0.00138 0.00112 -0.00019
Os20 -0.00020 -0.00204 -0.00019
Os21 -0.00048 0.00122 0.00055
Os22 -0.00016 -0.00167 0.00014
Os23 -0.00027 0.00400 0.00026
Os24 0.00000 0.00379 -0.00014
Os25 0.00012 0.00250 -0.00016
Os26 -0.00161 -0.00154 -0.00048
Os27 0.00001 -0.00037 -0.00009
Os28 -0.00041 -0.00040 0.00011
Os29 0.00011 -0.00634 -0.00008
Os30 -0.00031 -0.00025 0.00055
Os31 -0.00001 -0.00144 -0.00004
Os32 0.00021 0.00328 -0.00009
Os33 0.00018 -0.00373 -0.00004
Os34 -0.00018 0.00222 0.00010
Os35 -0.00024 0.00047 -0.00008
Os36 0.00094 -0.00051 -0.00051
Os37 -0.00027 0.00257 0.00000
Os38 -0.00024 0.00015 -0.00015
Os39 -0.00012 -0.00038 0.00020
Os40 0.00016 -0.00212 0.00004

Pd10 moved by 0.01499 -0.00058 0.00000; energy -623409.058780
Pd1 0.03034 0.00109 -0.01582
Pd2 -0.00019 -0.00335 0.00033
Pd3 0.00222 -0.00062 -0.00009
Pd4 -0.00379 -0.00525 -0.00888
Pd5 0.04136 -0.00381 0.01938
Pd6 0.00023 0.00189 0.00032
Pd7 0.04397 0.00187 0.02208
Pd8 0.00004 0.00144 -0.00009
Pd9 -0.00095 -0.00066 -0.00022
Pd10 -0.14165 0.00545 0.00487
Pd11 0.03132 -0.00327 -0.01432
Pd12 0.00019 0.00144 0.00117
Pd13 0.00019 -0.00133 -0.00026
Pd14 -0.00019 -0.00171 -0.00008
Pd15 -0.00414 -0.00023 -0.00646
Pd16 -0.00027 0.00241 -0.00148
Pd17 0.00049 -0.00062 -0.00055
Pd18 0.00027 -0.00073 -0.00163
Pd19 -0.00005 0.00507 -0.00015
Pd20 -0.00042 -0.00107 0.00004
Pd21 -0.00121 0.00166 0.00044
Pd22 -0.00167 -0.00167 -0.00027
Pd23 0.00022 0.00365 0.00115
Pd24 -0.00022 -0.00327 -0.00004
Os1 0.00025 0.00078 0.00008
Os2 -0.00002 -0.00068 0.00039
Os3 -0.00012 -0.00014 0.00021
Os4 0.00000 -0.00084 0.00017
Os5 0.00002 0.00408 0.00000
Os6 0.00012 -0.00171 0.00014
Os7 0.00005 0.00064 0.00022
Os8 -0.00023 -0.00002 0.00005
Os9 0.00001 0.00056 -0.00011
Os10 -0.00019 0.00202 -0.00066
Os11 0.00016 -0.00228 -0.00004
Os12 0.00067 -0.00148 -0.00056
Os13 -0.00018 0.00067 -0.00011
Os14 -0.00009 0.00096 -0.00004
Os15 0.00038 0.00268 0.00035
Os16 0.00016 0.00064 -0.00008
Os17 0.00044 -0.00143 -0.00001
Os18 0.00032 -0.00304 -0.00011
Os19 0.00039 0.00101 -0.00025
Os20 -0.00043 -0.00194 0.00014
Os21 0.00377 0.00119 0.00034
Os22 -0.00019 -0.00167 -0.00003
Os23 -0.00007 0.00398 0.00051
Os24 0.00008 0.00373 0.00003
Os25 -0.00008 0.00249 -0.00014
Os26 -0.00039 -0.00156 -0.00018
Os27 0.00010 -0.00031 -0.00002
Os28 -0.00044 -0.00041 -0.00008
Os29 0.00000 -0.00635 0.00008
Os30 0.00028 -0.00016 0.00059
Os31 0.00040 -0.00152 -0.00026
Os32 -0.00011 0.00332 -0.00003
Os33 0.00006 -0.00381 -0.00002
Os34 0.00006 0.00221 -0.00005
Os35 -0.00021 0.00043 -0.00011
Os36 -0.00002 -0.00061 -0.00013
Os37 -0.00021 0.00250 -0.00007
Os38 0.00011 0.00019 -0.00008
Os39 -0.00043 -0.00043 -0.00015
Os40 -0.00050 -0.00210 0.00055

Pd10 moved by -0.01499 0.00058 0.00000; energy -623409.058673
Pd1 -0.03206 0.00098 0.01675
Pd2 0.00003 -0.00328 -0.00037
Pd3 -0.00242 -0.00046 0.00011
Pd4 0.00401 -0.00360 0.00870
Pd5 -0.03862 -0.00282 -0.01802
Pd6 0.00002 0.00191 -0.00046
Pd7 -0.04623 0.00302 -0.02351
Pd8 -0.00027 0.00139 -0.00005
Pd9 0.00106 -0.00084 0.00028
Pd10 0.14114 0.00054 -0.00452
Pd11 -0.02960 -0.00359 0.01304
Pd12 -0.00020 0.00157 -0.00106
Pd13 0.00017 -0.00145 -0.00008
Pd14 0.00025 -0.00163 0.00012
Pd15 0.00393 0.00142 0.00645
Pd16 0.00051 0.00243 0.00141
Pd17 -0.00005 -0.00068 0.00097
Pd18 -0.00015 -0.00073 0.00165
Pd19 0.00025 0.00505 -0.00018
Pd20 0.00035 -0.00101 0.00016
Pd21 0.00128 0.00152 -0.00042
Pd22 0.00159 -0.00184 0.00028
Pd23 -0.00038 0.00370 -0.00090
Pd24 0.00011 -0.00326 0.00003
Os1 0.00018 0.00072 0.00013
Os2 0.00026 -0.00065 0.00000
Os3 -0.00002 -0.00015 -0.00010
Os4 0.00021 -0.00083 0.00010
Os5 0.00041 0.00404 -0.00002
Os6 0.00007 -0.00165 -0.00004
Os7 -0.00010 0.00061 0.00006
Os8 0.00006 0.00002 0.00016
Os9 -0.00037 0.00054 -0.00028
Os10 -0.00011 0.00194 0.00060
Os11 0.00000 -0.00225 -0.00015
Os12 -0.00046 -0.00153 -0.00014
Os13 0.00004 0.00068 -0.00006
Os14 -0.00010 0.00096 0.00015
Os15 -0.00021 0.00275 0.00002
Os16 0.00038 0.00055 0.00015
Os17 0.00010 -0.00140 0.00005
Os18 0.00051 -0.00305 -0.00012
Os19 0.00036 0.00109 0.00030
Os20 0.00019 -0.00185 -0.00039
Os21 -0.00437 0.00122 0.00012
Os22 -0.00007 -0.00170 0.00012
Os23 -0.00011 0.00408 -0.00014
Os24 0.00004 0.00374 -0.00025
Os25 0.00012 0.00247 -0.00030
Os26 -0.00007 -0.00171 0.00019
Os27 -0.00017 -0.00030 -0.00009
Os28 -0.00009 -0.00034 -0.00002
Os29 0.00002 -0.00638 -0.00001
Os30 -0.00086 -0.00018 0.00002
Os31 -0.00049 -0.00152 0.00000
Os32 0.00008 0.00337 -0.00003
Os33 0.00023 -0.00388 0.00003
Os34 -0.00022 0.00224 0.00017
Os35 -0.00021 0.00045 -0.00002
Os36 0.00006 -0.00049 -0.00029
Os37 -0.00030 0.00247 0.00006
Os38 -0.00025 0.00013 0.00001
Os39 0.00011 -0.00046 -0.00002
Os40 0.00044 -0.00209 -0.00034

Pd10 moved by -0.00167 0.00000 0.01491; energy -623409.058652
Pd1 -0.02043 0.00113 0.00903
Pd2 0.00030 -0.00339 -0.00002
Pd3 -0.00027 -0.00057 -0.00072
Pd4 -0.00672 -0.00451 0.06780
Pd5 0.01587 -0.00316 0.00123
Pd6 0.00089 0.00189 0.00008
Pd7 0.01783 0.00234 0.00169
Pd8 -0.00035 0.00147 -0.00027
Pd9 -0.00028 -0.00073 -0.00063
Pd10 0.02035 0.00287 -0.15235
Pd11 -0.01928 -0.00343 0.00649
Pd12 0.00130 0.00148 0.00235
Pd13 0.00007 -0.00138 -0.00023
Pd14 -0.00009 -0.00167 0.00022
Pd15 -0.00741 0.00075 0.06214
Pd16 -0.00104 0.00238 0.00104
Pd17 -0.00039 -0.00066 0.00032
Pd18 -0.00121 -0.00068 0.00119
Pd19 0.00015 0.00515 -0.00044
Pd20 0.00010 -0.00107 0.00014
Pd21 0.00076 0.00161 -0.00003
Pd22 -0.00067 -0.00175 -0.00192
Pd23 0.00134 0.00368 0.00220
Pd24 0.00017 -0.00325 0.00015
Os1 0.00026 0.00076 0.00011
Os2 0.00020 -0.00067 0.00024
Os3 -0.00020 -0.00016 0.00002
Os4 0.00028 -0.00081 0.00012
Os5 0.00038 0.00412 -0.00013
Os6 0.00015 -0.00170 -0.00010
Os7 -0.00008 0.00061 0.00013
Os8 -0.00001 -0.00001 0.00021
Os9 -0.00049 0.00054 -0.00027
Os10 -0.00013 0.00199 0.00000
Os11 0.00010 -0.00230 0.00000
Os12 0.00003 -0.00149 -0.00038
Os13 -0.00011 0.00069 -0.00004
Os14 -0.00004 0.00090 0.00005
Os15 0.00013 0.00261 0.00025
Os16 0.00021 0.00061 0.00005
Os17 0.00032 -0.00143 0.00011
Os18 0.00036 -0.00301 -0.00014
Os19 0.00031 0.00104 0.00012
Os20 0.00083 -0.00191 -0.00076
Os21 -0.00125 0.00122 0.00063
Os22 -0.00018 -0.00168 0.00002
Os23 0.00013 0.00403 0.00013
Os24 -0.00019 0.00374 -0.00005
Os25 0.00005 0.00250 -0.00020
Os26 -0.00045 -0.00155 -0.00023
Os27 -0.00008 -0.00032 -0.00003
Os28 -0.00015 -0.00038 -0.00003
Os29 0.00003 -0.00638 0.00007
Os30 -0.00017 -0.00023 0.00105
Os31 -0.00033 -0.00154 0.00005
Os32 0.00007 0.00335 -0.00023
Os33 0.00004 -0.00379 0.00010
Os34 -0.00008 0.00224 -0.00008
Os35 -0.00027 0.00048 0.00012
Os36 0.00016 -0.00059 -0.00029
Os37 -0.00042 0.00248 0.00019
Os38 -0.00001 0.00017 -0.00024
Os39 -0.00031 -0.00047 -0.00001
Os40 -0.00009 -0.00216 -0.00002

Pd10 moved by 0.00167 0.00000 -0.01491; energy -623409.058619
Pd1 0.01963 0.00096 -0.00891
Pd2 -0.00044 -0.00324 -0.00002
Pd3 0.00017 -0.00051 0.00073
Pd4 0.00641 -0.00435 -0.06423
Pd5 -0.01512 -0.00340 -0.00130
Pd6 -0.00060 0.00191 -0.00018
Pd7 -0.01813 0.00248 -0.00166
Pd8 0.00012 0.00137 0.00010
Pd9 0.00028 -0.00076 0.00068
Pd10 -0.02050 0.00312 0.15251
Pd11 0.01998 -0.00345 -0.00691
Pd12 -0.00133 0.00153 -0.00223
Pd13 0.00029 -0.00141 -0.00012
Pd14 0.00012 -0.00167 -0.00018
Pd15 0.00761 0.00045 -0.06583
Pd16 0.00134 0.00247 -0.00112
Pd17 0.00088 -0.00065 0.00006
Pd18 0.00124 -0.00078 -0.00113
Pd19 0.00005 0.00497 0.00010
Pd20 -0.00020 -0.00102 0.00004
Pd21 -0.00075 0.00157 0.00007
Pd22 0.00058 -0.00176 0.00193
Pd23 -0.00145 0.00366 -0.00194
Pd24 -0.00027 -0.00328 -0.00016
Os1 0.00018 0.00074 0.00009
Os2 0.00005 -0.00066 0.00013
Os3 0.00005 -0.00012 0.00010
Os4 -0.00008 -0.00087 0.00015
Os5 0.00005 0.00400 0.00012
Os6 0.00005 -0.00166 0.00021
Os7 0.00003 0.00064 0.00014
Os8 -0.00015 0.00002 0.00000
Os9 0.00014 0.00057 -0.00010
Os10 -0.00018 0.00198 -0.00005
Os11 0.00007 -0.00223 -0.00018
Os12 0.00020 -0.00152 -0.00034
Os13 -0.00003 0.00066 -0.00013
Os14 -0.00017 0.00102 0.00005
Os15 0.00006 0.00282 0.00013
Os16 0.00032 0.00058 0.00001
Os17 0.00022 -0.00140 -0.00007
Os18 0.00047 -0.00309 -0.00008
Os19 0.00044 0.00107 -0.00009
Os20 -0.00110 -0.00187 0.00046
Os21 0.00053 0.00119 -0.00014
Os22 -0.00009 -0.00169 0.00007
Os23 -0.00032 0.00403 0.00024
Os24 0.00032 0.00373 -0.00018
Os25 -0.00001 0.00246 -0.00023
Os26 -0.00002 -0.00172 0.00023
Os27 0.00003 -0.00029 -0.00008
Os28 -0.00040 -0.00036 -0.00007
Os29 -0.00001 -0.00635 0.00001
Os30 -0.00039 -0.00011 -0.00038
Os31 0.00023 -0.00150 -0.00029
Os32 -0.00010 0.00334 0.00018
Os33 0.00025 -0.00389 -0.00009
Os34 -0.00009 0.00221 0.00020
Os35 -0.00015 0.00040 -0.00026
Os36 -0.00012 -0.00050 -0.00013
Os37 -0.00009 0.00248 -0.00020
Os38 -0.00012 0.00016 0.00017
Os39 -0.00001 -0.00043 -0.00017
Os40 0.00004 -0.00203 0.00025

Pd11 moved by 0.01499 -0.00058 0.00000; energy -623409.058757
Pd1 -0.00104 0.00110 0.00042
Pd2 -0.00005 -0.00328 -0.00015
Pd3 0.00001 -0.00052 0.00015
Pd4 -0.00014 -0.00444 -0.00115
Pd5 -0.00800 -0.00407 -0.00528
Pd6 0.00148 0.00184 -0.00115
Pd7 0.00214 0.00236 0.00007
Pd8 -0.00017 0.00142 -0.00010
Pd9 0.00028 -0.00073 -0.00014
Pd10 0.02952 0.00311 -0.01575
Pd11 -0.14882 -0.00078 0.00795
Pd12 -0.00113 0.00150 -0.00021
Pd13 -0.00009 -0.00143 -0.00020
Pd14 -0.00006 -0.00162 -0.00016
Pd15 0.04043 0.00005 0.02175
Pd16 -0.00255 0.00169 -0.00393
Pd17 0.06808 -0.00117 -0.01256
Pd18 -0.00018 -0.00070 -0.00014
Pd19 0.00027 0.00509 -0.00023
Pd20 0.00009 -0.00106 0.00022
Pd21 -0.00049 0.00149 0.00030
Pd22 0.00046 -0.00178 0.00130
Pd23 -0.00241 0.00375 -0.00104
Pd24 0.00139 -0.00331 -0.00081
Os1 0.00000 0.00076 0.00001
Os2 0.00058 -0.00070 0.00020
Os3 0.00009 -0.00015 -0.00001
Os4 0.00043 -0.00085 0.00025
Os5 0.00015 0.00408 0.00002
Os6 0.00011 -0.00170 0.00013
Os7 -0.00008 0.00064 0.00012
Os8 -0.00001 0.00000 0.00020
Os9 -0.00007 0.00050 -0.00004
Os10 0.00223 0.00194 0.00462
Os11 0.00015 -0.00228 -0.00017
Os12 0.00103 -0.00151 -0.00079
Os13 0.00052 0.00066 0.00041
Os14 -0.00052 0.00094 -0.00001
Os15 0.00007 0.00268 0.00019
Os16 0.00045 0.00059 0.00003
Os17 0.00025 -0.00143 0.00000
Os18 0.00034 -0.00307 -0.00011
Os19 0.00051 0.00107 0.00008
Os20 0.00494 -0.00185 0.00330
Os21 0.01418 0.00116 0.00396
Os22 -0.00001 -0.00169 -0.00011
Os23 0.00058 0.00404 -0.00086
Os24 -0.00004 0.00373 0.00000
Os25 -0.00022 0.00251 -0.00035
Os26 -0.00013 -0.00161 -0.00002
Os27 0.00013 -0.00031 0.00000
Os28 -0.00027 -0.00036 -0.00006
Os29 -0.00008 -0.00639 -0.00001
Os30 -0.00040 -0.00013 0.00031
Os31 -0.00179 -0.00159 -0.00031
Os32 0.00010 0.00336 0.00006
Os33 -0.00071 -0.00384 0.00069
Os34 0.00006 0.00229 -0.00003
Os35 -0.00071 0.00043 -0.00005
Os36 -0.00004 -0.00053 -0.00044
Os37 -0.00028 0.00250 -0.00004
Os38 -0.00015 0.00018 -0.00005
Os39 -0.00005 -0.00047 -0.00003
Os40 -0.00034 -0.00209 -0.00025

Pd11 moved by -0.01499 0.00058 0.00000; energy -623409.058610
Pd1 0.00117 0.00099 -0.00055
Pd2 -0.00010 -0.00336 0.00012
Pd3 -0.00011 -0.00056 -0.00013
Pd4 0.00023 -0.00442 0.00107
Pd5 0.00867 -0.00249 0.00509
Pd6 -0.00122 0.00196 0.00099
Pd7 -0.00228 0.00245 -0.00010
Pd8 -0.00006 0.00142 -0.00005
Pd9 -0.00024 -0.00077 0.00021
Pd10 -0.03139 0.00287 0.01692
Pd11 0.14698 -0.00605 -0.00779
Pd12 0.00118 0.00151 0.00034
Pd13 0.00046 -0.00135 -0.00014
Pd14 0.00013 -0.00172 0.00020
Pd15 -0.04273 0.00122 -0.02313
Pd16 0.00286 0.00315 0.00409
Pd17 -0.06373 -0.00023 0.01203
Pd18 0.00025 -0.00075 0.00012
Pd19 -0.00008 0.00502 -0.00011
Pd20 -0.00020 -0.00102 -0.00002
Pd21 0.00049 0.00170 -0.00027
Pd22 -0.00049 -0.00173 -0.00128
Pd23 0.00225 0.00359 0.00128
Pd24 -0.00153 -0.00322 0.00078
Os1 0.00043 0.00074 0.00020
Os2 -0.00038 -0.00063 0.00015
Os3 -0.00026 -0.00014 0.00011
Os4 -0.00018 -0.00083 0.00002
Os5 0.00027 0.00404 -0.00003
Os6 0.00008 -0.00167 -0.00002
Os7 0.00004 0.00061 0.00016
Os8 -0.00015 0.00000 0.00000
Os9 -0.00028 0.00060 -0.00034
Os10 -0.00250 0.00203 -0.00458
Os11 0.00002 -0.00225 -0.00002
Os12 -0.00079 -0.00150 0.00006
Os13 -0.00064 0.00069 -0.00054
Os14 0.00032 0.00098 0.00012
Os15 0.00011 0.00274 0.00019
Os16 0.00009 0.00061 0.00004
Os17 0.00029 -0.00139 0.00004
Os18 0.00048 -0.00303 -0.00011
Os19 0.00025 0.00104 -0.00004
Os20 -0.00496 -0.00193 -0.00350
Os21 -0.01384 0.00125 -0.00268
Os22 -0.00023 -0.00168 0.00020
Os23 -0.00079 0.00402 0.00122
Os24 0.00016 0.00374 -0.00025
Os25 0.00026 0.00246 -0.00009
Os26 -0.00035 -0.00165 0.00002
Os27 -0.00019 -0.00029 -0.00011
Os28 -0.00028 -0.00039 -0.00005
Os29 0.00010 -0.00634 0.00008
Os30 -0.00016 -0.00021 0.00033
Os31 0.00180 -0.00146 0.00007
Os32 -0.00013 0.00333 -0.00011
Os33 0.00098 -0.00384 -0.00067
Os34 -0.00022 0.00216 0.00017
Os35 0.00029 0.00045 -0.00008
Os36 0.00008 -0.00056 0.00003
Os37 -0.00024 0.00247 0.00002
Os38 0.00001 0.00014 -0.00001
Os39 -0.00026 -0.00043 -0.00013
Os40 0.00028 -0.00209 0.00050

Pd11 moved by -0.00167 0.00000 0.01491; energy -623409.058611
Pd1 0.00052 0.00100 -0.00002
Pd2 -0.00021 -0.00333 -0.00005
Pd3 0.00043 -0.00053 -0.00007
Pd4 -0.00068 -0.00442 0.00069
Pd5 -0.00940 -0.00339 0.07580
Pd6 0.00222 0.00193 0.00351
Pd7 0.00011 0.00239 -0.00085
Pd8 -0.00010 0.00140 -0.00003
Pd9 -0.00027 -0.00070 -0.00010
Pd10 -0.01736 0.00306 0.00716
Pd11 0.02423 -0.00328 -0.14947
Pd12 -0.00060 0.00156 -0.00097
Pd13 0.00009 -0.00146 -0.00021
Pd14 0.00000 -0.00170 0.00044
Pd15 0.01562 0.00057 -0.00034
Pd16 -0.00727 0.00231 0.05944
Pd17 -0.01904 -0.00071 -0.00333
Pd18 -0.00019 -0.00081 -0.00013
Pd19 -0.00004 0.00504 -0.00009
Pd20 0.00014 -0.00100 0.00018
Pd21 -0.00012 0.00165 0.00000
Pd22 0.00094 -0.00172 0.00234
Pd23 0.00058 0.00371 -0.00112
Pd24 -0.00260 -0.00322 0.00082
Os1 0.00061 0.00077 0.00006
Os2 0.00028 -0.00076 -0.00019
Os3 -0.00074 -0.00015 -0.00001
Os4 -0.00016 -0.00085 0.00021
Os5 -0.00001 0.00409 0.00010
Os6 -0.00015 -0.00171 0.00002
Os7 -0.00002 0.00057 0.00011
Os8 -0.00009 0.00005 0.00010
Os9 -0.00020 0.00054 -0.00009
Os10 0.00212 0.00193 0.00436
Os11 0.00009 -0.00222 -0.00025
Os12 0.00028 -0.00153 0.00005
Os13 -0.00026 0.00066 0.00014
Os14 -0.00004 0.00090 0.00004
Os15 0.00006 0.00266 0.00031
Os16 -0.00001 0.00056 0.00009
Os17 0.00043 -0.00136 0.00008
Os18 0.00065 -0.00310 -0.00018
Os19 0.00061 0.00105 -0.00017
Os20 -0.00352 -0.00183 0.00168
Os21 0.01172 0.00114 0.00076
Os22 -0.00003 -0.00169 -0.00008
Os23 0.00082 0.00405 -0.00059
Os24 0.00003 0.00370 0.00011
Os25 -0.00016 0.00255 -0.00015
Os26 -0.00009 -0.00154 -0.00017
Os27 0.00023 -0.00033 -0.00004
Os28 -0.00066 -0.00042 -0.00025
Os29 -0.00010 -0.00642 0.00011
Os30 -0.00024 -0.00017 0.00045
Os31 0.00016 -0.00144 -0.00046
Os32 0.00021 0.00335 0.00014
Os33 0.00157 -0.00379 0.00117
Os34 0.00004 0.00226 -0.00002
Os35 -0.00083 0.00044 -0.00016
Os36 0.00019 -0.00061 -0.00021
Os37 0.00015 0.00255 0.00012
Os38 -0.00013 0.00020 -0.00006
Os39 -0.00041 -0.00037 -0.00008
Os40 0.00063 -0.00212 -0.00064

Pd11 moved by 0.00167 0.00000 -0.01491; energy -623409.058716
Pd1 -0.00046 0.00109 -0.00008
Pd2 0.00007 -0.00330 0.00002
Pd3 -0.00053 -0.00055 0.00010
Pd4 0.00068 -0.00445 -0.00078
Pd5 0.00937 -0.00319 -0.07171
Pd6 -0.00191 0.00187 -0.00353
Pd7 -0.00016 0.00244 0.00083
Pd8 -0.00013 0.00144 -0.00011
Pd9 0.00032 -0.00080 0.00013
Pd10 0.01661 0.00294 -0.00684
Pd11 -0.02439 -0.00360 0.14790
Pd12 0.00054 0.00145 0.00111
Pd13 0.00027 -0.00133 -0.00014
Pd14 0.00005 -0.00163 -0.00043
Pd15 -0.01583 0.00064 0.00040
Pd16 0.00789 0.00254 -0.06303
Pd17 0.01955 -0.00060 0.00388
Pd18 0.00026 -0.00064 0.00012
Pd19 0.00025 0.00507 -0.00024
Pd20 -0.00025 -0.00109 0.00002
Pd21 0.00009 0.00153 0.00004
Pd22 -0.00104 -0.00179 -0.00235
Pd23 -0.00072 0.00363 0.00137
Pd24 0.00253 -0.00331 -0.00084
Os1 -0.00019 0.00073 0.00015
Os2 -0.00006 -0.00057 0.00056
Os3 0.00062 -0.00014 0.00013
Os4 0.00037 -0.00082 0.00006
Os5 0.00045 0.00403 -0.00011
Os6 0.00036 -0.00165 0.00008
Os7 -0.00002 0.00068 0.00017
Os8 -0.00008 -0.00005 0.00010
Os9 -0.00015 0.00055 -0.00028
Os10 -0.00243 0.00203 -0.00443
Os11 0.00008 -0.00231 0.00008
Os12 -0.00011 -0.00148 -0.00075
Os13 0.00013 0.00070 -0.00029
Os14 -0.00016 0.00102 0.00006
Os15 0.00013 0.00276 0.00007
Os16 0.00054 0.00063 -0.00003
Os17 0.00011 -0.00146 -0.00004
Os18 0.00016 -0.00300 -0.00005
Os19 0.00014 0.00106 0.00019
Os20 0.00325 -0.00196 -0.00189
Os21 -0.01169 0.00128 0.00003
Os22 -0.00023 -0.00168 0.00017
Os23 -0.00099 0.00401 0.00097
Os24 0.00009 0.00377 -0.00034
Os25 0.00020 0.00242 -0.00029
Os26 -0.00039 -0.00172 0.00017
Os27 -0.00029 -0.00028 -0.00008
Os28 0.00011 -0.00032 0.00015
Os29 0.00012 -0.00632 -0.00003
Os30 -0.00032 -0.00018 0.00021
Os31 -0.00011 -0.00160 0.00014
Os32 -0.00025 0.00334 -0.00020
Os33 -0.00130 -0.00390 -0.00115
Os34 -0.00019 0.00219 0.00014
Os35 0.00040 0.00044 0.00002
Os36 -0.00014 -0.00047 -0.00021
Os37 -0.00066 0.00242 -0.00013
Os38 0.00000 0.00012 -0.00001
Os39 0.00010 -0.00053 -0.00009
Os40 -0.00069 -0.00208 0.00092

Pd12 moved by 0.01499 -0.00058 0.00000; energy -623409.058693
Pd1 -0.00215 0.00116 -0.00084
Pd2 -0.00016 -0.00331 0.00003
Pd3 -0.00013 -0.00054 -0.00107
Pd4 -0.00017 -0.00440 -0.00167
Pd5 -0.00019 -0.00328 -0.00029
Pd6 0.00005 0.00191 0.00022
Pd7 -0.00391 0.00167 -0.00727
Pd8 -0.00068 0.00143 0.00032
Pd9 0.02967 -0.00062 -0.01557
Pd10 0.00010 0.00296 0.00143
Pd11 -0.00123 -0.00342 -0.00083
Pd12 -0.14594 0.00398 0.00157
Pd13 0.00188 -0.00144 -0.00027
Pd14 0.04633 -0.00230 0.02286
Pd15 0.04713 -0.00013 0.02499
Pd16 0.00263 0.00242 0.00015
Pd17 0.00037 -0.00059 0.00041
Pd18 -0.00391 -0.00143 -0.00786
Pd19 -0.00010 0.00506 0.00001
Pd20 -0.00128 -0.00100 0.00016
Pd21 0.00023 0.00155 0.00123
Pd22 0.03201 -0.00173 -0.01753
Pd23 -0.00087 0.00369 0.00054
Pd24 -0.00019 -0.00325 -0.00005
Os1 0.00020 0.00079 0.00013
Os2 -0.00007 -0.00062 0.00021
Os3 -0.00004 -0.00016 0.00001
Os4 0.00012 -0.00086 0.00002
Os5 0.00068 0.00404 -0.00003
Os6 0.00006 -0.00172 0.00010
Os7 -0.00017 0.00068 0.00014
Os8 0.00000 -0.00004 0.00036
Os9 0.00003 0.00059 -0.00117
Os10 -0.00010 0.00199 0.00004
Os11 -0.00008 -0.00228 -0.00010
Os12 0.00031 -0.00147 -0.00041
Os13 -0.00001 0.00066 -0.00006
Os14 -0.00004 0.00098 0.00015
Os15 -0.00013 0.00271 0.00037
Os16 0.00034 0.00061 0.00005
Os17 0.00035 -0.00143 0.00002
Os18 0.00040 -0.00305 -0.00027
Os19 -0.00069 0.00109 -0.00002
Os20 -0.00008 -0.00189 -0.00058
Os21 -0.00005 0.00120 0.00080
Os22 -0.00006 -0.00169 0.00006
Os23 -0.00053 0.00401 0.00031
Os24 0.00000 0.00374 -0.00026
Os25 0.00004 0.00251 -0.00021
Os26 -0.00030 -0.00163 0.00012
Os27 0.00000 -0.00030 0.00002
Os28 -0.00037 -0.00040 -0.00008
Os29 0.00010 -0.00640 0.00012
Os30 0.00014 -0.00014 -0.00007
Os31 0.00027 -0.00160 0.00008
Os32 0.00008 0.00337 -0.00002
Os33 0.00056 -0.00390 -0.00012
Os34 -0.00023 0.00226 0.00013
Os35 -0.00021 0.00042 -0.00011
Os36 0.00089 -0.00059 0.00012
Os37 -0.00021 0.00247 -0.00009
Os38 -0.00017 0.00016 -0.00009
Os39 -0.00025 -0.00040 -0.00017
Os40 -0.00025 -0.00210 -0.00019

Pd12 moved by -0.01499 0.00058 0.00000; energy -623409.058685
Pd1 0.00222 0.00092 0.00074
Pd2 0.00001 -0.00332 -0.00005
Pd3 0.00007 -0.00054 0.00112
Pd4 0.00018 -0.00446 0.00146
Pd5 0.00062 -0.00330 0.00028
Pd6 0.00022 0.00189 -0.00037
Pd7 0.00400 0.00316 0.00730
Pd8 0.00050 0.00142 -0.00049
Pd9 -0.03136 -0.00089 0.01665
Pd10 -0.00030 0.00304 -0.00126
Pd11 0.00108 -0.00345 0.00058
Pd12 0.14607 -0.00097 -0.00140
Pd13 -0.00160 -0.00135 -0.00006
Pd14 -0.04865 -0.00096 -0.02431
Pd15 -0.04494 0.00125 -0.02352
Pd16 -0.00226 0.00243 -0.00019
Pd17 0.00011 -0.00072 0.00001
Pd18 0.00382 -0.00004 0.00778
Pd19 0.00030 0.00506 -0.00036
Pd20 0.00123 -0.00109 0.00002
Pd21 -0.00025 0.00164 -0.00119
Pd22 -0.03033 -0.00177 0.01648
Pd23 0.00063 0.00365 -0.00024
Pd24 0.00008 -0.00328 0.00004
Os1 0.00023 0.00071 0.00007
Os2 0.00031 -0.00071 0.00017
Os3 -0.00010 -0.00013 0.00010
Os4 0.00010 -0.00082 0.00024
Os5 -0.00025 0.00407 0.00001
Os6 0.00014 -0.00165 0.00001
Os7 0.00013 0.00057 0.00014
Os8 -0.00017 0.00004 -0.00016
Os9 -0.00036 0.00051 0.00084
Os10 -0.00020 0.00198 -0.00008
Os11 0.00024 -0.00225 -0.00008
Os12 -0.00010 -0.00153 -0.00030
Os13 -0.00013 0.00069 -0.00010
Os14 -0.00016 0.00094 -0.00004
Os15 0.00031 0.00271 0.00000
Os16 0.00020 0.00058 0.00001
Os17 0.00019 -0.00140 0.00002
Os18 0.00043 -0.00304 0.00005
Os19 0.00142 0.00102 0.00005
Os20 -0.00018 -0.00190 0.00029
Os21 -0.00064 0.00121 -0.00030
Os22 -0.00020 -0.00167 0.00003
Os23 0.00036 0.00405 0.00007
Os24 0.00012 0.00373 0.00004
Os25 0.00000 0.00246 -0.00023
Os26 -0.00019 -0.00163 -0.00012
Os27 -0.00006 -0.00031 -0.00014
Os28 -0.00018 -0.00034 -0.00001
Os29 -0.00006 -0.00633 -0.00005
Os30 -0.00069 -0.00020 0.00073
Os31 -0.00035 -0.00144 -0.00033
Os32 -0.00011 0.00332 -0.00004
Os33 -0.00028 -0.00378 0.00015
Os34 0.00007 0.00219 -0.00001
Os35 -0.00021 0.00045 -0.00003
Os36 -0.00089 -0.00050 -0.00053
Os37 -0.00031 0.00249 0.00007
Os38 0.00004 0.00016 0.00003
Os39 -0.00007 -0.00049 0.00000
Os40 0.00018 -0.00209 0.00041

Pd12 moved by -0.00167 0.00000 0.01491; energy -623409.058667
Pd1 -0.00033 0.00108 -0.00286
Pd2 -0.00036 -0.00327 -0.00023
Pd3 -0.00169 -0.00060 0.00100
Pd4 -0.00128 -0.00446 0.00112
Pd5 0.00019 -0.00320 -0.00037
Pd6 -0.00007 0.00191 -0.00013
Pd7 -0.00753 0.00237 0.06436
Pd8 0.00030 0.00144 -0.00011
Pd9 -0.01998 -0.00078 0.00913
Pd10 0.00101 0.00297 0.00234
Pd11 -0.00016 -0.00341 -0.00109
Pd12 0.01774 0.00152 -0.15072
Pd13 -0.00028 -0.00137 -0.00025
Pd14 0.01867 -0.00163 0.00256
Pd15 0.01858 0.00056 0.00218
Pd16 -0.00011 0.00235 -0.00082
Pd17 0.00052 -0.00067 0.00038
Pd18 -0.00684 -0.00075 0.06139
Pd19 0.00022 0.00501 -0.00021
Pd20 0.00000 -0.00111 -0.00081
Pd21 0.00103 0.00164 0.00245
Pd22 -0.01935 -0.00166 0.00955
Pd23 0.00045 0.00368 0.00031
Pd24 0.00001 -0.00334 0.00007
Os1 0.00027 0.00076 0.00004
Os2 0.00008 -0.00062 0.00001
Os3 0.00010 -0.00017 0.00009
Os4 0.00011 -0.00081 0.00020
Os5 0.00036 0.00411 0.00016
Os6 0.00005 -0.00166 0.00011
Os7 0.00014 0.00060 0.00017
Os8 -0.00054 -0.00004 0.00021
Os9 -0.00046 0.00058 -0.00014
Os10 0.00012 0.00193 0.00004
Os11 0.00002 -0.00223 -0.00015
Os12 0.00005 -0.00156 -0.00035
Os13 -0.00008 0.00072 -0.00001
Os14 -0.00009 0.00092 -0.00010
Os15 -0.00017 0.00269 0.00006
Os16 0.00040 0.00055 0.00003
Os17 0.00036 -0.00134 0.00002
Os18 0.00046 -0.00301 -0.00007
Os19 0.00062 0.00104 -0.00015
Os20 -0.00033 -0.00182 -0.00048
Os21 -0.00069 0.00112 0.00056
Os22 -0.00004 -0.00164 0.00012
Os23 -0.00020 0.00409 0.00017
Os24 -0.00011 0.00378 -0.00018
Os25 0.00004 0.00245 -0.00020
Os26 -0.00047 -0.00164 0.00042
Os27 -0.00020 -0.00036 -0.00006
Os28 -0.00021 -0.00034 0.00009
Os29 0.00006 -0.00639 -0.00004
Os30 -0.00008 -0.00014 0.00025
Os31 -0.00009 -0.00151 0.00009
Os32 0.00000 0.00331 -0.00012
Os33 0.00039 -0.00390 0.00033
Os34 -0.00021 0.00223 0.00000
Os35 -0.00019 0.00041 -0.00002
Os36 0.00005 -0.00058 -0.00033
Os37 -0.00033 0.00248 0.00001
Os38 -0.00023 0.00016 -0.00015
Os39 0.00021 -0.00043 0.00002
Os40 0.00010 -0.00199 0.00008

Pd12 moved by 0.00167 0.00000 -0.01491; energy -623409.058633
Pd1 0.00037 0.00101 0.00276
Pd2 0.00018 -0.00336 0.00020
Pd3 0.00155 -0.00048 -0.00091
Pd4 0.00139 -0.00440 -0.00133
Pd5 0.00028 -0.00338 0.00040
Pd6 0.00035 0.00189 -0.00002
Pd7 0.00720 0.00245 -0.06082
Pd8 -0.00051 0.00141 -0.00003
Pd9 0.01923 -0.00072 -0.00884
Pd10 -0.00116 0.00303 -0.00219
Pd11 0.00013 -0.00346 0.00090
Pd12 -0.01775 0.00149 0.15084
Pd13 0.00061 -0.00141 -0.00011
Pd14 -0.01895 -0.00172 -0.00249
Pd15 -0.01837 0.00063 -0.00221
Pd16 0.00039 0.00249 0.00083
Pd17 -0.00003 -0.00063 0.00003
Pd18 0.00723 -0.00071 -0.06498
Pd19 -0.00004 0.00511 -0.00010
Pd20 -0.00016 -0.00097 0.00098
Pd21 -0.00107 0.00155 -0.00240
Pd22 0.02008 -0.00185 -0.00978
Pd23 -0.00061 0.00367 -0.00007
Pd24 -0.00012 -0.00320 -0.00007
Os1 0.00016 0.00075 0.00017
Os2 0.00016 -0.00070 0.00036
Os3 -0.00023 -0.00012 0.00002
Os4 0.00010 -0.00087 0.00006
Os5 0.00008 0.00400 -0.00017
Os6 0.00015 -0.00171 -0.00001
Os7 -0.00018 0.00065 0.00011
Os8 0.00037 0.00004 -0.00001
Os9 0.00010 0.00052 -0.00023
Os10 -0.00044 0.00204 -0.00008
Os11 0.00014 -0.00230 -0.00003
Os12 0.00016 -0.00144 -0.00036
Os13 -0.00006 0.00063 -0.00016
Os14 -0.00012 0.00100 0.00021
Os15 0.00036 0.00274 0.00031
Os16 0.00014 0.00064 0.00003
Os17 0.00018 -0.00148 0.00001
Os18 0.00035 -0.00309 -0.00015
Os19 0.00015 0.00106 0.00016
Os20 0.00005 -0.00197 0.00019
Os21 -0.00004 0.00129 -0.00010
Os22 -0.00022 -0.00173 -0.00002
Os23 0.00003 0.00397 0.00020
Os24 0.00023 0.00369 -0.00004
Os25 -0.00001 0.00252 -0.00024
Os26 0.00001 -0.00162 -0.00042
Os27 0.00014 -0.00025 -0.00006
Os28 -0.00034 -0.00040 -0.00018
Os29 -0.00003 -0.00634 0.00011
Os30 -0.00048 -0.00020 0.00038
Os31 -0.00001 -0.00153 -0.00033
Os32 -0.00003 0.00338 0.00006
Os33 -0.00011 -0.00379 -0.00031
Os34 0.00005 0.00223 0.00012
Os35 -0.00023 0.00047 -0.00011
Os36 0.00000 -0.00051 -0.00007
Os37 -0.00018 0.00249 -0.00002
Os38 0.00009 0.00016 0.00009
Os39 -0.00053 -0.00047 -0.00020
Os40 -0.00018 -0.00220 0.00014

Pd13 moved by 0.01499 -0.00058 0.00000; energy -623409.058459
Pd1 -0.00036 0.00099 -0.00009
Pd2 -0.00244 -0.00331 -0.00020
Pd3 0.00027 -0.00048 0.00151
Pd4 -0.00004 -0.00442 -0.00005
Pd5 0.00024 -0.00327 0.00006
Pd6 0.00017 0.00190 -0.00001
Pd7 -0.00016 0.00239 0.00013
Pd8 -0.00203 0.00063 -0.00808
Pd9 0.04323 -0.00134 0.02374
Pd10 -0.00008 0.00305 -0.00004
Pd11 -0.00033 -0.00347 -0.00023
Pd12 0.00178 0.00149 -0.00018
Pd13 -0.17623 0.00148 0.00196
Pd14 0.02943 -0.00160 -0.01699
Pd15 0.00027 0.00057 0.00003
Pd16 0.00014 0.00245 0.00007
Pd17 0.00018 -0.00060 0.00010
Pd18 -0.00048 -0.00068 0.00027
Pd19 0.00100 0.00507 0.00239
Pd20 -0.00370 -0.00176 -0.01088
Pd21 0.00053 0.00160 -0.00139
Pd22 -0.00026 -0.00174 0.00020
Pd23 0.00001 0.00364 -0.00010
Pd24 -0.00010 -0.00328 0.00005
Os1 0.00083 0.00078 0.00023
Os2 0.00009 -0.00066 0.00025
Os3 -0.00013 -0.00017 0.00021
Os4 -0.00018 -0.00081 0.00008
Os5 0.00493 0.00413 -0.00426
Os6 0.00000 -0.00169 0.00002
Os7 -0.00060 0.00062 -0.00001
Os8 0.00069 -0.00001 0.00049
Os9 0.00259 0.00057 -0.00111
Os10 -0.00023 0.00196 0.00015
Os11 0.00035 -0.00231 -0.00016
Os12 0.00040 -0.00143 -0.00023
Os13 -0.00034 0.00068 -0.00026
Os14 -0.00024 0.00097 0.00008
Os15 0.00508 0.00262 0.00174
Os16 0.00000 0.00062 -0.00007
Os17 -0.00077 -0.00139 0.00026
Os18 0.00172 -0.00302 -0.00094
Os19 0.02471 0.00105 -0.00879
Os20 -0.00008 -0.00182 -0.00027
Os21 -0.00041 0.00111 0.00025
Os22 0.00039 -0.00169 -0.00005
Os23 -0.00014 0.00401 0.00003
Os24 0.00039 0.00370 -0.00016
Os25 -0.00034 0.00252 -0.00022
Os26 0.01458 -0.00179 0.00754
Os27 -0.00020 -0.00025 -0.00001
Os28 0.00025 -0.00042 -0.00018
Os29 -0.00157 -0.00645 0.00006
Os30 0.05800 -0.00080 0.01349
Os31 0.00005 -0.00161 -0.00006
Os32 -0.00025 0.00333 0.00003
Os33 0.00028 -0.00379 0.00001
Os34 -0.00013 0.00222 0.00005
Os35 -0.00021 0.00042 0.00001
Os36 -0.00001 -0.00063 -0.00096
Os37 0.00033 0.00249 -0.00001
Os38 -0.00136 0.00015 -0.00005
Os39 0.00061 -0.00040 0.00058
Os40 -0.00008 -0.00209 -0.00005

Pd13 moved by -0.01499 0.00058 0.00000; energy -623409.058460
Pd1 0.00040 0.00109 -0.00002
Pd2 0.00229 -0.00332 0.00019
Pd3 -0.00036 -0.00060 -0.00149
Pd4 0.00005 -0.00444 -0.00008
Pd5 0.00019 -0.00331 -0.00004
Pd6 0.00010 0.00191 -0.00014
Pd7 0.00009 0.00244 -0.00015
Pd8 0.00188 0.00222 0.00772
Pd9 -0.04086 -0.00023 -0.02231
Pd10 -0.00011 0.00295 0.00018
Pd11 0.00022 -0.00341 0.00001
Pd12 -0.00170 0.00152 0.00033
Pd13 0.17959 -0.00431 -0.00200
Pd14 -0.02760 -0.00172 0.01599
Pd15 -0.00039 0.00063 -0.00004
Pd16 0.00012 0.00239 -0.00011
Pd17 0.00031 -0.00071 0.00032
Pd18 0.00049 -0.00077 -0.00025
Pd19 -0.00081 0.00505 -0.00267
Pd20 0.00333 -0.00034 0.01133
Pd21 -0.00059 0.00159 0.00137
Pd22 0.00021 -0.00177 -0.00016
Pd23 -0.00015 0.00370 0.00036
Pd24 0.00000 -0.00325 -0.00007
Os1 -0.00039 0.00072 -0.00002
Os2 0.00015 -0.00066 0.00013
Os3 -0.00001 -0.00012 -0.00010
Os4 0.00040 -0.00087 0.00018
Os5 -0.00471 0.00399 0.00439
Os6 0.00019 -0.00168 0.00009
Os7 0.00056 0.00063 0.00029
Os8 -0.00082 0.00001 -0.00028
Os9 -0.00299 0.00054 0.00063
Os10 -0.00007 0.00201 -0.00018
Os11 -0.00017 -0.00222 -0.00003
Os12 -0.00019 -0.00157 -0.00048
Os13 0.00018 0.00068 0.00010
Os14 0.00005 0.00095 0.00003
Os15 -0.00525 0.00280 -0.00133
Os16 0.00051 0.00058 0.00013
Os17 0.00131 -0.00143 -0.00024
Os18 -0.00084 -0.00308 0.00072
Os19 -0.02617 0.00103 0.01013
Os20 -0.00019 -0.00197 -0.00002
Os21 -0.00030 0.00130 0.00022
Os22 -0.00065 -0.00168 0.00015
Os23 -0.00004 0.00405 0.00033
Os24 -0.00028 0.00377 -0.00006
Os25 0.00039 0.00244 -0.00022
Os26 -0.01541 -0.00146 -0.00773
Os27 0.00009 -0.00036 -0.00012
Os28 -0.00077 -0.00032 0.00010
Os29 0.00167 -0.00628 0.00003
Os30 -0.06232 0.00056 -0.01480
Os31 -0.00013 -0.00143 -0.00020
Os32 0.00022 0.00336 -0.00009
Os33 -0.00001 -0.00390 0.00000
Os34 -0.00003 0.00223 0.00007
Os35 -0.00020 0.00045 -0.00013
Os36 0.00003 -0.00046 0.00056
Os37 -0.00085 0.00247 -0.00001
Os38 0.00126 0.00017 -0.00001
Os39 -0.00092 -0.00050 -0.00077
Os40 0.00001 -0.00210 0.00028

Pd13 moved by -0.00167 0.00000 0.01491; energy -623409.058462
Pd1 0.00019 0.00103 -0.00010
Pd2 -0.00041 -0.00322 -0.00084
Pd3 0.00120 -0.00056 0.00221
Pd4 0.00007 -0.00436 0.00006
Pd5 0.00028 -0.00333 0.00013
Pd6 0.00017 0.00194 -0.00008
Pd7 0.00024 0.00250 -0.00058
Pd8 -0.00921 0.00135 0.07292
Pd9 0.01464 -0.00078 0.00262
Pd10 -0.00018 0.00295 0.00002
Pd11 -0.00005 -0.00349 -0.00014
Pd12 -0.00030 0.00149 0.00002
Pd13 0.02210 -0.00128 -0.17521
Pd14 -0.01588 -0.00163 0.00687
Pd15 -0.00013 0.00067 -0.00013
Pd16 0.00012 0.00243 0.00003
Pd17 0.00020 -0.00067 0.00022
Pd18 -0.00015 -0.00075 -0.00048
Pd19 0.00216 0.00500 0.00382
Pd20 -0.00992 -0.00117 0.07461
Pd21 -0.00085 0.00163 0.00114
Pd22 0.00034 -0.00182 0.00003
Pd23 -0.00017 0.00371 0.00031
Pd24 0.00006 -0.00334 -0.00004
Os1 0.00014 0.00076 -0.00005
Os2 -0.00001 -0.00073 0.00023
Os3 0.00039 -0.00008 0.00002
Os4 -0.00026 -0.00087 0.00015
Os5 -0.00282 0.00404 0.00262
Os6 0.00028 -0.00170 -0.00009
Os7 0.00006 0.00063 0.00052
Os8 -0.00132 0.00005 -0.00028
Os9 -0.00384 0.00058 0.00280
Os10 0.00008 0.00205 -0.00004
Os11 -0.00056 -0.00228 0.00008
Os12 0.00003 -0.00147 -0.00053
Os13 0.00002 0.00061 0.00023
Os14 -0.00001 0.00098 -0.00005
Os15 -0.00090 0.00269 0.00356
Os16 0.00123 0.00060 0.00021
Os17 0.00043 -0.00142 -0.00025
Os18 0.00049 -0.00304 0.00021
Os19 -0.01533 0.00101 0.00443
Os20 -0.00053 -0.00207 -0.00004
Os21 -0.00024 0.00122 0.00022
Os22 -0.00018 -0.00164 -0.00004
Os23 -0.00051 0.00400 0.00031
Os24 0.00009 0.00375 -0.00015
Os25 0.00028 0.00245 -0.00031
Os26 0.00374 -0.00155 0.00127
Os27 -0.00043 -0.00033 -0.00019
Os28 0.00081 -0.00036 0.00029
Os29 -0.00113 -0.00642 -0.00032
Os30 0.01557 -0.00020 -0.00048
Os31 -0.00005 -0.00137 -0.00020
Os32 0.00001 0.00334 -0.00024
Os33 0.00041 -0.00379 -0.00015
Os34 -0.00020 0.00224 0.00013
Os35 -0.00008 0.00043 0.00006
Os36 0.00042 -0.00047 -0.00166
Os37 -0.00033 0.00245 -0.00015
Os38 -0.00070 0.00019 -0.00015
Os39 0.00051 -0.00048 0.00044
Os40 -0.00007 -0.00209 0.00016

Pd13 moved by 0.00167 0.00000 -0.01491; energy -623409.058469
Pd1 -0.00014 0.00105 -0.00003
Pd2 0.00032 -0.00342 0.00085
Pd3 -0.00126 -0.00052 -0.00217
Pd4 -0.00004 -0.00450 -0.00019
Pd5 0.00015 -0.00325 -0.00012
Pd6 0.00011 0.00187 -0.00007
Pd7 -0.00026 0.00232 0.00054
Pd8 0.00858 0.00149 -0.06900
Pd9 -0.01435 -0.00072 -0.00257
Pd10 0.00000 0.00306 0.00013
Pd11 -0.00005 -0.00338 -0.00009
Pd12 0.00029 0.00152 0.00012
Pd13 -0.02151 -0.00151 0.17475
Pd14 0.01658 -0.00171 -0.00703
Pd15 0.00000 0.00053 0.00013
Pd16 0.00015 0.00241 -0.00007
Pd17 0.00029 -0.00063 0.00019
Pd18 0.00023 -0.00071 0.00047
Pd19 -0.00204 0.00511 -0.00422
Pd20 0.01034 -0.00092 -0.07860
Pd21 0.00087 0.00156 -0.00114
Pd22 -0.00041 -0.00169 0.00001
Pd23 0.00003 0.00363 -0.00005
Pd24 -0.00016 -0.00320 0.00003
Os1 0.00030 0.00075 0.00026
Os2 0.00025 -0.00059 0.00014
Os3 -0.00053 -0.00021 0.00009
Os4 0.00047 -0.00081 0.00011
Os5 0.00319 0.00408 -0.00260
Os6 -0.00007 -0.00167 0.00019
Os7 -0.00011 0.00062 -0.00023
Os8 0.00114 -0.00005 0.00048
Os9 0.00335 0.00052 -0.00305
Os10 -0.00039 0.00192 0.00001
Os11 0.00072 -0.00225 -0.00027
Os12 0.00018 -0.00153 -0.00017
Os13 -0.00015 0.00075 -0.00040
Os14 -0.00020 0.00094 0.00016
Os15 0.00114 0.00273 -0.00317
Os16 -0.00066 0.00060 -0.00014
Os17 0.00009 -0.00140 0.00028
Os18 0.00034 -0.00305 -0.00040
Os19 0.01521 0.00109 -0.00417
Os20 0.00026 -0.00172 -0.00026
Os21 -0.00048 0.00118 0.00026
Os22 -0.00007 -0.00173 0.00012
Os23 0.00035 0.00406 0.00005
Os24 0.00003 0.00372 -0.00007
Os25 -0.00026 0.00251 -0.00014
Os26 -0.00407 -0.00171 -0.00118
Os27 0.00037 -0.00028 0.00008
Os28 -0.00136 -0.00038 -0.00041
Os29 0.00113 -0.00631 0.00040
Os30 -0.01651 -0.00014 0.00116
Os31 -0.00005 -0.00167 -0.00005
Os32 -0.00004 0.00335 0.00018
Os33 -0.00013 -0.00390 0.00018
Os34 0.00004 0.00221 -0.00001
Os35 -0.00035 0.00045 -0.00019
Os36 -0.00037 -0.00062 0.00119
Os37 -0.00016 0.00252 0.00015
Os38 0.00052 0.00013 0.00008
Os39 -0.00080 -0.00041 -0.00059
Os40 -0.00001 -0.00210 0.00006

Pd14 moved by 0.01499 -0.00058 0.00000; energy -623409.058611
Pd1 -0.00011 0.00110 -0.00171
Pd2 0.00028 -0.00331 0.00171
Pd3 -0.00170 -0.00049 -0.00049
Pd4 -0.00112 -0.00439 0.00047
Pd5 -0.00006 -0.00328 -0.00002
Pd6 0.00006 0.00191 -0.00017
Pd7 0.00030 0.00237 0.00147
Pd8 0.00013 0.00141 -0.00142
Pd9 -0.00414 -0.00151 -0.00751
Pd10 -0.00032 0.00296 -0.00006
Pd11 -0.00015 -0.00344 -0.00015
Pd12 0.04865 0.00084 0.02504
Pd13 0.02779 -0.00135 -0.01279
Pd14 -0.14763 0.00093 0.00046
Pd15 -0.00102 0.00067 -0.00033
Pd16 0.00036 0.00247 -0.00030
Pd17 0.00023 -0.00068 0.00014
Pd18 0.03201 -0.00074 -0.01716
Pd19 0.00061 0.00508 -0.00043
Pd20 0.04485 -0.00173 0.02064
Pd21 -0.00415 0.00089 -0.00837
Pd22 0.00230 -0.00176 0.00014
Pd23 0.00005 0.00365 0.00041
Pd24 -0.00014 -0.00325 0.00007
Os1 0.00049 0.00074 0.00001
Os2 0.00007 -0.00070 0.00036
Os3 -0.00019 -0.00013 0.00003
Os4 0.00004 -0.00082 0.00018
Os5 0.00106 0.00403 -0.00076
Os6 0.00023 -0.00168 0.00016
Os7 -0.00044 0.00062 0.00011
Os8 0.00024 0.00003 0.00003
Os9 -0.00051 0.00056 0.00003
Os10 -0.00003 0.00193 -0.00030
Os11 0.00009 -0.00226 -0.00007
Os12 0.00022 -0.00147 -0.00047
Os13 -0.00001 0.00063 -0.00015
Os14 -0.00029 0.00092 -0.00005
Os15 -0.00084 0.00268 -0.00035
Os16 0.00011 0.00063 -0.00009
Os17 0.00042 -0.00144 0.00001
Os18 0.00067 -0.00305 -0.00018
Os19 -0.00065 0.00112 0.00084
Os20 -0.00011 -0.00184 0.00007
Os21 -0.00002 0.00121 0.00031
Os22 -0.00032 -0.00169 -0.00008
Os23 -0.00015 0.00400 0.00045
Os24 0.00012 0.00377 -0.00011
Os25 0.00016 0.00252 -0.00010
Os26 -0.00126 -0.00157 -0.00041
Os27 0.00007 -0.00033 0.00006
Os28 -0.00031 -0.00037 -0.00003
Os29 -0.00013 -0.00636 0.00024
Os30 0.00454 -0.00024 0.00033
Os31 -0.00002 -0.00156 -0.00029
Os32 0.00007 0.00338 -0.00002
Os33 0.00014 -0.00383 -0.00013
Os34 -0.00010 0.00220 0.00008
Os35 -0.00018 0.00043 -0.00005
Os36 0.00043 -0.00056 0.00063
Os37 -0.00043 0.00249 -0.00005
Os38 0.00002 0.00017 -0.00001
Os39 -0.00008 -0.00048 -0.00009
Os40 -0.00022 -0.00205 0.00018

Pd14 moved by -0.01499 0.00058 0.00000; energy -623409.058746
Pd1 0.00010 0.00099 0.00157
Pd2 -0.00043 -0.00332 -0.00175
Pd3 0.00165 -0.00059 0.00052
Pd4 0.00107 -0.00447 -0.00059
Pd5 0.00047 -0.00330 0.00005
Pd6 0.00022 0.00190 0.00002
Pd7 -0.00033 0.00245 -0.00149
Pd8 -0.00034 0.00144 0.00129
Pd9 0.00428 0.00002 0.00751
Pd10 0.00013 0.00304 0.00020
Pd11 0.00005 -0.00343 -0.00008
Pd12 -0.04633 0.00210 -0.02345
Pd13 -0.02924 -0.00145 0.01348
Pd14 0.14825 -0.00428 -0.00040
Pd15 0.00083 0.00053 0.00031
Pd16 -0.00009 0.00237 0.00024
Pd17 0.00026 -0.00063 0.00027
Pd18 -0.03019 -0.00070 0.01608
Pd19 -0.00044 0.00503 0.00007
Pd20 -0.04742 -0.00028 -0.02184
Pd21 0.00395 0.00228 0.00841
Pd22 -0.00226 -0.00175 -0.00010
Pd23 -0.00017 0.00369 -0.00015
Pd24 0.00004 -0.00328 -0.00008
Os1 -0.00007 0.00076 0.00019
Os2 0.00016 -0.00063 0.00002
Os3 0.00005 -0.00016 0.00008
Os4 0.00017 -0.00086 0.00009
Os5 -0.00066 0.00409 0.00076
Os6 -0.00003 -0.00168 -0.00006
Os7 0.00039 0.00063 0.00017
Os8 -0.00039 -0.00003 0.00018
Os9 0.00017 0.00054 -0.00039
Os10 -0.00028 0.00203 0.00027
Os11 0.00008 -0.00227 -0.00012
Os12 -0.00001 -0.00153 -0.00024
Os13 -0.00013 0.00072 -0.00001
Os14 0.00008 0.00100 0.00016
Os15 0.00103 0.00274 0.00076
Os16 0.00044 0.00057 0.00015
Os17 0.00012 -0.00139 0.00003
Os18 0.00013 -0.00304 -0.00005
Os19 0.00143 0.00099 -0.00082
Os20 -0.00015 -0.00195 -0.00036
Os21 -0.00069 0.00119 0.00015
Os22 0.00006 -0.00168 0.00017
Os23 -0.00003 0.00406 -0.00008
Os24 0.00000 0.00370 -0.00011
Os25 -0.00013 0.00244 -0.00035
Os26 0.00083 -0.00169 0.00042
Os27 -0.00013 -0.00028 -0.00018
Os28 -0.00025 -0.00037 -0.00007
Os29 0.00016 -0.00637 -0.00016
Os30 -0.00535 -0.00010 0.00030
Os31 -0.00007 -0.00148 0.00003
Os32 -0.00010 0.00331 -0.00004
Os33 0.00014 -0.00385 0.00015
Os34 -0.00006 0.00225 0.00004
Os35 -0.00024 0.00045 -0.00008
Os36 -0.00039 -0.00053 -0.00107
Os37 -0.00009 0.00248 0.00003
Os38 -0.00016 0.00015 -0.00006
Os39 -0.00023 -0.00042 -0.00009
Os40 0.00015 -0.00215 0.00005

Pd14 moved by -0.00167 0.00000 0.01491; energy -623409.058583
Pd1 -0.00111 0.00106 0.00106
Pd2 0.00175 -0.00337 0.00280
Pd3 -0.00033 -0.00047 -0.00123
Pd4 0.00062 -0.00435 -0.00049
Pd5 0.00046 -0.00327 0.00001
Pd6 0.00016 0.00198 -0.00015
Pd7 0.00104 0.00243 0.00212
Pd8 -0.00147 0.00140 0.00094
Pd9 -0.00817 -0.00072 0.06614
Pd10 -0.00015 0.00289 0.00027
Pd11 -0.00021 -0.00344 0.00031
Pd12 0.01830 0.00148 0.00251
Pd13 -0.01980 -0.00137 0.00651
Pd14 0.01700 -0.00168 -0.15329
Pd15 -0.00037 0.00068 -0.00079
Pd16 -0.00009 0.00242 0.00003
Pd17 0.00038 -0.00066 -0.00005
Pd18 -0.01952 -0.00069 0.00930
Pd19 0.00060 0.00511 -0.00075
Pd20 0.01858 -0.00099 0.00418
Pd21 -0.00606 0.00151 0.06118
Pd22 -0.00021 -0.00184 -0.00085
Pd23 0.00012 0.00359 -0.00008
Pd24 -0.00008 -0.00324 0.00000
Os1 -0.00020 0.00077 0.00004
Os2 0.00022 -0.00070 0.00009
Os3 -0.00003 -0.00017 -0.00004
Os4 0.00021 -0.00086 0.00010
Os5 -0.00074 0.00408 -0.00005
Os6 0.00011 -0.00173 0.00001
Os7 0.00017 0.00065 0.00009
Os8 0.00018 -0.00004 -0.00016
Os9 -0.00033 0.00053 -0.00079
Os10 -0.00042 0.00200 -0.00004
Os11 0.00011 -0.00230 -0.00007
Os12 -0.00015 -0.00148 -0.00029
Os13 -0.00014 0.00072 0.00001
Os14 0.00001 0.00097 0.00006
Os15 -0.00033 0.00260 0.00070
Os16 0.00034 0.00063 0.00005
Os17 0.00028 -0.00148 -0.00009
Os18 0.00046 -0.00298 0.00009
Os19 0.00131 0.00114 -0.00044
Os20 0.00007 -0.00196 -0.00010
Os21 -0.00047 0.00114 0.00063
Os22 0.00003 -0.00170 0.00007
Os23 0.00010 0.00399 0.00012
Os24 -0.00020 0.00375 -0.00010
Os25 0.00009 0.00253 -0.00026
Os26 -0.00004 -0.00154 -0.00017
Os27 -0.00015 -0.00029 -0.00008
Os28 -0.00047 -0.00039 0.00002
Os29 -0.00015 -0.00634 -0.00012
Os30 -0.00127 -0.00027 0.00050
Os31 -0.00004 -0.00150 -0.00011
Os32 0.00006 0.00332 0.00007
Os33 0.00007 -0.00376 -0.00014
Os34 -0.00001 0.00216 0.00014
Os35 -0.00021 0.00047 -0.00009
Os36 0.00030 -0.00053 0.00062
Os37 -0.00038 0.00252 0.00001
Os38 0.00024 0.00017 0.00013
Os39 -0.00021 -0.00047 -0.00017
Os40 0.00016 -0.00211 0.00007

Pd14 moved by 0.00167 0.00000 -0.01491; energy -623409.058684
Pd1 0.00119 0.00103 -0.00123
Pd2 -0.00193 -0.00326 -0.00281
Pd3 0.00028 -0.00061 0.00132
Pd4 -0.00063 -0.00451 0.00035
Pd5 -0.00002 -0.00330 0.00003
Pd6 0.00012 0.00182 -0.00001
Pd7 -0.00103 0.00239 -0.00213
Pd8 0.00120 0.00144 -0.00105
Pd9 0.00785 -0.00078 -0.06240
Pd10 0.00001 0.00311 -0.00013
Pd11 0.00013 -0.00344 -0.00053
Pd12 -0.01801 0.00153 -0.00239
Pd13 0.01934 -0.00142 -0.00664
Pd14 -0.01683 -0.00164 0.15302
Pd15 0.00030 0.00052 0.00079
Pd16 0.00037 0.00243 -0.00006
Pd17 0.00011 -0.00064 0.00047
Pd18 0.02036 -0.00077 -0.00952
Pd19 -0.00042 0.00501 0.00040
Pd20 -0.01903 -0.00110 -0.00389
Pd21 0.00636 0.00168 -0.06472
Pd22 0.00015 -0.00167 0.00090
Pd23 -0.00026 0.00375 0.00035
Pd24 -0.00003 -0.00329 -0.00001
Os1 0.00062 0.00073 0.00017
Os2 0.00001 -0.00063 0.00029
Os3 -0.00011 -0.00011 0.00015
Os4 0.00001 -0.00082 0.00017
Os5 0.00119 0.00404 0.00004
Os6 0.00009 -0.00163 0.00009
Os7 -0.00021 0.00059 0.00019
Os8 -0.00033 0.00004 0.00037
Os9 -0.00009 0.00057 0.00039
Os10 0.00011 0.00197 0.00001
Os11 0.00006 -0.00224 -0.00011
Os12 0.00036 -0.00153 -0.00042
Os13 0.00001 0.00064 -0.00017
Os14 -0.00021 0.00095 0.00005
Os15 0.00050 0.00283 -0.00030
Os16 0.00020 0.00056 0.00001
Os17 0.00027 -0.00134 0.00013
Os18 0.00035 -0.00312 -0.00032
Os19 -0.00055 0.00096 0.00049
Os20 -0.00033 -0.00183 -0.00019
Os21 -0.00027 0.00127 -0.00017
Os22 -0.00029 -0.00167 0.00002
Os23 -0.00028 0.00407 0.00025
Os24 0.00032 0.00372 -0.00012
Os25 -0.00006 0.00244 -0.00018
Os26 -0.00043 -0.00172 0.00018
Os27 0.00008 -0.00032 -0.00004
Os28 -0.00007 -0.00035 -0.00011
Os29 0.00017 -0.00639 0.00019
Os30 0.00071 -0.00007 0.00011
Os31 -0.00006 -0.00155 -0.00014
Os32 -0.00009 0.00337 -0.00013
Os33 0.00022 -0.00392 0.00016
Os34 -0.00016 0.00229 -0.00002
Os35 -0.00021 0.00041 -0.00005
Os36 -0.00026 -0.00056 -0.00101
Os37 -0.00014 0.00244 -0.00001
Os38 -0.00038 0.00016 -0.00020
Os39 -0.00008 -0.00043 -0.00001
Os40 -0.00024 -0.00208 0.00016

Pd15 moved by 0.01499 -0.00058 0.00000; energy -623409.058783
Pd1 -0.00016 0.00105 -0.00159
Pd2 -0.00039 -0.00332 -0.00022
Pd3 -0.00121 -0.00047 0.00051
Pd4 -0.00156 -0.00440 -0.00058
Pd5 0.00085 -0.00337 0.00159
Pd6 0.00002 0.00191 -0.00036
Pd7 0.03032 0.00241 -0.01586
Pd8 -0.00016 0.00139 0.00017
Pd9 0.00214 -0.00077 0.00016
Pd10 -0.00404 0.00225 -0.00793
Pd11 0.04268 -0.00400 0.02107
Pd12 0.04488 0.00090 0.02307
Pd13 0.00051 -0.00133 -0.00019
Pd14 -0.00087 -0.00163 -0.00043
Pd15 -0.14099 0.00305 0.00249
Pd16 0.03071 0.00264 -0.01672
Pd17 0.00254 -0.00071 0.00124
Pd18 0.00041 -0.00073 0.00120
Pd19 0.00028 0.00505 -0.00009
Pd20 -0.00001 -0.00106 0.00009
Pd21 -0.00031 0.00155 -0.00001
Pd22 -0.00434 -0.00251 -0.00657
Pd23 -0.00018 0.00371 -0.00084
Pd24 0.00031 -0.00336 -0.00086
Os1 0.00027 0.00073 0.00010
Os2 -0.00016 -0.00066 0.00029
Os3 0.00012 -0.00011 -0.00018
Os4 -0.00001 -0.00083 0.00011
Os5 0.00040 0.00410 -0.00009
Os6 0.00005 -0.00167 -0.00007
Os7 -0.00002 0.00061 0.00001
Os8 -0.00019 0.00000 0.00015
Os9 -0.00033 0.00052 -0.00007
Os10 0.00104 0.00194 0.00102
Os11 -0.00012 -0.00224 -0.00017
Os12 0.00050 -0.00156 -0.00028
Os13 -0.00008 0.00069 -0.00014
Os14 -0.00008 0.00094 0.00021
Os15 -0.00002 0.00266 0.00031
Os16 0.00052 0.00059 0.00017
Os17 0.00020 -0.00138 0.00006
Os18 0.00033 -0.00307 -0.00007
Os19 0.00057 0.00113 -0.00007
Os20 -0.00095 -0.00192 -0.00054
Os21 -0.00185 0.00127 0.00084
Os22 0.00009 -0.00166 0.00017
Os23 -0.00001 0.00405 -0.00028
Os24 0.00009 0.00375 0.00007
Os25 -0.00021 0.00247 -0.00041
Os26 0.00007 -0.00161 0.00003
Os27 -0.00021 -0.00031 -0.00008
Os28 -0.00021 -0.00035 -0.00007
Os29 -0.00003 -0.00638 -0.00002
Os30 -0.00060 -0.00021 0.00004
Os31 -0.00026 -0.00152 -0.00088
Os32 0.00012 0.00336 -0.00008
Os33 0.00037 -0.00384 0.00032
Os34 -0.00014 0.00221 0.00017
Os35 -0.00031 0.00044 0.00007
Os36 0.00005 -0.00052 -0.00021
Os37 -0.00016 0.00245 0.00001
Os38 -0.00030 0.00016 0.00002
Os39 0.00004 -0.00049 -0.00004
Os40 -0.00004 -0.00200 0.00022

Pd15 moved by -0.01499 0.00058 0.00000; energy -623409.058686
Pd1 0.00024 0.00104 0.00153
Pd2 0.00027 -0.00331 0.00018
Pd3 0.00121 -0.00060 -0.00052
Pd4 0.00158 -0.00446 0.00041
Pd5 -0.00043 -0.00321 -0.00154
Pd6 0.00026 0.00189 0.00021
Pd7 -0.03208 0.00240 0.01691
Pd8 -0.00009 0.00145 -0.00031
Pd9 -0.00220 -0.00073 -0.00011
Pd10 0.00403 0.00375 0.00808
Pd11 -0.04049 -0.00294 -0.01990
Pd12 -0.04719 0.00218 -0.02442
Pd13 -0.00015 -0.00146 -0.00013
Pd14 0.00098 -0.00171 0.00046
Pd15 0.14071 -0.00186 -0.00237
Pd16 -0.02867 0.00222 0.01559
Pd17 -0.00200 -0.00060 -0.00081
Pd18 -0.00034 -0.00073 -0.00124
Pd19 -0.00007 0.00506 -0.00025
Pd20 -0.00009 -0.00102 0.00012
Pd21 0.00029 0.00164 0.00007
Pd22 0.00416 -0.00101 0.00658
Pd23 0.00003 0.00363 0.00107
Pd24 -0.00045 -0.00317 0.00082
Os1 0.00016 0.00077 0.00010
Os2 0.00041 -0.00066 0.00009
Os3 -0.00027 -0.00018 0.00028
Os4 0.00023 -0.00084 0.00016
Os5 0.00004 0.00402 0.00008
Os6 0.00014 -0.00169 0.00018
Os7 -0.00003 0.00063 0.00026
Os8 0.00002 0.00000 0.00006
Os9 -0.00005 0.00058 -0.00031
Os10 -0.00130 0.00202 -0.00104
Os11 0.00030 -0.00229 -0.00001
Os12 -0.00030 -0.00145 -0.00042
Os13 -0.00005 0.00066 -0.00002
Os14 -0.00013 0.00098 -0.00009
Os15 0.00022 0.00276 0.00007
Os16 0.00002 0.00060 -0.00011
Os17 0.00033 -0.00145 -0.00002
Os18 0.00049 -0.00303 -0.00015
Os19 0.00018 0.00097 0.00010
Os20 0.00068 -0.00188 0.00023
Os21 0.00108 0.00115 -0.00035
Os22 -0.00036 -0.00170 -0.00008
Os23 -0.00016 0.00402 0.00064
Os24 0.00002 0.00372 -0.00030
Os25 0.00025 0.00250 -0.00003
Os26 -0.00056 -0.00166 -0.00003
Os27 0.00015 -0.00030 -0.00004
Os28 -0.00033 -0.00040 -0.00003
Os29 0.00006 -0.00635 0.00009
Os30 0.00004 -0.00013 0.00060
Os31 0.00020 -0.00152 0.00061
Os32 -0.00016 0.00333 0.00002
Os33 -0.00010 -0.00384 -0.00029
Os34 -0.00002 0.00224 -0.00005
Os35 -0.00010 0.00044 -0.00020
Os36 0.00000 -0.00057 -0.00021
Os37 -0.00036 0.00252 -0.00002
Os38 0.00017 0.00017 -0.00009
Os39 -0.00035 -0.00041 -0.00014
Os40 -0.00006 -0.00219 0.00002

Pd15 moved by -0.00167 0.00000 0.01491; energy -623409.058710
Pd1 -0.00160 0.00111 0.00125
Pd2 -0.00003 -0.00333 0.00024
Pd3 0.00074 -0.00053 -0.00028
Pd4 -0.00028 -0.00442 -0.00201
Pd5 0.00128 -0.00323 0.00162
Pd6 0.00055 0.00191 -0.00032
Pd7 -0.02097 0.00254 0.00912
Pd8 0.00004 0.00139 -0.00013
Pd9 -0.00035 -0.00079 -0.00060
Pd10 -0.00621 0.00290 0.06606
Pd11 0.01779 -0.00331 -0.00028
Pd12 0.01883 0.00145 0.00234
Pd13 0.00018 -0.00137 -0.00030
Pd14 -0.00021 -0.00162 -0.00076
Pd15 0.01806 0.00042 -0.14857
Pd16 -0.01906 0.00241 0.00810
Pd17 -0.00019 -0.00065 0.00083
Pd18 0.00127 -0.00079 0.00221
Pd19 0.00012 0.00507 -0.00001
Pd20 -0.00011 -0.00106 0.00015
Pd21 -0.00005 0.00159 0.00021
Pd22 -0.00761 -0.00162 0.05988
Pd23 -0.00128 0.00358 0.00123
Pd24 -0.00040 -0.00321 -0.00004
Os1 0.00022 0.00074 0.00012
Os2 0.00009 -0.00056 0.00014
Os3 0.00009 -0.00015 -0.00001
Os4 -0.00006 -0.00079 0.00005
Os5 0.00032 0.00407 -0.00006
Os6 0.00020 -0.00165 0.00006
Os7 -0.00011 0.00066 0.00008
Os8 -0.00001 -0.00006 0.00018
Os9 -0.00023 0.00058 -0.00028
Os10 -0.00062 0.00203 -0.00006
Os11 0.00000 -0.00226 -0.00003
Os12 0.00023 -0.00152 -0.00010
Os13 -0.00002 0.00066 -0.00001
Os14 -0.00006 0.00097 0.00001
Os15 0.00031 0.00277 0.00011
Os16 0.00035 0.00058 -0.00005
Os17 0.00017 -0.00142 0.00004
Os18 0.00040 -0.00306 -0.00013
Os19 0.00020 0.00104 -0.00010
Os20 -0.00021 -0.00195 -0.00023
Os21 0.00013 0.00117 0.00073
Os22 -0.00011 -0.00172 0.00005
Os23 -0.00007 0.00399 0.00008
Os24 0.00006 0.00373 -0.00014
Os25 0.00010 0.00245 -0.00019
Os26 -0.00013 -0.00182 0.00009
Os27 0.00010 -0.00026 0.00000
Os28 -0.00033 -0.00043 -0.00002
Os29 0.00004 -0.00627 0.00013
Os30 -0.00038 -0.00014 0.00044
Os31 0.00045 -0.00154 -0.00050
Os32 -0.00003 0.00331 0.00002
Os33 0.00000 -0.00384 -0.00002
Os34 0.00007 0.00222 0.00008
Os35 -0.00040 0.00045 -0.00017
Os36 -0.00006 -0.00049 -0.00019
Os37 -0.00029 0.00247 -0.00005
Os38 -0.00012 0.00014 0.00003
Os39 -0.00020 -0.00043 -0.00026
Os40 -0.00059 -0.00211 0.00023

Pd15 moved by 0.00167 0.00000 -0.01491; energy -623409.058626
Pd1 0.00159 0.00098 -0.00129
Pd2 -0.00012 -0.00330 -0.00029
Pd3 -0.00079 -0.00055 0.00031
Pd4 0.00028 -0.00444 0.00184
Pd5 -0.00083 -0.00335 -0.00158
Pd6 -0.00025 0.00189 0.00019
Pd7 0.02009 0.00229 -0.00891
Pd8 -0.00027 0.00145 -0.00002
Pd9 0.00039 -0.00070 0.00064
Pd10 0.00573 0.00310 -0.06225
Pd11 -0.01756 -0.00356 0.00003
Pd12 -0.01913 0.00156 -0.00216
Pd13 0.00018 -0.00142 -0.00006
Pd14 0.00022 -0.00172 0.00078
Pd15 -0.01816 0.00078 0.14853
Pd16 0.02012 0.00244 -0.00832
Pd17 0.00066 -0.00065 -0.00045
Pd18 -0.00123 -0.00067 -0.00224
Pd19 0.00009 0.00504 -0.00032
Pd20 0.00000 -0.00103 0.00005
Pd21 0.00000 0.00160 -0.00016
Pd22 0.00788 -0.00189 -0.06343
Pd23 0.00117 0.00376 -0.00105
Pd24 0.00030 -0.00332 0.00003
Os1 0.00021 0.00076 0.00009
Os2 0.00016 -0.00077 0.00024
Os3 -0.00024 -0.00014 0.00013
Os4 0.00029 -0.00089 0.00022
Os5 0.00011 0.00405 0.00004
Os6 0.00000 -0.00172 0.00005
Os7 0.00008 0.00059 0.00020
Os8 -0.00016 0.00006 0.00002
Os9 -0.00011 0.00052 -0.00009
Os10 0.00028 0.00194 0.00001
Os11 0.00018 -0.00228 -0.00015
Os12 -0.00003 -0.00148 -0.00062
Os13 -0.00012 0.00069 -0.00015
Os14 -0.00015 0.00095 0.00009
Os15 -0.00012 0.00265 0.00028
Os16 0.00018 0.00062 0.00011
Os17 0.00037 -0.00140 0.00000
Os18 0.00043 -0.00303 -0.00009
Os19 0.00055 0.00107 0.00013
Os20 -0.00004 -0.00183 -0.00003
Os21 -0.00079 0.00124 -0.00029
Os22 -0.00015 -0.00165 0.00004
Os23 -0.00006 0.00407 0.00028
Os24 0.00006 0.00374 -0.00008
Os25 -0.00007 0.00251 -0.00025
Os26 -0.00034 -0.00145 -0.00009
Os27 -0.00016 -0.00035 -0.00012
Os28 -0.00023 -0.00031 -0.00008
Os29 -0.00001 -0.00646 -0.00006
Os30 -0.00017 -0.00020 0.00019
Os31 -0.00054 -0.00150 0.00025
Os32 -0.00001 0.00338 -0.00007
Os33 0.00027 -0.00384 0.00004
Os34 -0.00024 0.00223 0.00004
Os35 -0.00002 0.00043 0.00003
Os36 0.00010 -0.00061 -0.00022
Os37 -0.00023 0.00249 0.00004
Os38 -0.00001 0.00018 -0.00010
Os39 -0.00011 -0.00047 0.00008
Os40 0.00052 -0.00208 0.00002

Pd16 moved by 0.01499 -0.00058 0.00000; energy -623409.058703
Pd1 -0.00035 0.00102 -0.00017
Pd2 0.00008 -0.00337 0.00002
Pd3 -0.00046 -0.00056 0.00034
Pd4 0.00063 -0.00441 0.00144
Pd5 -0.00238 -0.00322 -0.00082
Pd6 0.00097 0.00192 -0.00267
Pd7 -0.00112 0.00244 0.00062
Pd8 -0.00008 0.00143 -0.00027
Pd9 0.00015 -0.00075 0.00012
Pd10 -0.00045 0.00302 -0.00113
Pd11 -0.00270 -0.00414 -0.00802
Pd12 0.00238 0.00150 0.00008
Pd13 0.00019 -0.00139 -0.00019
Pd14 0.00025 -0.00161 -0.00019
Pd15 0.02880 0.00066 -0.01587
Pd16 -0.13839 0.00471 0.00108
Pd17 0.01818 -0.00066 0.01834
Pd18 -0.00130 -0.00073 -0.00023
Pd19 0.00005 0.00508 -0.00012
Pd20 -0.00033 -0.00111 0.00019
Pd21 -0.00012 0.00161 -0.00019
Pd22 0.04175 -0.00224 0.02212
Pd23 -0.00326 0.00294 -0.00588
Pd24 0.05262 -0.00370 -0.01075
Os1 0.00024 0.00075 0.00011
Os2 -0.00113 -0.00064 0.00029
Os3 -0.00009 -0.00012 -0.00004
Os4 0.00004 -0.00084 0.00006
Os5 0.00026 0.00403 -0.00014
Os6 0.00003 -0.00166 0.00003
Os7 -0.00005 0.00064 0.00013
Os8 0.00006 -0.00001 0.00013
Os9 -0.00003 0.00057 -0.00020
Os10 -0.00003 0.00200 0.00007
Os11 -0.00020 -0.00226 -0.00006
Os12 0.00087 -0.00152 0.00030
Os13 -0.00031 0.00074 -0.00027
Os14 0.00023 0.00093 0.00023
Os15 0.00005 0.00272 0.00020
Os16 0.00041 0.00057 0.00010
Os17 0.00022 -0.00138 0.00002
Os18 0.00044 -0.00300 -0.00012
Os19 0.00023 0.00108 0.00019
Os20 0.00021 -0.00188 0.00037
Os21 0.00026 0.00117 0.00212
Os22 -0.00001 -0.00169 0.00014
Os23 0.00050 0.00402 -0.00027
Os24 0.00051 0.00371 0.00016
Os25 -0.00021 0.00247 -0.00037
Os26 -0.00030 -0.00167 0.00004
Os27 0.00004 -0.00030 -0.00018
Os28 -0.00028 -0.00038 -0.00005
Os29 -0.00004 -0.00639 0.00008
Os30 -0.00011 -0.00015 0.00020
Os31 0.00349 -0.00146 0.00036
Os32 0.00001 0.00335 -0.00015
Os33 0.00056 -0.00385 -0.00003
Os34 -0.00027 0.00223 -0.00019
Os35 -0.00026 0.00042 0.00001
Os36 -0.00003 -0.00052 -0.00016
Os37 -0.00038 0.00242 0.00014
Os38 0.00012 0.00017 -0.00015
Os39 -0.00027 -0.00048 -0.00014
Os40 0.00013 -0.00220 -0.00084

Pd16 moved by -0.01499 0.00058 0.00000; energy -623409.058811
Pd1 0.00040 0.00107 0.00008
Pd2 -0.00024 -0.00326 -0.00005
Pd3 0.00040 -0.00052 -0.00033
Pd4 -0.00057 -0.00445 -0.00160
Pd5 0.00283 -0.00336 0.00086
Pd6 -0.00073 0.00188 0.00256
Pd7 0.00119 0.00238 -0.00068
Pd8 -0.00016 0.00141 0.00013
Pd9 -0.00012 -0.00075 -0.00008
Pd10 0.00033 0.00298 0.00134
Pd11 0.00271 -0.00272 0.00781
Pd12 -0.00251 0.00150 0.00003
Pd13 0.00017 -0.00140 -0.00016
Pd14 -0.00021 -0.00173 0.00023
Pd15 -0.03057 0.00053 0.01689
Pd16 0.13806 0.00015 -0.00109
Pd17 -0.01670 -0.00064 -0.01693
Pd18 0.00143 -0.00073 0.00022
Pd19 0.00015 0.00503 -0.00021
Pd20 0.00023 -0.00097 0.00001
Pd21 0.00010 0.00158 0.00024
Pd22 -0.04401 -0.00120 -0.02349
Pd23 0.00303 0.00440 0.00621
Pd24 -0.04961 -0.00290 0.00989
Os1 0.00021 0.00076 0.00010
Os2 0.00136 -0.00069 0.00010
Os3 -0.00005 -0.00016 0.00016
Os4 0.00018 -0.00084 0.00021
Os5 0.00018 0.00408 0.00013
Os6 0.00016 -0.00171 0.00008
Os7 0.00001 0.00061 0.00014
Os8 -0.00021 0.00001 0.00009
Os9 -0.00032 0.00053 -0.00018
Os10 -0.00026 0.00198 -0.00008
Os11 0.00038 -0.00228 -0.00012
Os12 -0.00068 -0.00149 -0.00102
Os13 0.00014 0.00061 0.00010
Os14 -0.00042 0.00099 -0.00013
Os15 0.00013 0.00271 0.00018
Os16 0.00012 0.00062 -0.00004
Os17 0.00031 -0.00144 0.00002
Os18 0.00038 -0.00309 -0.00010
Os19 0.00053 0.00102 -0.00017
Os20 -0.00049 -0.00191 -0.00059
Os21 -0.00104 0.00124 -0.00169
Os22 -0.00024 -0.00168 -0.00006
Os23 -0.00063 0.00404 0.00060
Os24 -0.00038 0.00376 -0.00037
Os25 0.00024 0.00250 -0.00007
Os26 -0.00018 -0.00159 -0.00005
Os27 -0.00010 -0.00031 0.00007
Os28 -0.00028 -0.00036 -0.00004
Os29 0.00006 -0.00634 -0.00001
Os30 -0.00045 -0.00019 0.00045
Os31 -0.00346 -0.00158 -0.00064
Os32 -0.00004 0.00334 0.00008
Os33 -0.00029 -0.00383 0.00006
Os34 0.00010 0.00222 0.00029
Os35 -0.00017 0.00046 -0.00014
Os36 0.00007 -0.00057 -0.00026
Os37 -0.00014 0.00254 -0.00015
Os38 -0.00026 0.00015 0.00008
Os39 -0.00004 -0.00042 -0.00004
Os40 -0.00007 -0.00200 0.00112

Pd16 moved by -0.00167 0.00000 0.01491; energy -623409.058606
Pd1 0.00004 0.00099 -0.00005
Pd2 0.00002 -0.00329 0.00010
Pd3 -0.00009 -0.00045 -0.00014
Pd4 0.00126 -0.00447 0.00225
Pd5 0.00063 -0.00332 -0.00094
Pd6 -0.00155 0.00193 0.00160
Pd7 0.00019 0.00238 -0.00002
Pd8 -0.00024 0.00147 0.00017
Pd9 0.00040 -0.00073 -0.00016
Pd10 -0.00151 0.00300 0.00117
Pd11 -0.00390 -0.00355 0.06337
Pd12 -0.00013 0.00145 -0.00075
Pd13 0.00027 -0.00135 -0.00011
Pd14 -0.00027 -0.00163 0.00005
Pd15 -0.01979 0.00057 0.00832
Pd16 0.01655 0.00259 -0.15128
Pd17 0.01639 -0.00073 0.01080
Pd18 -0.00012 -0.00059 -0.00089
Pd19 0.00021 0.00499 -0.00018
Pd20 -0.00014 -0.00109 0.00002
Pd21 0.00006 0.00155 0.00021
Pd22 0.01694 -0.00174 0.00087
Pd23 -0.00884 0.00366 0.06235
Pd24 -0.01690 -0.00338 -0.00250
Os1 0.00017 0.00071 0.00020
Os2 -0.00018 -0.00070 0.00069
Os3 0.00066 -0.00014 0.00030
Os4 -0.00032 -0.00086 0.00022
Os5 0.00035 0.00400 0.00013
Os6 0.00044 -0.00168 0.00010
Os7 -0.00008 0.00063 0.00021
Os8 -0.00024 0.00001 0.00009
Os9 -0.00020 0.00052 -0.00041
Os10 0.00010 0.00182 -0.00124
Os11 0.00040 -0.00222 -0.00013
Os12 -0.00029 -0.00157 -0.00046
Os13 -0.00058 0.00070 -0.00046
Os14 -0.00001 0.00093 0.00003
Os15 -0.00008 0.00273 0.00019
Os16 0.00016 0.00062 0.00000
Os17 0.00020 -0.00146 -0.00010
Os18 0.00038 -0.00307 -0.00004
Os19 0.00028 0.00105 0.00003
Os20 -0.00022 -0.00189 0.00042
Os21 0.00078 0.00125 0.00552
Os22 -0.00007 -0.00165 0.00006
Os23 0.00008 0.00415 0.00076
Os24 -0.00006 0.00372 0.00012
Os25 -0.00010 0.00246 -0.00025
Os26 -0.00045 -0.00167 0.00023
Os27 -0.00031 -0.00030 -0.00004
Os28 -0.00028 -0.00032 0.00004
Os29 0.00040 -0.00627 -0.00015
Os30 -0.00016 -0.00017 0.00015
Os31 -0.00008 -0.00145 0.00013
Os32 -0.00016 0.00335 -0.00028
Os33 0.00090 -0.00380 -0.00022
Os34 0.00003 0.00224 0.00012
Os35 -0.00028 0.00046 0.00009
Os36 0.00011 -0.00045 -0.00038
Os37 0.00002 0.00243 0.00004
Os38 -0.00020 0.00017 -0.00010
Os39 -0.00017 -0.00054 0.00003
Os40 -0.00043 -0.00200 0.00010

Pd16 moved by 0.00167 0.00000 -0.01491; energy -623409.058701
Pd1 -0.00002 0.00110 -0.00004
Pd2 -0.00016 -0.00334 -0.00013
Pd3 0.00001 -0.00062 0.00015
Pd4 -0.00125 -0.00439 -0.00241
Pd5 -0.00022 -0.00325 0.00093
Pd6 0.00180 0.00187 -0.00172
Pd7 -0.00017 0.00244 0.00000
Pd8 0.00000 0.00138 -0.00032
Pd9 -0.00036 -0.00077 0.00021
Pd10 0.00128 0.00300 -0.00095
Pd11 0.00348 -0.00333 -0.05997
Pd12 0.00009 0.00156 0.00086
Pd13 0.00009 -0.00144 -0.00023
Pd14 0.00032 -0.00171 -0.00003
Pd15 0.01895 0.00063 -0.00816
Pd16 -0.01641 0.00225 0.15036
Pd17 -0.01514 -0.00057 -0.00995
Pd18 0.00015 -0.00086 0.00089
Pd19 -0.00001 0.00512 -0.00015
Pd20 0.00003 -0.00099 0.00018
Pd21 -0.00010 0.00164 -0.00018
Pd22 -0.01719 -0.00177 -0.00078
Pd23 0.00910 0.00369 -0.06579
Pd24 0.01688 -0.00315 0.00269
Os1 0.00026 0.00079 0.00000
Os2 0.00043 -0.00062 -0.00031
Os3 -0.00081 -0.00015 -0.00021
Os4 0.00055 -0.00082 0.00005
Os5 0.00009 0.00411 -0.00014
Os6 -0.00023 -0.00169 0.00001
Os7 0.00003 0.00061 0.00006
Os8 0.00008 -0.00001 0.00012
Os9 -0.00015 0.00058 0.00003
Os10 -0.00034 0.00215 0.00123
Os11 -0.00022 -0.00232 -0.00004
Os12 0.00045 -0.00143 -0.00026
Os13 0.00044 0.00065 0.00030
Os14 -0.00020 0.00099 0.00007
Os15 0.00027 0.00270 0.00019
Os16 0.00038 0.00057 0.00005
Os17 0.00034 -0.00137 0.00014
Os18 0.00043 -0.00302 -0.00020
Os19 0.00047 0.00106 0.00001
Os20 -0.00002 -0.00190 -0.00072
Os21 -0.00143 0.00116 -0.00494
Os22 -0.00019 -0.00171 0.00004
Os23 -0.00026 0.00391 -0.00039
Os24 0.00018 0.00375 -0.00034
Os25 0.00014 0.00250 -0.00020
Os26 -0.00002 -0.00160 -0.00023
Os27 0.00025 -0.00031 -0.00008
Os28 -0.00026 -0.00042 -0.00013
Os29 -0.00038 -0.00647 0.00022
Os30 -0.00039 -0.00017 0.00049
Os31 0.00003 -0.00159 -0.00039
Os32 0.00012 0.00334 0.00021
Os33 -0.00062 -0.00388 0.00025
Os34 -0.00019 0.00221 0.00001
Os35 -0.00013 0.00042 -0.00021
Os36 -0.00007 -0.00064 -0.00003
Os37 -0.00054 0.00254 -0.00005
Os38 0.00007 0.00015 0.00004
Os39 -0.00014 -0.00035 -0.00020
Os40 0.00048 -0.00220 0.00006

Pd17 moved by 0.01499 -0.00058 0.00000; energy -623409.058297
Pd1 -0.00026 0.00103 -0.00008
Pd2 -0.00014 -0.00333 0.00024
Pd3 -0.00006 -0.00051 -0.00007
Pd4 -0.00001 -0.00439 0.00016
Pd5 0.00197 -0.00335 -0.00449
Pd6 -0.00102 0.00185 0.00008
Pd7 -0.00019 0.00243 -0.00008
Pd8 -0.00007 0.00142 -0.00004
Pd9 -0.00003 -0.00078 0.00000
Pd10 0.00019 0.00296 -0.00052
Pd11 0.06401 -0.00390 -0.01171
Pd12 0.00012 0.00150 0.00035
Pd13 0.00011 -0.00138 -0.00022
Pd14 0.00001 -0.00166 0.00014
Pd15 0.00219 0.00061 -0.00016
Pd16 0.01709 0.00248 0.01734
Pd17 -0.20365 0.00247 -0.02887
Pd18 0.00019 -0.00077 -0.00056
Pd19 0.00014 0.00507 -0.00029
Pd20 0.00007 -0.00106 -0.00003
Pd21 0.00011 0.00163 0.00006
Pd22 -0.00074 -0.00174 0.00075
Pd23 0.00032 0.00362 0.00123
Pd24 -0.00196 -0.00379 -0.00167
Os1 -0.00095 0.00074 -0.00002
Os2 0.00905 -0.00079 0.00002
Os3 -0.00009 -0.00011 0.00015
Os4 0.00015 -0.00083 0.00023
Os5 0.00019 0.00400 -0.00034
Os6 0.00106 -0.00172 0.00017
Os7 -0.00018 0.00059 -0.00019
Os8 -0.00031 0.00005 0.00004
Os9 0.00011 0.00057 -0.00009
Os10 0.00226 0.00208 0.00164
Os11 0.00083 -0.00229 -0.00022
Os12 0.00256 -0.00156 -0.00025
Os13 0.00135 0.00073 0.00010
Os14 -0.00124 0.00095 0.00021
Os15 -0.00009 0.00273 0.00009
Os16 0.00013 0.00061 0.00035
Os17 0.00050 -0.00143 -0.00008
Os18 0.00042 -0.00303 0.00008
Os19 0.00040 0.00100 0.00011
Os20 0.04227 -0.00206 0.05415
Os21 0.00346 0.00011 -0.00394
Os22 0.00019 -0.00167 0.00012
Os23 -0.00001 0.00409 -0.00200
Os24 -0.00040 0.00373 0.00004
Os25 0.00015 0.00251 -0.00031
Os26 -0.00053 -0.00158 -0.00015
Os27 0.00008 -0.00031 -0.00032
Os28 -0.00067 -0.00035 0.00007
Os29 0.00029 -0.00636 -0.00009
Os30 -0.00017 -0.00018 0.00040
Os31 0.05541 -0.00247 -0.01929
Os32 -0.00111 0.00335 0.00029
Os33 -0.00038 -0.00376 0.00122
Os34 0.00533 0.00225 0.00077
Os35 -0.00141 0.00047 -0.00025
Os36 0.00001 -0.00058 0.00019
Os37 -0.00016 0.00247 -0.00019
Os38 0.00025 0.00015 0.00048
Os39 -0.00021 -0.00045 -0.00039
Os40 0.00305 -0.00207 -0.00438

Pd17 moved by -0.01499 0.00058 0.00000; energy -623409.058246
Pd1 0.00032 0.00105 -0.00004
Pd2 0.00000 -0.00331 -0.00028
Pd3 -0.00002 -0.00057 0.00010
Pd4 0.00006 -0.00447 -0.00031
Pd5 -0.00160 -0.00322 0.00461
Pd6 0.00134 0.00196 -0.00027
Pd7 0.00015 0.00239 0.00007
Pd8 -0.00017 0.00143 -0.00011
Pd9 0.00008 -0.00072 0.00004
Pd10 -0.00035 0.00304 0.00069
Pd11 -0.06779 -0.00290 0.01235
Pd12 -0.00014 0.00151 -0.00023
Pd13 0.00025 -0.00140 -0.00012
Pd14 0.00003 -0.00168 -0.00012
Pd15 -0.00236 0.00059 0.00018
Pd16 -0.01779 0.00236 -0.01828
Pd17 0.20196 -0.00374 0.02775
Pd18 -0.00013 -0.00069 0.00054
Pd19 0.00006 0.00505 -0.00004
Pd20 -0.00018 -0.00102 0.00023
Pd21 -0.00014 0.00156 -0.00001
Pd22 0.00071 -0.00177 -0.00073
Pd23 -0.00046 0.00372 -0.00101
Pd24 0.00194 -0.00275 0.00167
Os1 0.00132 0.00076 0.00023
Os2 -0.00840 -0.00053 0.00046
Os3 -0.00009 -0.00018 -0.00003
Os4 0.00008 -0.00085 0.00003
Os5 0.00024 0.00412 0.00033
Os6 -0.00084 -0.00164 -0.00005
Os7 0.00014 0.00066 0.00047
Os8 0.00016 -0.00005 0.00017
Os9 -0.00045 0.00053 -0.00030
Os10 -0.00253 0.00188 -0.00170
Os11 -0.00063 -0.00225 0.00004
Os12 -0.00238 -0.00145 -0.00038
Os13 -0.00140 0.00063 -0.00025
Os14 0.00102 0.00097 -0.00011
Os15 0.00027 0.00269 0.00029
Os16 0.00039 0.00059 -0.00029
Os17 0.00004 -0.00140 0.00011
Os18 0.00039 -0.00307 -0.00030
Os19 0.00037 0.00110 -0.00007
Os20 -0.04031 -0.00173 -0.05159
Os21 -0.00405 0.00230 0.00449
Os22 -0.00044 -0.00170 -0.00004
Os23 -0.00016 0.00398 0.00229
Os24 0.00049 0.00374 -0.00027
Os25 -0.00011 0.00246 -0.00012
Os26 0.00003 -0.00169 0.00014
Os27 -0.00014 -0.00030 0.00019
Os28 0.00012 -0.00040 -0.00016
Os29 -0.00027 -0.00637 0.00016
Os30 -0.00038 -0.00016 0.00024
Os31 -0.05157 -0.00069 0.01760
Os32 0.00106 0.00334 -0.00035
Os33 0.00059 -0.00391 -0.00120
Os34 -0.00540 0.00220 -0.00065
Os35 0.00095 0.00041 0.00011
Os36 0.00004 -0.00051 -0.00060
Os37 -0.00036 0.00250 0.00018
Os38 -0.00038 0.00017 -0.00054
Os39 -0.00011 -0.00044 0.00021
Os40 -0.00311 -0.00211 0.00457

Pd17 moved by -0.00167 0.00000 0.01491; energy -623409.058570
Pd1 0.00000 0.00107 0.00000
Pd2 -0.00012 -0.00338 0.00003
Pd3 -0.00018 -0.00051 0.00005
Pd4 -0.00027 -0.00445 -0.00017
Pd5 -0.00026 -0.00325 0.00573
Pd6 -0.00250 0.00195 0.01014
Pd7 0.00008 0.00239 0.00028
Pd8 -0.00007 0.00141 -0.00021
Pd9 0.00001 -0.00076 0.00010
Pd10 -0.00088 0.00299 0.00019
Pd11 -0.01969 -0.00340 -0.00377
Pd12 0.00019 0.00158 0.00023
Pd13 0.00008 -0.00140 -0.00016
Pd14 -0.00004 -0.00177 -0.00027
Pd15 0.00072 0.00059 0.00077
Pd16 0.01540 0.00243 0.01015
Pd17 -0.00612 -0.00058 -0.19325
Pd18 0.00015 -0.00072 0.00008
Pd19 0.00027 0.00516 -0.00014
Pd20 -0.00013 -0.00097 0.00007
Pd21 -0.00009 0.00159 0.00025
Pd22 0.00035 -0.00178 -0.00016
Pd23 0.00088 0.00363 0.00145
Pd24 -0.00715 -0.00325 0.05717
Os1 0.00053 0.00079 0.00048
Os2 -0.00453 -0.00061 0.00042
Os3 0.00127 -0.00009 0.00011
Os4 -0.00072 -0.00084 0.00010
Os5 0.00049 0.00415 0.00007
Os6 0.00044 -0.00174 0.00026
Os7 -0.00007 0.00069 0.00021
Os8 -0.00026 -0.00006 0.00006
Os9 -0.00018 0.00051 -0.00034
Os10 0.00084 0.00208 0.00200
Os11 -0.00024 -0.00226 -0.00004
Os12 0.00140 -0.00159 -0.00180
Os13 -0.00067 0.00070 -0.00020
Os14 -0.00020 0.00092 -0.00007
Os15 -0.00004 0.00280 0.00026
Os16 0.00049 0.00059 -0.00009
Os17 0.00026 -0.00140 0.00013
Os18 0.00059 -0.00307 -0.00026
Os19 0.00015 0.00110 -0.00002
Os20 0.03474 -0.00189 0.02813
Os21 0.00485 0.00112 0.06891
Os22 -0.00014 -0.00172 0.00021
Os23 0.00079 0.00400 -0.00028
Os24 0.00027 0.00377 -0.00013
Os25 0.00037 0.00249 -0.00008
Os26 -0.00039 -0.00171 0.00021
Os27 -0.00035 -0.00028 0.00001
Os28 -0.00014 -0.00039 -0.00007
Os29 0.00006 -0.00644 0.00024
Os30 -0.00010 -0.00022 0.00029
Os31 -0.01425 -0.00154 0.00997
Os32 -0.00049 0.00331 -0.00022
Os33 0.00066 -0.00390 0.00090
Os34 0.00085 0.00218 -0.00137
Os35 0.00023 0.00042 -0.00009
Os36 -0.00017 -0.00060 -0.00047
Os37 -0.00040 0.00255 0.00012
Os38 -0.00014 0.00016 -0.00012
Os39 -0.00004 -0.00043 -0.00015
Os40 -0.00639 -0.00212 0.00416

Pd17 moved by 0.00167 0.00000 -0.01491; energy -623409.058165
Pd1 0.00004 0.00102 -0.00010
Pd2 -0.00003 -0.00326 -0.00006
Pd3 0.00010 -0.00057 -0.00002
Pd4 0.00030 -0.00441 0.00001
Pd5 0.00068 -0.00332 -0.00565
Pd6 0.00273 0.00185 -0.00988
Pd7 -0.00012 0.00243 -0.00030
Pd8 -0.00017 0.00144 0.00006
Pd9 0.00002 -0.00074 -0.00006
Pd10 0.00069 0.00301 -0.00004
Pd11 0.01941 -0.00348 0.00350
Pd12 -0.00020 0.00143 -0.00010
Pd13 0.00029 -0.00138 -0.00018
Pd14 0.00009 -0.00157 0.00030
Pd15 -0.00082 0.00062 -0.00078
Pd16 -0.01578 0.00242 -0.01056
Pd17 0.00502 -0.00072 0.19091
Pd18 -0.00006 -0.00074 -0.00010
Pd19 -0.00007 0.00495 -0.00020
Pd20 0.00002 -0.00112 0.00014
Pd21 0.00005 0.00161 -0.00021
Pd22 -0.00042 -0.00172 0.00019
Pd23 -0.00106 0.00371 -0.00130
Pd24 0.00749 -0.00329 -0.06058
Os1 -0.00008 0.00071 -0.00027
Os2 0.00478 -0.00072 0.00007
Os3 -0.00145 -0.00020 0.00002
Os4 0.00095 -0.00083 0.00017
Os5 -0.00005 0.00397 -0.00008
Os6 -0.00025 -0.00162 -0.00016
Os7 0.00002 0.00056 0.00007
Os8 0.00009 0.00006 0.00014
Os9 -0.00017 0.00059 -0.00004
Os10 -0.00101 0.00188 -0.00181
Os11 0.00041 -0.00227 -0.00014
Os12 -0.00131 -0.00142 0.00113
Os13 0.00053 0.00066 0.00003
Os14 0.00003 0.00100 0.00018
Os15 0.00023 0.00262 0.00013
Os16 0.00003 0.00060 0.00015
Os17 0.00028 -0.00143 -0.00009
Os18 0.00024 -0.00303 0.00004
Os19 0.00059 0.00101 0.00005
Os20 -0.03343 -0.00189 -0.02749
Os21 -0.00572 0.00129 -0.06338
Os22 -0.00012 -0.00165 -0.00012
Os23 -0.00096 0.00406 0.00066
Os24 -0.00018 0.00370 -0.00009
Os25 -0.00032 0.00247 -0.00035
Os26 -0.00009 -0.00155 -0.00022
Os27 0.00029 -0.00033 -0.00011
Os28 -0.00042 -0.00036 -0.00003
Os29 -0.00003 -0.00629 -0.00017
Os30 -0.00044 -0.00012 0.00036
Os31 0.01459 -0.00150 -0.01024
Os32 0.00047 0.00338 0.00015
Os33 -0.00035 -0.00378 -0.00086
Os34 -0.00104 0.00227 0.00145
Os35 -0.00065 0.00046 -0.00004
Os36 0.00021 -0.00049 0.00006
Os37 -0.00012 0.00241 -0.00013
Os38 0.00001 0.00016 0.00005
Os39 -0.00028 -0.00046 -0.00002
Os40 0.00649 -0.00207 -0.00409

Pd18 moved by 0.01499 -0.00058 0.00000; energy -623409.058671
Pd1 -0.00347 0.00033 -0.00822
Pd2 -0.00047 -0.00327 -0.00017
Pd3 0.00036 -0.00062 0.00148
Pd4 0.03046 -0.00436 -0.01684
Pd5 -0.00031 -0.00323 -0.00024
Pd6 -0.00008 0.00189 -0.00009
Pd7 -0.00197 0.00258 -0.00069
Pd8 -0.00037 0.00142 -0.00011
Pd9 -0.00023 -0.00076 -0.00111
Pd10 0.00011 0.00300 -0.00115
Pd11 -0.00026 -0.00349 -0.00038
Pd12 -0.00380 0.00090 -0.00743
Pd13 -0.00029 -0.00137 -0.00042
Pd14 0.03024 -0.00158 -0.01604
Pd15 0.00030 0.00054 0.00130
Pd16 -0.00127 0.00243 -0.00031
Pd17 0.00041 -0.00062 0.00034
Pd18 -0.14607 0.00168 0.00133
Pd19 0.00016 0.00509 -0.00033
Pd20 0.00214 -0.00104 0.00014
Pd21 0.04426 0.00099 0.02280
Pd22 0.04819 -0.00247 0.02535
Pd23 0.00201 0.00365 -0.00006
Pd24 0.00032 -0.00325 0.00012
Os1 0.00027 0.00076 0.00004
Os2 0.00068 -0.00068 0.00040
Os3 -0.00018 -0.00011 0.00007
Os4 0.00008 -0.00088 0.00017
Os5 0.00070 0.00405 0.00033
Os6 0.00010 -0.00168 0.00004
Os7 -0.00007 0.00064 0.00006
Os8 -0.00013 -0.00001 0.00017
Os9 0.00005 0.00051 0.00044
Os10 -0.00005 0.00200 -0.00025
Os11 0.00008 -0.00225 -0.00003
Os12 -0.00027 -0.00154 -0.00034
Os13 -0.00003 0.00071 -0.00003
Os14 -0.00018 0.00094 -0.00008
Os15 0.00063 0.00276 0.00006
Os16 0.00034 0.00058 0.00006
Os17 -0.00003 -0.00139 0.00002
Os18 0.00057 -0.00306 -0.00001
Os19 0.00074 0.00103 -0.00061
Os20 -0.00004 -0.00193 0.00007
Os21 -0.00059 0.00126 0.00042
Os22 -0.00018 -0.00168 -0.00003
Os23 0.00013 0.00403 0.00012
Os24 0.00003 0.00371 -0.00010
Os25 0.00002 0.00244 -0.00016
Os26 -0.00003 -0.00162 -0.00009
Os27 0.00003 -0.00030 -0.00012
Os28 -0.00018 -0.00033 -0.00004
Os29 -0.00013 -0.00638 -0.00011
Os30 -0.00163 -0.00020 0.00085
Os31 -0.00037 -0.00150 -0.00052
Os32 0.00000 0.00337 0.00000
Os33 -0.00016 -0.00387 0.00010
Os34 -0.00009 0.00227 -0.00007
Os35 -0.00020 0.00046 -0.00009
Os36 -0.00029 -0.00053 -0.00048
Os37 -0.00011 0.00244 0.00003
Os38 -0.00016 0.00016 0.00006
Os39 -0.00013 -0.00048 -0.00008
Os40 0.00044 -0.00211 0.00044

Pd18 moved by -0.01499 0.00058 0.00000; energy -623409.058705
Pd1 0.00337 0.00175 0.00809
Pd2 0.00034 -0.00337 0.00012
Pd3 -0.00044 -0.00046 -0.00146
Pd4 -0.02875 -0.00448 0.01566
Pd5 0.00067 -0.00334 0.00027
Pd6 0.00037 0.00191 -0.00006
Pd7 0.00196 0.00224 0.00068
Pd8 0.00013 0.00142 -0.00003
Pd9 0.00030 -0.00073 0.00119
Pd10 -0.00031 0.00300 0.00128
Pd11 0.00017 -0.00338 0.00012
Pd12 0.00392 0.00213 0.00759
Pd13 0.00069 -0.00142 0.00008
Pd14 -0.03197 -0.00177 0.01712
Pd15 -0.00044 0.00066 -0.00129
Pd16 0.00147 0.00242 0.00028
Pd17 0.00009 -0.00068 0.00008
Pd18 0.14636 -0.00314 -0.00144
Pd19 0.00005 0.00502 0.00001
Pd20 -0.00234 -0.00104 0.00006
Pd21 -0.04665 0.00227 -0.02421
Pd22 -0.04591 -0.00112 -0.02381
Pd23 -0.00206 0.00369 0.00030
Pd24 -0.00043 -0.00329 -0.00012
Os1 0.00015 0.00074 0.00016
Os2 -0.00042 -0.00064 -0.00001
Os3 0.00004 -0.00017 0.00003
Os4 0.00015 -0.00080 0.00010
Os5 -0.00030 0.00406 -0.00035
Os6 0.00009 -0.00169 0.00006
Os7 0.00003 0.00061 0.00021
Os8 -0.00005 0.00001 0.00004
Os9 -0.00042 0.00059 -0.00083
Os10 -0.00025 0.00197 0.00023
Os11 0.00009 -0.00229 -0.00016
Os12 0.00048 -0.00147 -0.00037
Os13 -0.00011 0.00064 -0.00013
Os14 -0.00002 0.00098 0.00018
Os15 -0.00045 0.00267 0.00032
Os16 0.00019 0.00062 0.00001
Os17 0.00057 -0.00143 0.00002
Os18 0.00025 -0.00303 -0.00022
Os19 0.00006 0.00107 0.00065
Os20 -0.00021 -0.00186 -0.00036
Os21 -0.00013 0.00115 0.00004
Os22 -0.00008 -0.00168 0.00012
Os23 -0.00030 0.00403 0.00024
Os24 0.00009 0.00376 -0.00013
Os25 0.00002 0.00252 -0.00028
Os26 -0.00045 -0.00165 0.00009
Os27 -0.00009 -0.00031 0.00001
Os28 -0.00036 -0.00041 -0.00005
Os29 0.00015 -0.00635 0.00018
Os30 0.00106 -0.00014 -0.00020
Os31 0.00026 -0.00154 0.00025
Os32 -0.00003 0.00332 -0.00006
Os33 0.00044 -0.00381 -0.00007
Os34 -0.00007 0.00218 0.00018
Os35 -0.00022 0.00042 -0.00005
Os36 0.00033 -0.00056 0.00008
Os37 -0.00040 0.00252 -0.00005
Os38 0.00002 0.00016 -0.00013
Os39 -0.00019 -0.00041 -0.00009
Os40 -0.00050 -0.00208 -0.00020

Pd18 moved by -0.00167 0.00000 0.01491; energy -623409.058647
Pd1 -0.00733 0.00098 0.06177
Pd2 0.00001 -0.00338 -0.00048
Pd3 0.00104 -0.00056 0.00221
Pd4 -0.01831 -0.00443 0.00915
Pd5 0.00061 -0.00330 0.00049
Pd6 0.00009 0.00189 -0.00013
Pd7 -0.00014 0.00249 -0.00316
Pd8 -0.00022 0.00144 -0.00006
Pd9 -0.00142 -0.00079 0.00129
Pd10 -0.00171 0.00299 0.00116
Pd11 -0.00013 -0.00341 -0.00022
Pd12 -0.00752 0.00157 0.06501
Pd13 0.00051 -0.00138 -0.00058
Pd14 -0.02035 -0.00167 0.00955
Pd15 0.00112 0.00056 0.00221
Pd16 0.00009 0.00242 -0.00089
Pd17 -0.00033 -0.00069 0.00022
Pd18 0.01773 -0.00076 -0.15145
Pd19 0.00016 0.00509 -0.00027
Pd20 -0.00044 -0.00106 -0.00035
Pd21 0.01803 0.00171 0.00194
Pd22 0.01894 -0.00173 0.00252
Pd23 -0.00030 0.00361 -0.00057
Pd24 0.00011 -0.00328 0.00003
Os1 0.00033 0.00072 0.00006
Os2 0.00011 -0.00070 0.00055
Os3 -0.00003 -0.00015 -0.00003
Os4 0.00012 -0.00085 0.00025
Os5 0.00033 0.00401 -0.00016
Os6 0.00014 -0.00169 0.00011
Os7 -0.00012 0.00060 0.00007
Os8 0.00010 0.00000 0.00016
Os9 -0.00004 0.00058 0.00009
Os10 0.00013 0.00201 -0.00001
Os11 0.00015 -0.00226 -0.00007
Os12 0.00005 -0.00140 -0.00048
Os13 0.00004 0.00063 -0.00016
Os14 -0.00020 0.00097 0.00004
Os15 0.00032 0.00276 0.00025
Os16 0.00021 0.00062 -0.00003
Os17 0.00021 -0.00140 -0.00002
Os18 0.00019 -0.00309 -0.00005
Os19 -0.00016 0.00102 0.00023
Os20 0.00012 -0.00196 0.00027
Os21 -0.00037 0.00128 -0.00003
Os22 -0.00015 -0.00167 0.00001
Os23 -0.00012 0.00397 0.00010
Os24 0.00014 0.00377 0.00004
Os25 -0.00004 0.00248 -0.00028
Os26 -0.00042 -0.00163 -0.00008
Os27 0.00009 -0.00030 -0.00006
Os28 -0.00018 -0.00034 -0.00003
Os29 0.00007 -0.00635 0.00006
Os30 0.00001 -0.00014 0.00031
Os31 -0.00011 -0.00148 -0.00037
Os32 -0.00019 0.00338 0.00000
Os33 -0.00013 -0.00385 -0.00009
Os34 -0.00017 0.00227 0.00002
Os35 -0.00005 0.00040 -0.00009
Os36 -0.00014 -0.00056 -0.00009
Os37 -0.00034 0.00243 0.00007
Os38 -0.00009 0.00020 -0.00003
Os39 -0.00005 -0.00047 -0.00013
Os40 -0.00004 -0.00213 0.00025

Pd18 moved by 0.00167 0.00000 -0.01491; energy -623409.058644
Pd1 0.00770 0.00112 -0.06550
Pd2 -0.00021 -0.00325 0.00044
Pd3 -0.00114 -0.00052 -0.00218
Pd4 0.01911 -0.00443 -0.00954
Pd5 -0.00020 -0.00328 -0.00046
Pd6 0.00019 0.00191 -0.00001
Pd7 0.00013 0.00233 0.00315
Pd8 -0.00004 0.00140 -0.00010
Pd9 0.00141 -0.00071 -0.00117
Pd10 0.00160 0.00301 -0.00106
Pd11 0.00008 -0.00346 0.00000
Pd12 0.00717 0.00144 -0.06130
Pd13 -0.00012 -0.00140 0.00025
Pd14 0.01962 -0.00167 -0.00926
Pd15 -0.00122 0.00064 -0.00222
Pd16 0.00024 0.00242 0.00087
Pd17 0.00080 -0.00061 0.00020
Pd18 -0.01762 -0.00069 0.15145
Pd19 0.00003 0.00502 -0.00008
Pd20 0.00032 -0.00102 0.00052
Pd21 -0.01841 0.00147 -0.00187
Pd22 -0.01871 -0.00178 -0.00252
Pd23 0.00018 0.00373 0.00083
Pd24 -0.00023 -0.00325 -0.00003
Os1 0.00010 0.00078 0.00015
Os2 0.00013 -0.00063 -0.00017
Os3 -0.00011 -0.00014 0.00015
Os4 0.00010 -0.00083 0.00002
Os5 0.00010 0.00410 0.00016
Os6 0.00006 -0.00168 -0.00001
Os7 0.00008 0.00065 0.00021
Os8 -0.00026 0.00000 0.00004
Os9 -0.00030 0.00052 -0.00042
Os10 -0.00045 0.00195 -0.00004
Os11 0.00002 -0.00228 -0.00011
Os12 0.00017 -0.00161 -0.00023
Os13 -0.00017 0.00072 0.00000
Os14 -0.00001 0.00095 0.00007
Os15 -0.00013 0.00267 0.00013
Os16 0.00032 0.00058 0.00010
Os17 0.00033 -0.00142 0.00006
Os18 0.00063 -0.00301 -0.00018
Os19 0.00091 0.00109 -0.00021
Os20 -0.00037 -0.00182 -0.00055
Os21 -0.00036 0.00113 0.00049
Os22 -0.00012 -0.00170 0.00008
Os23 -0.00005 0.00409 0.00027
Os24 -0.00002 0.00369 -0.00026
Os25 0.00007 0.00249 -0.00016
Os26 -0.00006 -0.00163 0.00008
Os27 -0.00014 -0.00030 -0.00005
Os28 -0.00037 -0.00040 -0.00007
Os29 -0.00005 -0.00638 0.00002
Os30 -0.00057 -0.00020 0.00032
Os31 0.00000 -0.00157 0.00011
Os32 0.00016 0.00331 -0.00005
Os33 0.00042 -0.00384 0.00011
Os34 0.00001 0.00217 0.00009
Os35 -0.00037 0.00048 -0.00005
Os36 0.00020 -0.00053 -0.00033
Os37 -0.00017 0.00254 -0.00008
Os38 -0.00005 0.00013 -0.00003
Os39 -0.00027 -0.00043 -0.00004
Os40 -0.00003 -0.00206 -0.00002

Pd19 moved by 0.01499 -0.00058 0.00000; energy -623409.058043
Pd1 -0.00031 0.00102 0.00000
Pd2 0.04366 -0.00334 -0.02434
Pd3 -0.00124 -0.00057 0.00047
Pd4 0.00016 -0.00446 -0.00009
Pd5 0.00012 -0.00329 0.00013
Pd6 0.00009 0.00190 -0.00004
Pd7 0.00021 0.00241 -0.00009
Pd8 0.00109 0.00151 -0.00140
Pd9 -0.00039 -0.00074 0.00006
Pd10 -0.00024 0.00302 0.00011
Pd11 0.00013 -0.00342 -0.00024
Pd12 -0.00021 0.00152 0.00017
Pd13 0.00111 -0.00138 0.00206
Pd14 0.00056 -0.00161 0.00059
Pd15 0.00011 0.00060 0.00003
Pd16 0.00008 0.00242 0.00009
Pd17 0.00028 -0.00070 0.00038
Pd18 0.00009 -0.00072 0.00005
Pd19 -0.22737 0.00834 0.00400
Pd20 0.05569 -0.00183 0.02805
Pd21 0.00167 0.00164 -0.00037
Pd22 -0.00018 -0.00177 -0.00010
Pd23 -0.00004 0.00374 -0.00005
Pd24 -0.00017 -0.00331 -0.00005
Os1 0.00097 0.00071 0.00010
Os2 -0.00030 -0.00062 -0.00015
Os3 0.00037 -0.00014 0.00004
Os4 -0.00002 -0.00081 0.00005
Os5 0.00362 0.00406 0.00495
Os6 -0.00148 -0.00164 -0.00033
Os7 0.00204 0.00062 0.00051
Os8 0.00182 0.00009 0.00062
Os9 -0.00193 0.00018 -0.00614
Os10 0.00018 0.00195 0.00005
Os11 -0.00016 -0.00223 -0.00040
Os12 0.00027 -0.00156 -0.00031
Os13 -0.00046 0.00072 -0.00008
Os14 -0.00001 0.00092 0.00038
Os15 0.00106 0.00267 -0.00107
Os16 0.00104 0.00061 0.00027
Os17 0.00050 -0.00139 0.00003
Os18 0.00076 -0.00308 0.00105
Os19 -0.00111 0.00049 -0.00503
Os20 -0.00012 -0.00186 -0.00017
Os21 -0.00020 0.00120 -0.00006
Os22 -0.00161 -0.00169 0.00005
Os23 -0.00052 0.00407 0.00019
Os24 0.00044 0.00374 -0.00009
Os25 0.00047 0.00247 -0.00051
Os26 0.04961 -0.00196 -0.03900
Os27 -0.00215 -0.00034 -0.00047
Os28 0.00657 -0.00036 0.00074
Os29 0.00058 -0.00622 -0.00181
Os30 0.00073 -0.00050 -0.00177
Os31 -0.00030 -0.00146 0.00018
Os32 -0.00160 0.00333 -0.00030
Os33 -0.00014 -0.00388 0.00035
Os34 -0.00053 0.00224 0.00006
Os35 0.00178 0.00043 0.00040
Os36 0.05850 -0.00172 0.03717
Os37 -0.00031 0.00239 -0.00012
Os38 -0.00004 0.00018 0.00012
Os39 0.00635 -0.00048 0.00110
Os40 0.00041 -0.00211 -0.00003

Pd19 moved by -0.01499 0.00058 0.00000; energy -623409.058101
Pd1 0.00036 0.00107 -0.00010
Pd2 -0.04159 -0.00328 0.02286
Pd3 0.00111 -0.00051 -0.00043
Pd4 -0.00012 -0.00440 -0.00006
Pd5 0.00031 -0.00328 -0.00011
Pd6 0.00019 0.00190 -0.00011
Pd7 -0.00024 0.00242 0.00008
Pd8 -0.00125 0.00133 0.00116
Pd9 0.00045 -0.00076 -0.00003
Pd10 0.00006 0.00298 0.00005
Pd11 -0.00022 -0.00345 0.00002
Pd12 0.00019 0.00148 -0.00005
Pd13 -0.00071 -0.00141 -0.00236
Pd14 -0.00049 -0.00172 -0.00056
Pd15 -0.00024 0.00060 -0.00004
Pd16 0.00019 0.00242 -0.00013
Pd17 0.00021 -0.00061 0.00003
Pd18 -0.00002 -0.00073 -0.00009
Pd19 0.23129 0.00169 -0.00478
Pd20 -0.05331 -0.00035 -0.02623
Pd21 -0.00161 0.00155 0.00044
Pd22 0.00011 -0.00174 0.00014
Pd23 -0.00011 0.00361 0.00030
Pd24 0.00006 -0.00322 0.00004
Os1 -0.00054 0.00079 0.00011
Os2 0.00055 -0.00071 0.00055
Os3 -0.00053 -0.00015 0.00006
Os4 0.00026 -0.00086 0.00024
Os5 -0.00323 0.00406 -0.00492
Os6 0.00169 -0.00173 0.00042
Os7 -0.00218 0.00062 -0.00024
Os8 -0.00196 -0.00009 -0.00035
Os9 0.00122 0.00092 0.00609
Os10 -0.00048 0.00202 -0.00009
Os11 0.00035 -0.00230 0.00020
Os12 -0.00005 -0.00144 -0.00040
Os13 0.00031 0.00064 -0.00008
Os14 -0.00021 0.00100 -0.00027
Os15 -0.00103 0.00275 0.00139
Os16 -0.00052 0.00058 -0.00021
Os17 0.00003 -0.00144 0.00001
Os18 0.00009 -0.00301 -0.00131
Os19 0.00188 0.00161 0.00504
Os20 -0.00011 -0.00193 -0.00010
Os21 -0.00054 0.00121 0.00052
Os22 0.00134 -0.00168 0.00002
Os23 0.00037 0.00399 0.00019
Os24 -0.00035 0.00373 -0.00014
Os25 -0.00042 0.00250 0.00008
Os26 -0.05385 -0.00132 0.04165
Os27 0.00213 -0.00027 0.00036
Os28 -0.00711 -0.00038 -0.00084
Os29 -0.00052 -0.00651 0.00186
Os30 -0.00136 0.00018 0.00222
Os31 0.00020 -0.00158 -0.00046
Os32 0.00160 0.00335 0.00023
Os33 0.00040 -0.00380 -0.00033
Os34 0.00040 0.00221 0.00007
Os35 -0.00224 0.00045 -0.00055
Os36 -0.06229 0.00077 -0.04010
Os37 -0.00023 0.00257 0.00008
Os38 -0.00004 0.00014 -0.00018
Os39 -0.00713 -0.00041 -0.00116
Os40 -0.00049 -0.00209 0.00026

Pd19 moved by -0.00167 0.00000 0.01491; energy -623409.058565
Pd1 0.00019 0.00098 0.00013
Pd2 -0.03055 -0.00330 0.01153
Pd3 0.00108 -0.00051 -0.00086
Pd4 -0.00010 -0.00447 -0.00004
Pd5 0.00029 -0.00327 -0.00001
Pd6 0.00026 0.00195 -0.00013
Pd7 -0.00023 0.00244 0.00002
Pd8 -0.00034 0.00142 0.00184
Pd9 0.00044 -0.00075 -0.00017
Pd10 -0.00006 0.00295 -0.00019
Pd11 -0.00013 -0.00349 -0.00003
Pd12 0.00020 0.00146 0.00001
Pd13 0.00259 -0.00141 0.00392
Pd14 -0.00026 -0.00165 -0.00066
Pd15 0.00000 0.00071 0.00015
Pd16 0.00018 0.00244 -0.00004
Pd17 0.00012 -0.00060 0.00020
Pd18 -0.00015 -0.00070 -0.00013
Pd19 0.03091 0.00513 -0.16977
Pd20 0.02406 -0.00106 0.00503
Pd21 -0.00092 0.00160 -0.00005
Pd22 0.00008 -0.00178 0.00010
Pd23 -0.00036 0.00369 0.00021
Pd24 -0.00007 -0.00328 -0.00008
Os1 0.00033 0.00076 -0.00019
Os2 -0.00015 -0.00061 0.00034
Os3 -0.00013 -0.00019 -0.00007
Os4 0.00006 -0.00085 0.00039
Os5 0.00219 0.00408 0.00785
Os6 0.00060 -0.00165 0.00044
Os7 0.00067 0.00061 0.00029
Os8 -0.00156 -0.00008 -0.00140
Os9 0.00686 0.00057 0.03551
Os10 -0.00020 0.00199 -0.00046
Os11 0.00007 -0.00226 0.00010
Os12 0.00009 -0.00153 -0.00004
Os13 -0.00016 0.00059 -0.00022
Os14 0.00007 0.00101 0.00004
Os15 -0.00130 0.00272 0.00245
Os16 0.00015 0.00061 -0.00006
Os17 0.00027 -0.00145 -0.00055
Os18 -0.00039 -0.00301 -0.00130
Os19 -0.00239 0.00101 0.03385
Os20 -0.00014 -0.00191 0.00012
Os21 -0.00022 0.00117 0.00001
Os22 0.00012 -0.00170 -0.00001
Os23 0.00013 0.00406 0.00034
Os24 0.00013 0.00374 -0.00044
Os25 -0.00008 0.00251 0.00017
Os26 -0.03581 -0.00161 0.02170
Os27 -0.00024 -0.00023 0.00028
Os28 -0.00170 -0.00039 -0.00215
Os29 0.00011 -0.00639 0.00131
Os30 -0.01980 -0.00026 0.03480
Os31 0.00030 -0.00159 -0.00050
Os32 -0.00058 0.00338 0.00007
Os33 0.00022 -0.00388 0.00011
Os34 0.00011 0.00226 0.00015
Os35 -0.00059 0.00045 0.00032
Os36 0.02404 -0.00056 0.01534
Os37 0.00062 0.00241 0.00016
Os38 -0.00043 0.00019 -0.00084
Os39 0.00181 -0.00038 0.00084
Os40 -0.00033 -0.00209 0.00027

Pd19 moved by 0.00167 0.00000 -0.01491; energy -623409.058447
Pd1 -0.00013 0.00111 -0.00024
Pd2 0.03136 -0.00334 -0.01191
Pd3 -0.00117 -0.00057 0.00091
Pd4 0.00016 -0.00439 -0.00011
Pd5 0.00015 -0.00330 0.00004
Pd6 0.00002 0.00185 -0.00002
Pd7 0.00020 0.00238 -0.00001
Pd8 0.00011 0.00143 -0.00207
Pd9 -0.00039 -0.00076 0.00021
Pd10 -0.00011 0.00305 0.00035
Pd11 0.00003 -0.00339 -0.00019
Pd12 -0.00022 0.00155 0.00010
Pd13 -0.00223 -0.00137 -0.00419
Pd14 0.00035 -0.00168 0.00068
Pd15 -0.00013 0.00050 -0.00016
Pd16 0.00009 0.00241 0.00000
Pd17 0.00037 -0.00070 0.00021
Pd18 0.00021 -0.00076 0.00011
Pd19 -0.02894 0.00499 0.16922
Pd20 -0.02407 -0.00103 -0.00487
Pd21 0.00092 0.00159 0.00011
Pd22 -0.00016 -0.00174 -0.00006
Pd23 0.00022 0.00365 0.00004
Pd24 -0.00004 -0.00326 0.00007
Os1 0.00012 0.00074 0.00039
Os2 0.00039 -0.00072 0.00005
Os3 -0.00001 -0.00010 0.00018
Os4 0.00018 -0.00083 -0.00013
Os5 -0.00189 0.00404 -0.00813
Os6 -0.00046 -0.00172 -0.00033
Os7 -0.00068 0.00064 0.00000
Os8 0.00141 0.00007 0.00164
Os9 -0.00709 0.00053 -0.03927
Os10 -0.00011 0.00199 0.00043
Os11 0.00011 -0.00227 -0.00029
Os12 0.00012 -0.00147 -0.00069
Os13 0.00002 0.00076 0.00005
Os14 -0.00029 0.00091 0.00007
Os15 0.00130 0.00271 -0.00183
Os16 0.00037 0.00059 0.00011
Os17 0.00028 -0.00138 0.00059
Os18 0.00131 -0.00308 0.00107
Os19 0.00326 0.00110 -0.03389
Os20 -0.00012 -0.00189 -0.00040
Os21 -0.00052 0.00125 0.00046
Os22 -0.00038 -0.00167 0.00010
Os23 -0.00029 0.00401 0.00002
Os24 -0.00002 0.00373 0.00020
Os25 0.00011 0.00246 -0.00060
Os26 0.03363 -0.00165 -0.02116
Os27 0.00016 -0.00038 -0.00040
Os28 0.00118 -0.00035 0.00205
Os29 -0.00010 -0.00634 -0.00125
Os30 0.01856 -0.00008 -0.03087
Os31 -0.00041 -0.00145 0.00024
Os32 0.00051 0.00332 -0.00013
Os33 0.00005 -0.00381 -0.00009
Os34 -0.00027 0.00219 -0.00002
Os35 0.00018 0.00043 -0.00046
Os36 -0.02454 -0.00054 -0.01566
Os37 -0.00113 0.00255 -0.00018
Os38 0.00035 0.00013 0.00080
Os39 -0.00213 -0.00051 -0.00089
Os40 0.00026 -0.00210 -0.00004

Pd20 moved by 0.01499 -0.00058 0.00000; energy -623409.058578
Pd1 -0.00082 0.00105 0.00028
Pd2 -0.00181 -0.00395 -0.00934
Pd3 0.00037 -0.00052 -0.00128
Pd4 -0.00007 -0.00444 0.00014
Pd5 0.00035 -0.00331 -0.00021
Pd6 0.00012 0.00190 -0.00015
Pd7 -0.00031 0.00237 -0.00018
Pd8 -0.00290 0.00146 -0.00052
Pd9 0.00046 -0.00076 0.00159
Pd10 -0.00050 0.00305 0.00020
Pd11 0.00010 -0.00347 0.00010
Pd12 -0.00128 0.00154 0.00000
Pd13 -0.00328 -0.00220 -0.01082
Pd14 0.04735 -0.00243 0.02483
Pd15 -0.00002 0.00064 -0.00006
Pd16 -0.00015 0.00232 -0.00014
Pd17 0.00037 -0.00062 0.00014
Pd18 0.00232 -0.00072 -0.00013
Pd19 0.05321 0.00435 0.02918
Pd20 -0.15227 0.00174 -0.00573
Pd21 0.02986 0.00172 -0.01767
Pd22 0.00011 -0.00171 -0.00026
Pd23 -0.00010 0.00373 0.00020
Pd24 0.00003 -0.00323 0.00001
Os1 0.00018 0.00078 0.00024
Os2 0.00025 -0.00066 0.00010
Os3 -0.00011 -0.00015 0.00026
Os4 0.00011 -0.00086 0.00013
Os5 0.00077 0.00409 0.00064
Os6 -0.00014 -0.00171 0.00008
Os7 0.00059 0.00063 -0.00006
Os8 0.00041 -0.00001 0.00080
Os9 0.00064 0.00052 0.00139
Os10 0.00002 0.00201 -0.00007
Os11 0.00038 -0.00226 0.00008
Os12 0.00010 -0.00158 -0.00030
Os13 -0.00038 0.00067 -0.00011
Os14 0.00009 0.00098 -0.00011
Os15 0.00560 0.00272 -0.00375
Os16 0.00012 0.00057 0.00013
Os17 -0.00080 -0.00145 -0.00019
Os18 0.00201 -0.00302 0.00041
Os19 0.00252 0.00105 0.00025
Os20 -0.00039 -0.00189 0.00001
Os21 -0.00043 0.00120 0.00036
Os22 0.00025 -0.00171 0.00005
Os23 0.00018 0.00408 0.00008
Os24 -0.00021 0.00371 -0.00019
Os25 -0.00008 0.00251 -0.00006
Os26 0.00457 -0.00163 -0.00211
Os27 -0.00056 -0.00026 -0.00032
Os28 -0.00042 -0.00035 0.00001
Os29 -0.00007 -0.00635 -0.00070
Os30 0.01377 -0.00026 -0.00723
Os31 0.00000 -0.00155 -0.00020
Os32 -0.00023 0.00332 -0.00011
Os33 -0.00008 -0.00383 0.00016
Os34 0.00018 0.00221 -0.00009
Os35 -0.00022 0.00047 -0.00010
Os36 0.00048 -0.00057 0.00035
Os37 0.00035 0.00250 0.00019
Os38 -0.00029 0.00014 0.00004
Os39 -0.00034 -0.00048 -0.00032
Os40 0.00002 -0.00211 0.00014

Pd20 moved by -0.01499 0.00058 0.00000; energy -623409.058719
Pd1 0.00078 0.00104 -0.00034
Pd2 0.00146 -0.00269 0.00936
Pd3 -0.00049 -0.00056 0.00125
Pd4 0.00013 -0.00442 -0.00028
Pd5 0.00009 -0.00327 0.00023
Pd6 0.00017 0.00190 0.00000
Pd7 0.00029 0.00245 0.00016
Pd8 0.00266 0.00139 0.00038
Pd9 -0.00041 -0.00074 -0.00154
Pd10 0.00028 0.00296 -0.00003
Pd11 -0.00019 -0.00341 -0.00032
Pd12 0.00122 0.00147 0.00012
Pd13 0.00376 -0.00057 0.01033
Pd14 -0.04491 -0.00099 -0.02335
Pd15 -0.00011 0.00057 0.00004
Pd16 0.00041 0.00252 0.00010
Pd17 0.00012 -0.00069 0.00027
Pd18 -0.00215 -0.00074 0.00013
Pd19 -0.05579 0.00585 -0.03146
Pd20 0.15312 -0.00385 0.00642
Pd21 -0.02814 0.00148 0.01663
Pd22 -0.00016 -0.00180 0.00028
Pd23 -0.00004 0.00362 0.00006
Pd24 -0.00014 -0.00331 -0.00001
Os1 0.00025 0.00072 -0.00004
Os2 0.00000 -0.00066 0.00028
Os3 -0.00003 -0.00014 -0.00015
Os4 0.00011 -0.00082 0.00014
Os5 -0.00037 0.00403 -0.00063
Os6 0.00033 -0.00166 0.00002
Os7 -0.00065 0.00062 0.00035
Os8 -0.00056 0.00001 -0.00060
Os9 -0.00099 0.00058 -0.00169
Os10 -0.00032 0.00196 0.00004
Os11 -0.00020 -0.00227 -0.00027
Os12 0.00012 -0.00142 -0.00040
Os13 0.00023 0.00068 -0.00006
Os14 -0.00029 0.00094 0.00022
Os15 -0.00552 0.00270 0.00422
Os16 0.00040 0.00062 -0.00007
Os17 0.00135 -0.00138 0.00022
Os18 -0.00119 -0.00307 -0.00064
Os19 -0.00180 0.00105 -0.00030
Os20 0.00013 -0.00190 -0.00030
Os21 -0.00030 0.00121 0.00011
Os22 -0.00051 -0.00166 0.00005
Os23 -0.00035 0.00398 0.00029
Os24 0.00032 0.00376 -0.00003
Os25 0.00013 0.00245 -0.00037
Os26 -0.00521 -0.00164 0.00213
Os27 0.00048 -0.00035 0.00021
Os28 -0.00011 -0.00039 -0.00008
Os29 0.00010 -0.00638 0.00077
Os30 -0.01609 -0.00009 0.00901
Os31 -0.00010 -0.00149 -0.00005
Os32 0.00019 0.00337 0.00006
Os33 0.00035 -0.00385 -0.00014
Os34 -0.00034 0.00224 0.00021
Os35 -0.00019 0.00041 -0.00003
Os36 -0.00054 -0.00052 -0.00082
Os37 -0.00088 0.00246 -0.00020
Os38 0.00017 0.00018 -0.00011
Os39 0.00004 -0.00041 0.00016
Os40 -0.00009 -0.00208 0.00008

Pd20 moved by -0.00167 0.00000 0.01491; energy -623409.058491
Pd1 0.00033 0.00107 -0.00030
Pd2 -0.00446 -0.00340 0.05662
Pd3 -0.00148 -0.00058 0.00139
Pd4 0.00019 -0.00448 0.00023
Pd5 0.00018 -0.00331 0.00011
Pd6 0.00007 0.00185 -0.00002
Pd7 0.00006 0.00241 0.00002
Pd8 -0.00023 0.00152 -0.00118
Pd9 0.00111 -0.00081 0.00227
Pd10 -0.00011 0.00309 0.00012
Pd11 0.00006 -0.00346 -0.00004
Pd12 0.00023 0.00154 -0.00082
Pd13 -0.01075 -0.00145 0.07854
Pd14 0.01612 -0.00169 0.00374
Pd15 -0.00009 0.00055 0.00005
Pd16 0.00026 0.00241 -0.00008
Pd17 0.00010 -0.00064 0.00017
Pd18 -0.00018 -0.00074 -0.00042
Pd19 0.02084 0.00501 0.00448
Pd20 0.01116 -0.00090 -0.16725
Pd21 -0.01925 0.00157 0.00870
Pd22 -0.00016 -0.00172 -0.00006
Pd23 -0.00012 0.00371 0.00002
Pd24 -0.00021 -0.00330 0.00008
Os1 0.00055 0.00073 0.00007
Os2 0.00036 -0.00063 0.00026
Os3 -0.00036 -0.00016 0.00004
Os4 0.00028 -0.00080 0.00018
Os5 -0.00057 0.00406 -0.00170
Os6 -0.00020 -0.00172 0.00011
Os7 -0.00032 0.00063 0.00034
Os8 0.00106 -0.00004 0.00023
Os9 0.00279 0.00051 0.00358
Os10 -0.00013 0.00199 0.00002
Os11 0.00017 -0.00225 -0.00011
Os12 0.00028 -0.00151 -0.00057
Os13 0.00007 0.00068 -0.00017
Os14 -0.00039 0.00092 -0.00003
Os15 -0.00361 0.00273 0.00220
Os16 0.00036 0.00059 -0.00025
Os17 -0.00003 -0.00139 0.00049
Os18 -0.00044 -0.00304 -0.00038
Os19 -0.00314 0.00105 0.00206
Os20 0.00015 -0.00179 -0.00001
Os21 -0.00031 0.00124 0.00011
Os22 -0.00014 -0.00168 0.00002
Os23 -0.00008 0.00407 0.00023
Os24 0.00034 0.00374 0.00002
Os25 -0.00039 0.00246 -0.00019
Os26 0.00114 -0.00171 0.00185
Os27 0.00053 -0.00030 0.00016
Os28 0.00002 -0.00032 -0.00017
Os29 -0.00107 -0.00635 0.00068
Os30 -0.00968 -0.00012 0.00618
Os31 -0.00015 -0.00162 -0.00013
Os32 -0.00013 0.00333 -0.00003
Os33 0.00003 -0.00392 0.00004
Os34 -0.00032 0.00225 -0.00003
Os35 0.00001 0.00044 -0.00023
Os36 0.00003 -0.00048 -0.00149
Os37 -0.00040 0.00248 0.00001
Os38 -0.00001 0.00016 0.00002
Os39 0.00020 -0.00047 0.00004
Os40 -0.00015 -0.00202 0.00020

Pd20 moved by 0.00167 0.00000 -0.01491; energy -623409.058584
Pd1 -0.00033 0.00102 0.00021
Pd2 0.00461 -0.00323 -0.06007
Pd3 0.00146 -0.00050 -0.00139
Pd4 -0.00014 -0.00438 -0.00037
Pd5 0.00026 -0.00327 -0.00009
Pd6 0.00022 0.00195 -0.00013
Pd7 -0.00006 0.00242 -0.00005
Pd8 0.00005 0.00132 0.00105
Pd9 -0.00105 -0.00069 -0.00223
Pd10 -0.00008 0.00291 0.00005
Pd11 -0.00015 -0.00342 -0.00019
Pd12 -0.00019 0.00146 0.00094
Pd13 0.01056 -0.00134 -0.07455
Pd14 -0.01582 -0.00165 -0.00371
Pd15 -0.00004 0.00066 -0.00006
Pd16 0.00001 0.00244 0.00004
Pd17 0.00039 -0.00067 0.00025
Pd18 0.00025 -0.00072 0.00042
Pd19 -0.02096 0.00511 -0.00472
Pd20 -0.01082 -0.00119 0.16612
Pd21 0.02002 0.00162 -0.00884
Pd22 0.00009 -0.00179 0.00010
Pd23 -0.00002 0.00364 0.00024
Pd24 0.00010 -0.00324 -0.00008
Os1 -0.00011 0.00077 0.00014
Os2 -0.00012 -0.00069 0.00011
Os3 0.00022 -0.00013 0.00007
Os4 -0.00006 -0.00088 0.00009
Os5 0.00103 0.00405 0.00169
Os6 0.00040 -0.00165 0.00000
Os7 0.00027 0.00061 -0.00006
Os8 -0.00123 0.00005 0.00000
Os9 -0.00324 0.00059 -0.00403
Os10 -0.00019 0.00197 -0.00005
Os11 -0.00001 -0.00228 -0.00008
Os12 -0.00006 -0.00150 -0.00014
Os13 -0.00020 0.00067 0.00001
Os14 0.00017 0.00100 0.00014
Os15 0.00376 0.00270 -0.00181
Os16 0.00018 0.00060 0.00031
Os17 0.00056 -0.00143 -0.00046
Os18 0.00126 -0.00305 0.00015
Os19 0.00374 0.00105 -0.00184
Os20 -0.00041 -0.00200 -0.00027
Os21 -0.00041 0.00117 0.00036
Os22 -0.00012 -0.00169 0.00007
Os23 -0.00010 0.00400 0.00013
Os24 -0.00021 0.00373 -0.00025
Os25 0.00042 0.00251 -0.00024
Os26 -0.00154 -0.00155 -0.00189
Os27 -0.00056 -0.00031 -0.00026
Os28 -0.00058 -0.00042 0.00007
Os29 0.00109 -0.00638 -0.00060
Os30 0.00830 -0.00022 -0.00510
Os31 0.00005 -0.00142 -0.00013
Os32 0.00009 0.00336 -0.00003
Os33 0.00026 -0.00376 -0.00002
Os34 0.00016 0.00220 0.00015
Os35 -0.00044 0.00044 0.00009
Os36 0.00000 -0.00062 0.00107
Os37 -0.00010 0.00248 -0.00001
Os38 -0.00015 0.00016 -0.00011
Os39 -0.00051 -0.00042 -0.00021
Os40 0.00007 -0.00218 0.00002

Pd21 moved by 0.01499 -0.00058 0.00000; energy -623409.058665
Pd1 0.03058 0.00110 -0.01660
Pd2 0.03845 -0.00387 0.02011
Pd3 -0.00447 -0.00129 -0.00880
Pd4 0.00226 -0.00449 0.00009
Pd5 0.00026 -0.00331 0.00024
Pd6 0.00006 0.00190 0.00020
Pd7 -0.00024 0.00243 -0.00136
Pd8 0.00063 0.00138 0.00136
Pd9 -0.00153 -0.00070 -0.00058
Pd10 -0.00138 0.00306 0.00072
Pd11 -0.00055 -0.00343 -0.00027
Pd12 0.00023 0.00147 0.00115
Pd13 0.00075 -0.00134 -0.00097
Pd14 -0.00399 -0.00245 -0.00669
Pd15 -0.00036 0.00056 -0.00007
Pd16 0.00002 0.00241 0.00004
Pd17 0.00037 -0.00064 0.00015
Pd18 0.04662 -0.00135 0.02413
Pd19 0.00171 0.00509 -0.00091
Pd20 0.02807 -0.00096 -0.01587
Pd21 -0.13767 0.00406 0.00332
Pd22 -0.00094 -0.00165 -0.00052
Pd23 0.00018 0.00371 -0.00020
Pd24 0.00002 -0.00329 -0.00003
Os1 0.00037 0.00070 0.00029
Os2 0.00012 -0.00062 0.00011
Os3 -0.00004 -0.00019 0.00010
Os4 -0.00004 -0.00082 0.00008
Os5 0.00216 0.00399 0.00042
Os6 0.00001 -0.00166 -0.00001
Os7 -0.00005 0.00060 0.00031
Os8 -0.00019 -0.00002 0.00011
Os9 0.00036 0.00059 0.00010
Os10 -0.00031 0.00205 -0.00003
Os11 0.00029 -0.00227 -0.00013
Os12 -0.00005 -0.00146 -0.00033
Os13 -0.00001 0.00066 -0.00009
Os14 -0.00009 0.00099 0.00009
Os15 0.00164 0.00271 -0.00051
Os16 0.00053 0.00060 0.00003
Os17 -0.00038 -0.00141 -0.00010
Os18 0.00035 -0.00301 0.00010
Os19 -0.00023 0.00103 0.00047
Os20 -0.00012 -0.00190 -0.00033
Os21 -0.00028 0.00117 0.00035
Os22 -0.00009 -0.00169 0.00011
Os23 -0.00003 0.00406 0.00003
Os24 0.00015 0.00373 -0.00018
Os25 -0.00017 0.00245 -0.00026
Os26 -0.00113 -0.00170 -0.00013
Os27 0.00000 -0.00027 0.00000
Os28 -0.00053 -0.00039 -0.00014
Os29 0.00070 -0.00633 -0.00014
Os30 -0.00113 -0.00014 0.00073
Os31 0.00004 -0.00157 0.00017
Os32 0.00001 0.00334 0.00002
Os33 0.00015 -0.00385 0.00005
Os34 -0.00013 0.00224 0.00015
Os35 -0.00023 0.00048 -0.00014
Os36 -0.00051 -0.00052 -0.00002
Os37 -0.00022 0.00247 0.00000
Os38 -0.00057 0.00016 -0.00013
Os39 0.00065 -0.00045 0.00023
Os40 -0.00004 -0.00214 -0.00001

Pd21 moved by -0.01499 0.00058 0.00000; energy -623409.058843
Pd1 -0.02888 0.00100 0.01549
Pd2 -0.04089 -0.00269 -0.02149
Pd3 0.00421 0.00020 0.00886
Pd4 -0.00211 -0.00437 -0.00023
Pd5 0.00018 -0.00327 -0.00021
Pd6 0.00022 0.00191 -0.00034
Pd7 0.00018 0.00239 0.00131
Pd8 -0.00086 0.00146 -0.00147
Pd9 0.00160 -0.00079 0.00065
Pd10 0.00111 0.00295 -0.00053
Pd11 0.00041 -0.00344 0.00006
Pd12 -0.00025 0.00154 -0.00101
Pd13 -0.00038 -0.00145 0.00063
Pd14 0.00413 -0.00087 0.00670
Pd15 0.00023 0.00065 0.00005
Pd16 0.00023 0.00243 -0.00009
Pd17 0.00013 -0.00067 0.00026
Pd18 -0.04429 -0.00018 -0.02271
Pd19 -0.00157 0.00502 0.00058
Pd20 -0.02993 -0.00114 0.01713
Pd21 0.13810 -0.00088 -0.00344
Pd22 0.00080 -0.00185 0.00053
Pd23 -0.00031 0.00363 0.00044
Pd24 -0.00012 -0.00324 0.00001
Os1 0.00006 0.00080 -0.00008
Os2 0.00013 -0.00070 0.00027
Os3 -0.00010 -0.00010 0.00001
Os4 0.00026 -0.00086 0.00019
Os5 -0.00174 0.00413 -0.00044
Os6 0.00018 -0.00171 0.00011
Os7 0.00000 0.00065 -0.00003
Os8 0.00003 0.00002 0.00010
Os9 -0.00078 0.00051 -0.00050
Os10 -0.00001 0.00192 0.00000
Os11 -0.00012 -0.00226 -0.00005
Os12 0.00025 -0.00155 -0.00038
Os13 -0.00013 0.00070 -0.00008
Os14 -0.00012 0.00093 0.00002
Os15 -0.00148 0.00272 0.00089
Os16 0.00002 0.00059 0.00003
Os17 0.00091 -0.00141 0.00014
Os18 0.00047 -0.00308 -0.00033
Os19 0.00100 0.00108 -0.00046
Os20 -0.00017 -0.00189 0.00003
Os21 -0.00042 0.00123 0.00012
Os22 -0.00017 -0.00168 -0.00002
Os23 -0.00014 0.00400 0.00034
Os24 -0.00003 0.00374 -0.00004
Os25 0.00021 0.00252 -0.00017
Os26 0.00064 -0.00156 0.00015
Os27 -0.00005 -0.00033 -0.00011
Os28 -0.00001 -0.00036 0.00004
Os29 -0.00069 -0.00639 0.00021
Os30 0.00060 -0.00020 -0.00006
Os31 -0.00012 -0.00147 -0.00043
Os32 -0.00004 0.00335 -0.00008
Os33 0.00014 -0.00384 -0.00003
Os34 -0.00003 0.00220 -0.00003
Os35 -0.00019 0.00039 0.00001
Os36 0.00056 -0.00058 -0.00040
Os37 -0.00029 0.00249 0.00000
Os38 0.00043 0.00016 0.00006
Os39 -0.00096 -0.00044 -0.00040
Os40 -0.00003 -0.00205 0.00024

Pd21 moved by -0.00167 0.00000 0.01491; energy -623409.058644
Pd1 -0.01906 0.00114 0.00870
Pd2 0.01736 -0.00321 0.00192
Pd3 -0.00678 -0.00063 0.06278
Pd4 -0.00007 -0.00452 -0.00088
Pd5 0.00036 -0.00338 -0.00026
Pd6 0.00013 0.00187 -0.00008
Pd7 -0.00129 0.00239 0.00109
Pd8 0.00118 0.00143 0.00226
Pd9 0.00011 -0.00071 -0.00187
Pd10 0.00045 0.00301 0.00001
Pd11 0.00028 -0.00341 -0.00007
Pd12 0.00118 0.00149 0.00252
Pd13 -0.00127 -0.00143 0.00092
Pd14 -0.00804 -0.00166 0.06459
Pd15 -0.00005 0.00057 0.00017
Pd16 -0.00007 0.00241 0.00015
Pd17 0.00026 -0.00071 0.00045
Pd18 0.01846 -0.00077 0.00188
Pd19 -0.00048 0.00500 -0.00022
Pd20 -0.02076 -0.00108 0.00893
Pd21 0.01879 0.00162 -0.15227
Pd22 -0.00044 -0.00170 -0.00080
Pd23 -0.00033 0.00370 0.00010
Pd24 0.00008 -0.00325 -0.00016
Os1 0.00022 0.00070 0.00007
Os2 0.00007 -0.00062 0.00004
Os3 -0.00004 -0.00018 0.00016
Os4 0.00002 -0.00080 0.00013
Os5 0.00108 0.00415 0.00041
Os6 -0.00003 -0.00162 0.00013
Os7 0.00024 0.00062 0.00020
Os8 -0.00023 -0.00007 0.00016
Os9 -0.00016 0.00055 0.00018
Os10 -0.00013 0.00197 0.00006
Os11 -0.00031 -0.00223 -0.00023
Os12 0.00028 -0.00162 -0.00026
Os13 0.00001 0.00063 -0.00014
Os14 -0.00001 0.00096 0.00010
Os15 -0.00111 0.00271 0.00060
Os16 0.00037 0.00053 0.00014
Os17 0.00057 -0.00140 -0.00006
Os18 0.00042 -0.00311 -0.00031
Os19 0.00115 0.00105 -0.00083
Os20 -0.00044 -0.00192 -0.00033
Os21 -0.00030 0.00137 0.00035
Os22 -0.00008 -0.00172 0.00002
Os23 -0.00043 0.00405 0.00023
Os24 0.00013 0.00381 -0.00009
Os25 0.00011 0.00249 -0.00022
Os26 -0.00045 -0.00167 0.00027
Os27 0.00001 -0.00027 0.00000
Os28 -0.00009 -0.00044 0.00008
Os29 -0.00035 -0.00632 0.00005
Os30 0.00016 -0.00015 -0.00025
Os31 0.00003 -0.00153 0.00002
Os32 0.00004 0.00341 -0.00006
Os33 0.00038 -0.00389 0.00004
Os34 -0.00013 0.00225 0.00011
Os35 -0.00025 0.00042 -0.00005
Os36 0.00010 -0.00054 -0.00011
Os37 -0.00019 0.00246 -0.00013
Os38 -0.00046 0.00019 -0.00014
Os39 -0.00005 -0.00039 -0.00006
Os40 -0.00013 -0.00203 -0.00013

Pd21 moved by 0.00167 0.00000 -0.01491; energy -623409.058633
Pd1 0.01990 0.00095 -0.00903
Pd2 -0.01786 -0.00344 -0.00185
Pd3 0.00707 -0.00045 -0.06635
Pd4 0.00013 -0.00434 0.00074
Pd5 0.00007 -0.00320 0.00029
Pd6 0.00015 0.00193 -0.00008
Pd7 0.00133 0.00243 -0.00117
Pd8 -0.00144 0.00141 -0.00241
Pd9 -0.00005 -0.00079 0.00195
Pd10 -0.00068 0.00299 0.00015
Pd11 -0.00039 -0.00347 -0.00013
Pd12 -0.00118 0.00152 -0.00236
Pd13 0.00160 -0.00136 -0.00123
Pd14 0.00774 -0.00168 -0.06093
Pd15 -0.00004 0.00063 -0.00020
Pd16 0.00034 0.00244 -0.00019
Pd17 0.00022 -0.00060 -0.00003
Pd18 -0.01813 -0.00069 -0.00194
Pd19 0.00069 0.00511 -0.00014
Pd20 0.01981 -0.00100 -0.00846
Pd21 -0.01867 0.00157 0.15214
Pd22 0.00040 -0.00181 0.00083
Pd23 0.00021 0.00365 0.00018
Pd24 -0.00018 -0.00328 0.00015
Os1 0.00023 0.00080 0.00014
Os2 0.00018 -0.00070 0.00035
Os3 -0.00010 -0.00011 -0.00005
Os4 0.00019 -0.00087 0.00014
Os5 -0.00060 0.00396 -0.00040
Os6 0.00022 -0.00175 -0.00002
Os7 -0.00029 0.00062 0.00008
Os8 0.00008 0.00007 0.00006
Os9 -0.00025 0.00056 -0.00058
Os10 -0.00019 0.00200 -0.00010
Os11 0.00046 -0.00230 0.00005
Os12 -0.00007 -0.00139 -0.00045
Os13 -0.00013 0.00072 -0.00002
Os14 -0.00020 0.00096 0.00001
Os15 0.00129 0.00272 -0.00023
Os16 0.00017 0.00066 -0.00008
Os17 -0.00003 -0.00142 0.00010
Os18 0.00040 -0.00298 0.00008
Os19 -0.00044 0.00105 0.00085
Os20 0.00018 -0.00187 0.00005
Os21 -0.00042 0.00104 0.00012
Os22 -0.00019 -0.00165 0.00008
Os23 0.00025 0.00401 0.00015
Os24 0.00000 0.00366 -0.00013
Os25 -0.00006 0.00247 -0.00021
Os26 -0.00003 -0.00160 -0.00027
Os27 -0.00007 -0.00033 -0.00011
Os28 -0.00044 -0.00030 -0.00017
Os29 0.00036 -0.00641 0.00001
Os30 -0.00072 -0.00019 0.00090
Os31 -0.00013 -0.00151 -0.00028
Os32 -0.00007 0.00328 0.00000
Os33 -0.00010 -0.00380 -0.00003
Os34 -0.00003 0.00220 0.00001
Os35 -0.00017 0.00045 -0.00009
Os36 -0.00010 -0.00055 -0.00031
Os37 -0.00033 0.00250 0.00012
Os38 0.00031 0.00014 0.00006
Os39 -0.00025 -0.00050 -0.00012
Os40 0.00006 -0.00215 0.00036

Pd22 moved by 0.01499 -0.00058 0.00000; energy -623409.058769
Pd1 0.00054 0.00104 0.00113
Pd2 0.00006 -0.00329 -0.00006
Pd3 -0.00022 -0.00056 0.00005
Pd4 -0.00390 -0.00513 -0.00742
Pd5 0.00043 -0.00330 -0.00068
Pd6 0.00067 0.00189 -0.00144
Pd7 -0.00012 0.00244 -0.00159
Pd8 -0.00050 0.00143 -0.00023
Pd9 -0.00104 -0.00071 0.00048
Pd10 -0.00173 0.00309 -0.00073
Pd11 0.00041 -0.00348 0.00094
Pd12 0.03030 0.00148 -0.01575
Pd13 -0.00006 -0.00143 0.00018
Pd14 0.00225 -0.00167 0.00008
Pd15 -0.00423 -0.00009 -0.00825
Pd16 0.04416 0.00179 0.02268
Pd17 -0.00049 -0.00062 0.00051
Pd18 0.04591 -0.00137 0.02346
Pd19 -0.00005 0.00502 -0.00006
Pd20 0.00009 -0.00095 -0.00001
Pd21 -0.00086 0.00166 -0.00049
Pd22 -0.14449 0.00059 0.00184
Pd23 0.03126 0.00384 -0.01584
Pd24 0.00209 -0.00331 0.00103
Os1 0.00033 0.00076 0.00008
Os2 -0.00002 -0.00064 0.00057
Os3 0.00011 -0.00017 0.00014
Os4 -0.00007 -0.00084 0.00021
Os5 -0.00002 0.00411 -0.00008
Os6 0.00023 -0.00168 0.00006
Os7 -0.00002 0.00062 0.00022
Os8 -0.00011 0.00001 0.00007
Os9 0.00035 0.00052 -0.00020
Os10 -0.00025 0.00202 -0.00038
Os11 0.00013 -0.00226 -0.00008
Os12 -0.00004 -0.00147 -0.00047
Os13 0.00010 0.00064 -0.00015
Os14 -0.00029 0.00097 -0.00007
Os15 0.00003 0.00272 0.00013
Os16 0.00025 0.00060 -0.00005
Os17 0.00030 -0.00138 0.00000
Os18 0.00040 -0.00305 -0.00021
Os19 0.00049 0.00103 0.00035
Os20 0.00013 -0.00190 0.00074
Os21 -0.00077 0.00125 0.00051
Os22 -0.00018 -0.00170 0.00003
Os23 0.00023 0.00401 0.00063
Os24 -0.00004 0.00373 -0.00028
Os25 -0.00003 0.00248 -0.00015
Os26 -0.00017 -0.00161 -0.00017
Os27 0.00003 -0.00030 0.00000
Os28 -0.00028 -0.00037 -0.00003
Os29 -0.00005 -0.00637 0.00012
Os30 -0.00034 -0.00023 0.00019
Os31 -0.00034 -0.00154 -0.00078
Os32 -0.00010 0.00332 -0.00004
Os33 0.00059 -0.00383 -0.00037
Os34 0.00000 0.00220 0.00024
Os35 -0.00019 0.00045 -0.00016
Os36 0.00020 -0.00058 -0.00013
Os37 -0.00033 0.00252 -0.00001
Os38 0.00003 0.00014 0.00004
Os39 -0.00035 -0.00044 -0.00014
Os40 -0.00042 -0.00210 -0.00021

Pd22 moved by -0.01499 0.00058 0.00000; energy -623409.058646
Pd1 -0.00049 0.00105 -0.00124
Pd2 -0.00021 -0.00335 0.00005
Pd3 0.00015 -0.00052 -0.00001
Pd4 0.00384 -0.00375 0.00726
Pd5 0.00000 -0.00328 0.00067
Pd6 -0.00040 0.00191 0.00128
Pd7 0.00015 0.00238 0.00162
Pd8 0.00029 0.00141 0.00008
Pd9 0.00117 -0.00079 -0.00047
Pd10 0.00153 0.00292 0.00089
Pd11 -0.00053 -0.00339 -0.00115
Pd12 -0.03204 0.00151 0.01694
Pd13 0.00042 -0.00135 -0.00053
Pd14 -0.00231 -0.00167 -0.00007
Pd15 0.00427 0.00130 0.00828
Pd16 -0.04159 0.00300 -0.02127
Pd17 0.00095 -0.00069 -0.00010
Pd18 -0.04819 0.00000 -0.02497
Pd19 0.00024 0.00509 -0.00027
Pd20 -0.00019 -0.00113 0.00022
Pd21 0.00088 0.00153 0.00055
Pd22 0.14427 -0.00412 -0.00176
Pd23 -0.02960 0.00352 0.01500
Pd24 -0.00215 -0.00323 -0.00103
Os1 0.00011 0.00074 0.00013
Os2 0.00026 -0.00068 -0.00018
Os3 -0.00025 -0.00012 -0.00003
Os4 0.00029 -0.00084 0.00006
Os5 0.00047 0.00400 0.00007
Os6 -0.00004 -0.00168 0.00004
Os7 -0.00001 0.00063 0.00006
Os8 -0.00006 -0.00001 0.00014
Os9 -0.00072 0.00058 -0.00019
Os10 -0.00007 0.00195 0.00036
Os11 0.00004 -0.00228 -0.00010
Os12 0.00024 -0.00153 -0.00025
Os13 -0.00023 0.00072 -0.00001
Os14 0.00009 0.00095 0.00018
Os15 0.00016 0.00271 0.00024
Os16 0.00029 0.00059 0.00011
Os17 0.00023 -0.00145 0.00004
Os18 0.00042 -0.00304 -0.00001
Os19 0.00024 0.00107 -0.00032
Os20 -0.00037 -0.00189 -0.00101
Os21 0.00001 0.00116 -0.00005
Os22 -0.00008 -0.00167 0.00006
Os23 -0.00041 0.00405 -0.00024
Os24 0.00016 0.00374 0.00005
Os25 0.00007 0.00248 -0.00029
Os26 -0.00030 -0.00165 0.00017
Os27 -0.00009 -0.00031 -0.00011
Os28 -0.00027 -0.00037 -0.00006
Os29 0.00007 -0.00636 -0.00005
Os30 -0.00022 -0.00011 0.00046
Os31 0.00026 -0.00150 0.00049
Os32 0.00006 0.00337 -0.00002
Os33 -0.00030 -0.00385 0.00038
Os34 -0.00017 0.00225 -0.00012
Os35 -0.00023 0.00042 0.00003
Os36 -0.00018 -0.00051 -0.00029
Os37 -0.00017 0.00244 0.00000
Os38 -0.00017 0.00018 -0.00011
Os39 0.00004 -0.00046 -0.00004
Os40 0.00039 -0.00209 0.00043

Pd22 moved by -0.00167 0.00000 0.01491; energy -623409.058741
Pd1 0.00108 0.00101 0.00220
Pd2 -0.00019 -0.00329 -0.00016
Pd3 -0.00002 -0.00055 0.00011
Pd4 -0.00838 -0.00433 0.05995
Pd5 -0.00077 -0.00330 0.00073
Pd6 0.00004 0.00187 0.00051
Pd7 -0.00158 0.00241 0.00136
Pd8 0.00008 0.00135 0.00003
Pd9 0.00076 -0.00069 -0.00027
Pd10 -0.00020 0.00305 -0.00179
Pd11 0.00119 -0.00336 0.00227
Pd12 -0.02079 0.00153 0.00977
Pd13 0.00038 -0.00147 -0.00018
Pd14 -0.00011 -0.00177 -0.00087
Pd15 -0.00628 0.00063 0.06362
Pd16 0.01822 0.00255 0.00089
Pd17 0.00107 -0.00065 0.00007
Pd18 0.01907 -0.00075 0.00256
Pd19 0.00000 0.00510 -0.00012
Pd20 -0.00034 -0.00096 -0.00001
Pd21 -0.00047 0.00159 -0.00080
Pd22 0.01783 -0.00197 -0.14769
Pd23 -0.01964 0.00361 0.00769
Pd24 -0.00027 -0.00327 0.00037
Os1 0.00005 0.00072 0.00014
Os2 0.00046 -0.00069 0.00004
Os3 -0.00041 -0.00018 0.00009
Os4 0.00017 -0.00085 0.00014
Os5 -0.00022 0.00408 -0.00028
Os6 0.00009 -0.00169 0.00012
Os7 -0.00002 0.00062 0.00011
Os8 -0.00008 0.00009 0.00003
Os9 -0.00001 0.00050 0.00059
Os10 -0.00097 0.00196 0.00036
Os11 0.00023 -0.00231 -0.00017
Os12 -0.00001 -0.00146 -0.00027
Os13 0.00013 0.00070 -0.00003
Os14 -0.00023 0.00104 0.00003
Os15 0.00010 0.00266 0.00027
Os16 0.00021 0.00064 0.00007
Os17 0.00033 -0.00143 -0.00006
Os18 0.00046 -0.00304 -0.00006
Os19 0.00055 0.00113 -0.00027
Os20 -0.00065 -0.00182 -0.00034
Os21 0.00026 0.00120 -0.00029
Os22 -0.00007 -0.00169 0.00017
Os23 -0.00004 0.00405 0.00015
Os24 0.00014 0.00368 -0.00009
Os25 0.00006 0.00251 -0.00028
Os26 0.00005 -0.00150 -0.00023
Os27 0.00001 -0.00029 -0.00022
Os28 -0.00047 -0.00034 0.00004
Os29 -0.00012 -0.00643 -0.00004
Os30 -0.00047 -0.00020 0.00036
Os31 -0.00025 -0.00151 0.00000
Os32 0.00008 0.00332 0.00012
Os33 0.00022 -0.00390 0.00002
Os34 -0.00002 0.00225 0.00014
Os35 -0.00036 0.00041 -0.00015
Os36 0.00011 -0.00067 0.00005
Os37 -0.00022 0.00251 -0.00003
Os38 -0.00001 0.00011 0.00002
Os39 -0.00007 -0.00040 -0.00009
Os40 0.00032 -0.00210 -0.00043

Pd22 moved by 0.00167 0.00000 -0.01491; energy -623409.058604
Pd1 -0.00107 0.00107 -0.00232
Pd2 0.00004 -0.00334 0.00013
Pd3 -0.00010 -0.00053 -0.00007
Pd4 0.00880 -0.00453 -0.06366
Pd5 0.00123 -0.00327 -0.00078
Pd6 0.00023 0.00192 -0.00066
Pd7 0.00152 0.00241 -0.00132
Pd8 -0.00032 0.00149 -0.00019
Pd9 -0.00067 -0.00081 0.00032
Pd10 -0.00001 0.00296 0.00194
Pd11 -0.00127 -0.00351 -0.00247
Pd12 0.01996 0.00148 -0.00941
Pd13 -0.00002 -0.00132 -0.00017
Pd14 0.00016 -0.00157 0.00088
Pd15 0.00584 0.00058 -0.06007
Pd16 -0.01757 0.00230 -0.00094
Pd17 -0.00055 -0.00066 0.00032
Pd18 -0.01931 -0.00070 -0.00255
Pd19 0.00020 0.00502 -0.00022
Pd20 0.00022 -0.00113 0.00020
Pd21 0.00038 0.00159 0.00083
Pd22 -0.01791 -0.00155 0.14773
Pd23 0.02028 0.00374 -0.00761
Pd24 0.00012 -0.00327 -0.00037
Os1 0.00038 0.00079 0.00007
Os2 -0.00026 -0.00064 0.00033
Os3 0.00027 -0.00011 0.00003
Os4 0.00005 -0.00083 0.00013
Os5 0.00066 0.00402 0.00027
Os6 0.00011 -0.00168 -0.00001
Os7 -0.00001 0.00063 0.00017
Os8 -0.00009 -0.00008 0.00018
Os9 -0.00035 0.00061 -0.00095
Os10 0.00067 0.00202 -0.00039
Os11 -0.00006 -0.00223 -0.00001
Os12 0.00023 -0.00155 -0.00045
Os13 -0.00027 0.00066 -0.00013
Os14 0.00004 0.00087 0.00007
Os15 0.00009 0.00276 0.00010
Os16 0.00033 0.00055 -0.00001
Os17 0.00020 -0.00139 0.00010
Os18 0.00036 -0.00305 -0.00016
Os19 0.00021 0.00097 0.00031
Os20 0.00038 -0.00197 0.00003
Os21 -0.00095 0.00121 0.00075
Os22 -0.00019 -0.00168 -0.00008
Os23 -0.00012 0.00402 0.00022
Os24 -0.00002 0.00379 -0.00014
Os25 -0.00002 0.00246 -0.00016
Os26 -0.00052 -0.00177 0.00023
Os27 -0.00007 -0.00031 0.00010
Os28 -0.00008 -0.00040 -0.00014
Os29 0.00015 -0.00631 0.00011
Os30 -0.00009 -0.00014 0.00029
Os31 0.00020 -0.00153 -0.00023
Os32 -0.00011 0.00337 -0.00019
Os33 0.00008 -0.00378 0.00000
Os34 -0.00015 0.00220 -0.00002
Os35 -0.00006 0.00047 0.00002
Os36 -0.00007 -0.00041 -0.00047
Os37 -0.00029 0.00245 0.00002
Os38 -0.00013 0.00022 -0.00008
Os39 -0.00025 -0.00050 -0.00010
Os40 -0.00040 -0.00209 0.00067

Pd23 moved by 0.01499 -0.00058 0.00000; energy -623409.058889
Pd1 -0.00119 0.00108 -0.00019
Pd2 -0.00042 -0.00337 -0.00006
Pd3 -0.00013 -0.00052 -0.00028
Pd4 0.04296 -0.00496 0.02331
Pd5 -0.00213 -0.00399 -0.00699
Pd6 0.04999 0.00133 -0.01226
Pd7 -0.00058 0.00242 -0.00048
Pd8 0.00002 0.00138 0.00013
Pd9 -0.00055 -0.00076 0.00036
Pd10 0.00021 0.00299 0.00150
Pd11 -0.00238 -0.00337 0.00029
Pd12 -0.00071 0.00150 0.00048
Pd13 0.00026 -0.00138 -0.00026
Pd14 0.00013 -0.00168 0.00022
Pd15 -0.00015 0.00064 -0.00121
Pd16 -0.00289 0.00179 -0.00942
Pd17 0.00063 -0.00071 0.00122
Pd18 0.00201 -0.00074 -0.00003
Pd19 0.00013 0.00508 -0.00045
Pd20 -0.00008 -0.00102 0.00004
Pd21 0.00023 0.00166 -0.00021
Pd22 0.02955 -0.00168 -0.01612
Pd23 -0.14216 0.00585 0.00203
Pd24 0.02230 -0.00317 0.01974
Os1 0.00007 0.00073 0.00000
Os2 0.00117 -0.00062 0.00021
Os3 0.00005 -0.00015 0.00012
Os4 -0.00042 -0.00089 0.00009
Os5 0.00008 0.00401 0.00001
Os6 0.00012 -0.00172 0.00014
Os7 0.00006 0.00064 0.00013
Os8 -0.00015 0.00000 0.00019
Os9 -0.00002 0.00061 -0.00021
Os10 0.00027 0.00196 -0.00229
Os11 0.00034 -0.00229 -0.00003
Os12 -0.00178 -0.00146 -0.00079
Os13 0.00025 0.00067 -0.00003
Os14 -0.00039 0.00100 0.00008
Os15 0.00015 0.00274 0.00006
Os16 0.00030 0.00063 -0.00001
Os17 0.00026 -0.00146 0.00001
Os18 0.00045 -0.00304 -0.00016
Os19 0.00063 0.00106 -0.00006
Os20 -0.00089 -0.00187 -0.00042
Os21 0.00092 0.00122 -0.00207
Os22 -0.00019 -0.00167 0.00000
Os23 0.00070 0.00403 0.00087
Os24 -0.00036 0.00377 -0.00044
Os25 0.00019 0.00247 -0.00014
Os26 -0.00023 -0.00161 -0.00001
Os27 0.00000 -0.00028 -0.00005
Os28 -0.00053 -0.00036 -0.00014
Os29 0.00003 -0.00636 0.00009
Os30 -0.00048 -0.00020 0.00064
Os31 -0.00057 -0.00153 0.00158
Os32 0.00021 0.00333 0.00041
Os33 0.00124 -0.00387 0.00000
Os34 0.00059 0.00220 0.00047
Os35 -0.00049 0.00047 -0.00042
Os36 0.00006 -0.00057 0.00006
Os37 -0.00003 0.00247 -0.00021
Os38 -0.00029 0.00016 0.00011
Os39 0.00004 -0.00044 -0.00028
Os40 0.00364 -0.00213 0.00112

Pd23 moved by -0.01499 0.00058 0.00000; energy -623409.058569
Pd1 0.00131 0.00100 0.00009
Pd2 0.00027 -0.00326 0.00003
Pd3 0.00006 -0.00056 0.00032
Pd4 -0.04511 -0.00382 -0.02487
Pd5 0.00253 -0.00259 0.00703
Pd6 -0.04666 0.00240 0.01123
Pd7 0.00057 0.00240 0.00049
Pd8 -0.00027 0.00147 -0.00028
Pd9 0.00064 -0.00073 -0.00034
Pd10 -0.00038 0.00301 -0.00137
Pd11 0.00228 -0.00350 -0.00049
Pd12 0.00079 0.00151 -0.00041
Pd13 0.00010 -0.00141 -0.00008
Pd14 -0.00009 -0.00166 -0.00020
Pd15 0.00006 0.00056 0.00127
Pd16 0.00340 0.00307 0.00932
Pd17 -0.00015 -0.00059 -0.00083
Pd18 -0.00206 -0.00072 -0.00001
Pd19 0.00007 0.00503 0.00012
Pd20 -0.00002 -0.00106 0.00016
Pd21 -0.00026 0.00153 0.00027
Pd22 -0.03131 -0.00185 0.01721
Pd23 0.14136 0.00150 -0.00173
Pd24 -0.02133 -0.00335 -0.01854
Os1 0.00036 0.00077 0.00020
Os2 -0.00093 -0.00071 0.00015
Os3 -0.00019 -0.00014 -0.00003
Os4 0.00063 -0.00079 0.00018
Os5 0.00035 0.00411 -0.00003
Os6 0.00008 -0.00165 -0.00003
Os7 -0.00010 0.00061 0.00014
Os8 0.00000 -0.00001 0.00003
Os9 -0.00035 0.00049 -0.00016
Os10 -0.00050 0.00201 0.00222
Os11 -0.00017 -0.00225 -0.00015
Os12 0.00200 -0.00155 0.00007
Os13 -0.00040 0.00069 -0.00012
Os14 0.00019 0.00092 0.00003
Os15 0.00004 0.00268 0.00032
Os16 0.00022 0.00055 0.00008
Os17 0.00028 -0.00136 0.00002
Os18 0.00038 -0.00306 -0.00006
Os19 0.00014 0.00104 0.00009
Os20 0.00061 -0.00191 0.00014
Os21 -0.00168 0.00119 0.00255
Os22 -0.00007 -0.00170 0.00009
Os23 -0.00087 0.00403 -0.00049
Os24 0.00045 0.00370 0.00020
Os25 -0.00014 0.00250 -0.00030
Os26 -0.00026 -0.00165 0.00001
Os27 -0.00006 -0.00033 -0.00006
Os28 -0.00003 -0.00038 0.00005
Os29 0.00000 -0.00637 -0.00002
Os30 -0.00008 -0.00015 -0.00001
Os31 0.00050 -0.00151 -0.00178
Os32 -0.00023 0.00336 -0.00047
Os33 -0.00095 -0.00382 0.00001
Os34 -0.00073 0.00225 -0.00034
Os35 0.00007 0.00041 0.00029
Os36 -0.00001 -0.00053 -0.00049
Os37 -0.00048 0.00250 0.00020
Os38 0.00015 0.00016 -0.00017
Os39 -0.00036 -0.00045 0.00011
Os40 -0.00360 -0.00206 -0.00087

Pd23 moved by -0.00167 0.00000 0.01491; energy -623409.058677
Pd1 -0.00005 0.00116 -0.00104
Pd2 -0.00008 -0.00335 -0.00004
Pd3 0.00005 -0.00056 0.00045
Pd4 0.01770 -0.00442 0.00162
Pd5 -0.00739 -0.00332 0.05640
Pd6 -0.01777 0.00190 -0.00180
Pd7 -0.00004 0.00238 -0.00001
Pd8 -0.00001 0.00144 -0.00014
Pd9 -0.00003 -0.00069 0.00004
Pd10 0.00088 0.00295 0.00210
Pd11 -0.00096 -0.00337 -0.00153
Pd12 0.00049 0.00150 0.00025
Pd13 -0.00006 -0.00137 -0.00001
Pd14 0.00029 -0.00163 -0.00020
Pd15 -0.00103 0.00055 0.00119
Pd16 -0.00569 0.00227 0.06628
Pd17 0.00131 -0.00062 0.00158
Pd18 -0.00038 -0.00076 -0.00073
Pd19 -0.00007 0.00508 -0.00007
Pd20 0.00002 -0.00106 0.00001
Pd21 -0.00036 0.00159 -0.00003
Pd22 -0.01910 -0.00176 0.00791
Pd23 0.01747 0.00372 -0.14779
Pd24 0.01824 -0.00332 0.01069
Os1 0.00001 0.00077 -0.00001
Os2 0.00032 -0.00062 0.00017
Os3 0.00020 -0.00010 -0.00002
Os4 0.00020 -0.00081 0.00025
Os5 0.00028 0.00410 -0.00023
Os6 0.00036 -0.00173 0.00013
Os7 -0.00007 0.00063 0.00007
Os8 0.00002 -0.00008 0.00015
Os9 -0.00009 0.00052 -0.00003
Os10 -0.00008 0.00212 -0.00015
Os11 -0.00019 -0.00232 0.00007
Os12 -0.00023 -0.00146 -0.00038
Os13 0.00009 0.00063 0.00004
Os14 -0.00012 0.00097 0.00014
Os15 0.00022 0.00260 0.00014
Os16 0.00051 0.00063 0.00000
Os17 0.00035 -0.00141 0.00007
Os18 0.00020 -0.00296 -0.00016
Os19 0.00034 0.00108 0.00010
Os20 0.00114 -0.00210 -0.00223
Os21 -0.00416 0.00125 0.00505
Os22 0.00004 -0.00166 0.00006
Os23 -0.00066 0.00395 0.00032
Os24 -0.00023 0.00376 -0.00027
Os25 0.00039 0.00249 -0.00018
Os26 -0.00016 -0.00160 -0.00010
Os27 -0.00025 -0.00030 -0.00010
Os28 -0.00006 -0.00040 -0.00019
Os29 -0.00009 -0.00640 0.00013
Os30 -0.00036 -0.00017 0.00039
Os31 0.00045 -0.00147 0.00157
Os32 -0.00030 0.00334 -0.00007
Os33 -0.00061 -0.00375 0.00009
Os34 0.00022 0.00217 0.00037
Os35 -0.00009 0.00046 -0.00001
Os36 -0.00001 -0.00055 -0.00009
Os37 -0.00050 0.00253 0.00008
Os38 -0.00013 0.00013 0.00008
Os39 -0.00013 -0.00039 -0.00034
Os40 -0.00021 -0.00216 -0.00001

Pd23 moved by 0.00167 0.00000 -0.01491; energy -623409.058681
Pd1 0.00006 0.00092 0.00095
Pd2 -0.00007 -0.00328 0.00002
Pd3 -0.00015 -0.00051 -0.00043
Pd4 -0.01779 -0.00444 -0.00165
Pd5 0.00823 -0.00326 -0.05988
Pd6 0.01822 0.00190 0.00187
Pd7 0.00000 0.00245 0.00000
Pd8 -0.00023 0.00140 0.00000
Pd9 0.00008 -0.00081 0.00000
Pd10 -0.00108 0.00305 -0.00195
Pd11 0.00082 -0.00351 0.00131
Pd12 -0.00046 0.00152 -0.00013
Pd13 0.00042 -0.00142 -0.00034
Pd14 -0.00024 -0.00171 0.00022
Pd15 0.00085 0.00065 -0.00116
Pd16 0.00564 0.00257 -0.06260
Pd17 -0.00083 -0.00068 -0.00119
Pd18 0.00043 -0.00069 0.00070
Pd19 0.00027 0.00503 -0.00026
Pd20 -0.00012 -0.00102 0.00020
Pd21 0.00033 0.00160 0.00007
Pd22 0.01833 -0.00175 -0.00768
Pd23 -0.01787 0.00362 0.14689
Pd24 -0.01761 -0.00321 -0.01020
Os1 0.00042 0.00073 0.00021
Os2 -0.00007 -0.00070 0.00025
Os3 -0.00035 -0.00019 0.00014
Os4 0.00002 -0.00087 0.00002
Os5 0.00016 0.00401 0.00021
Os6 -0.00017 -0.00163 -0.00002
Os7 0.00003 0.00062 0.00020
Os8 -0.00018 0.00008 0.00006
Os9 -0.00026 0.00058 -0.00034
Os10 -0.00014 0.00185 0.00006
Os11 0.00036 -0.00222 -0.00026
Os12 0.00046 -0.00155 -0.00035
Os13 -0.00023 0.00073 -0.00021
Os14 -0.00010 0.00095 -0.00003
Os15 -0.00003 0.00282 0.00024
Os16 0.00003 0.00056 0.00007
Os17 0.00018 -0.00142 -0.00003
Os18 0.00062 -0.00314 -0.00007
Os19 0.00042 0.00102 -0.00006
Os20 -0.00137 -0.00168 0.00201
Os21 0.00356 0.00116 -0.00464
Os22 -0.00032 -0.00171 0.00003
Os23 0.00050 0.00411 0.00007
Os24 0.00035 0.00371 0.00004
Os25 -0.00035 0.00248 -0.00025
Os26 -0.00030 -0.00166 0.00009
Os27 0.00020 -0.00031 -0.00002
Os28 -0.00048 -0.00034 0.00009
Os29 0.00011 -0.00632 -0.00006
Os30 -0.00020 -0.00017 0.00026
Os31 -0.00055 -0.00157 -0.00188
Os32 0.00026 0.00335 0.00002
Os33 0.00088 -0.00394 -0.00008
Os34 -0.00038 0.00228 -0.00025
Os35 -0.00032 0.00042 -0.00013
Os36 0.00006 -0.00054 -0.00033
Os37 -0.00001 0.00243 -0.00009
Os38 -0.00001 0.00019 -0.00015
Os39 -0.00019 -0.00050 0.00017
Os40 0.00017 -0.00203 0.00022

Pd24 moved by 0.01499 -0.00058 0.00000; energy -623409.058405
Pd1 -0.00018 0.00103 -0.00041
Pd2 0.00003 -0.00329 -0.00003
Pd3 -0.00003 -0.00052 0.00004
Pd4 0.00002 -0.00444 0.00035
Pd5 0.00039 -0.00327 0.00060
Pd6 0.00000 0.00126 -0.00513
Pd7 -0.00013 0.00243 -0.00003
Pd8 -0.00012 0.00142 0.00005
Pd9 0.00005 -0.00075 0.00001
Pd10 -0.00025 0.00299 0.00028
Pd11 0.00140 -0.00346 -0.00248
Pd12 -0.00015 0.00149 0.00010
Pd13 0.00013 -0.00139 -0.00007
Pd14 -0.00006 -0.00168 -0.00003
Pd15 0.00033 0.00060 -0.00032
Pd16 0.04971 0.00199 -0.01087
Pd17 -0.00162 -0.00126 -0.00744
Pd18 0.00041 -0.00067 0.00020
Pd19 -0.00001 0.00503 -0.00020
Pd20 0.00003 -0.00104 -0.00004
Pd21 0.00005 0.00159 0.00016
Pd22 0.00205 -0.00184 0.00006
Pd23 0.02120 0.00377 0.02004
Pd24 -0.18058 -0.00054 -0.00488
Os1 -0.00006 0.00076 0.00007
Os2 0.00020 -0.00044 0.00192
Os3 0.00583 -0.00011 0.00052
Os4 -0.00174 -0.00079 0.00038
Os5 0.00071 0.00408 0.00019
Os6 -0.00001 -0.00168 0.00004
Os7 0.00059 0.00061 0.00048
Os8 -0.00046 0.00000 0.00006
Os9 -0.00039 0.00050 -0.00040
Os10 0.00206 0.00193 -0.00422
Os11 -0.00153 -0.00223 -0.00047
Os12 0.00983 -0.00163 0.00081
Os13 -0.00030 0.00074 -0.00020
Os14 0.00050 0.00094 0.00024
Os15 -0.00002 0.00265 -0.00012
Os16 0.00127 0.00055 0.00034
Os17 0.00023 -0.00141 -0.00032
Os18 0.00023 -0.00303 -0.00004
Os19 0.00076 0.00112 0.00017
Os20 -0.00014 -0.00189 -0.00046
Os21 -0.00183 0.00127 0.00082
Os22 0.00050 -0.00168 0.00006
Os23 0.00222 0.00399 0.00070
Os24 0.00238 0.00375 0.00026
Os25 -0.00166 0.00246 -0.00038
Os26 -0.00040 -0.00167 0.00003
Os27 -0.00037 -0.00032 0.00007
Os28 0.00001 -0.00039 -0.00009
Os29 -0.00011 -0.00637 0.00022
Os30 -0.00025 -0.00016 0.00030
Os31 0.02566 -0.00177 0.03888
Os32 -0.00009 0.00336 -0.00021
Os33 0.00107 -0.00376 -0.00155
Os34 -0.00096 0.00222 -0.00001
Os35 0.00007 0.00045 -0.00023
Os36 -0.00002 -0.00048 -0.00017
Os37 0.00030 0.00246 -0.00032
Os38 -0.00055 0.00017 0.00009
Os39 -0.00020 -0.00047 -0.00023
Os40 0.06400 -0.00317 -0.02718

Pd24 moved by -0.01499 0.00058 0.00000; energy -623409.058495
Pd1 0.00023 0.00106 0.00032
Pd2 -0.00018 -0.00334 0.00000
Pd3 -0.00006 -0.00055 -0.00002
Pd4 0.00007 -0.00442 -0.00049
Pd5 0.00006 -0.00331 -0.00063
Pd6 0.00030 0.00253 0.00519
Pd7 0.00013 0.00239 0.00001
Pd8 -0.00012 0.00142 -0.00020
Pd9 0.00000 -0.00075 0.00004
Pd10 0.00007 0.00301 -0.00013
Pd11 -0.00153 -0.00342 0.00235
Pd12 0.00012 0.00152 0.00000
Pd13 0.00023 -0.00139 -0.00028
Pd14 0.00012 -0.00165 0.00005
Pd15 -0.00043 0.00061 0.00031
Pd16 -0.05252 0.00292 0.01166
Pd17 0.00229 -0.00003 0.00772
Pd18 -0.00035 -0.00078 -0.00023
Pd19 0.00023 0.00509 -0.00013
Pd20 -0.00014 -0.00105 0.00024
Pd21 -0.00008 0.00160 -0.00011
Pd22 -0.00219 -0.00168 -0.00003
Pd23 -0.02244 0.00356 -0.02091
Pd24 0.17807 -0.00593 0.00473
Os1 0.00048 0.00075 0.00014
Os2 0.00002 -0.00088 -0.00154
Os3 -0.00592 -0.00018 -0.00038
Os4 0.00193 -0.00088 -0.00011
Os5 -0.00028 0.00404 -0.00020
Os6 0.00020 -0.00169 0.00007
Os7 -0.00061 0.00063 -0.00021
Os8 0.00028 0.00000 0.00015
Os9 0.00004 0.00061 0.00002
Os10 -0.00232 0.00205 0.00416
Os11 0.00167 -0.00231 0.00027
Os12 -0.00937 -0.00138 -0.00141
Os13 0.00011 0.00062 0.00002
Os14 -0.00067 0.00098 -0.00013
Os15 0.00020 0.00278 0.00049
Os16 -0.00071 0.00064 -0.00027
Os17 0.00030 -0.00141 0.00036
Os18 0.00060 -0.00306 -0.00018
Os19 0.00001 0.00098 -0.00014
Os20 -0.00014 -0.00190 0.00007
Os21 0.00113 0.00114 -0.00044
Os22 -0.00073 -0.00169 0.00004
Os23 -0.00238 0.00407 -0.00030
Os24 -0.00217 0.00371 -0.00047
Os25 0.00167 0.00251 -0.00007
Os26 -0.00008 -0.00159 -0.00003
Os27 0.00028 -0.00029 -0.00018
Os28 -0.00055 -0.00035 -0.00001
Os29 0.00012 -0.00636 -0.00014
Os30 -0.00030 -0.00018 0.00035
Os31 -0.02415 -0.00126 -0.03706
Os32 0.00005 0.00333 0.00013
Os33 -0.00079 -0.00392 0.00156
Os34 0.00082 0.00223 0.00014
Os35 -0.00048 0.00043 0.00009
Os36 0.00005 -0.00061 -0.00026
Os37 -0.00081 0.00250 0.00031
Os38 0.00042 0.00016 -0.00016
Os39 -0.00012 -0.00042 0.00006
Os40 -0.05968 -0.00117 0.02578

Pd24 moved by -0.00167 0.00000 0.01491; energy -623409.058584
Pd1 -0.00018 0.00098 -0.00003
Pd2 -0.00018 -0.00329 -0.00001
Pd3 0.00011 -0.00050 0.00012
Pd4 -0.00037 -0.00437 -0.00011
Pd5 0.00067 -0.00327 0.00169
Pd6 -0.01143 0.00186 0.05440
Pd7 0.00024 0.00248 0.00002
Pd8 -0.00006 0.00135 -0.00016
Pd9 -0.00020 -0.00070 0.00005
Pd10 -0.00010 0.00296 0.00021
Pd11 -0.00100 -0.00345 0.00092
Pd12 -0.00005 0.00148 0.00011
Pd13 0.00024 -0.00143 -0.00022
Pd14 0.00011 -0.00173 0.00003
Pd15 -0.00094 0.00060 -0.00010
Pd16 -0.01589 0.00244 -0.00254
Pd17 -0.00138 -0.00065 0.06147
Pd18 0.00012 -0.00068 0.00001
Pd19 0.00007 0.00508 -0.00024
Pd20 -0.00005 -0.00097 0.00020
Pd21 -0.00004 0.00155 -0.00015
Pd22 0.00075 -0.00177 0.00051
Pd23 0.01618 0.00360 0.01021
Pd24 0.01474 -0.00322 -0.15654
Os1 0.00037 0.00074 0.00008
Os2 0.00374 -0.00066 0.00276
Os3 -0.00034 -0.00018 -0.00116
Os4 0.00089 -0.00083 0.00017
Os5 -0.00003 0.00414 -0.00043
Os6 -0.00023 -0.00165 0.00000
Os7 -0.00014 0.00063 0.00006
Os8 0.00013 -0.00003 0.00014
Os9 0.00000 0.00053 0.00011
Os10 -0.00365 0.00204 0.00470
Os11 0.00006 -0.00226 0.00010
Os12 -0.00446 -0.00148 -0.00249
Os13 0.00110 0.00071 0.00001
Os14 -0.00074 0.00098 0.00009
Os15 0.00018 0.00277 0.00043
Os16 0.00022 0.00054 0.00013
Os17 0.00015 -0.00139 0.00011
Os18 0.00048 -0.00308 -0.00005
Os19 0.00024 0.00101 0.00000
Os20 0.00229 -0.00183 0.00244
Os21 -0.00126 0.00120 0.00140
Os22 -0.00048 -0.00168 0.00000
Os23 0.00129 0.00399 -0.00204
Os24 -0.00035 0.00378 -0.00005
Os25 -0.00028 0.00246 -0.00055
Os26 -0.00004 -0.00155 -0.00007
Os27 0.00043 -0.00030 -0.00016
Os28 -0.00007 -0.00037 0.00033
Os29 -0.00012 -0.00639 -0.00035
Os30 -0.00023 -0.00014 0.00013
Os31 0.01814 -0.00159 0.01508
Os32 0.00029 0.00331 0.00037
Os33 -0.00015 -0.00386 -0.00097
Os34 -0.00062 0.00221 -0.00025
Os35 0.00000 0.00044 0.00001
Os36 -0.00017 -0.00068 -0.00001
Os37 -0.00055 0.00250 -0.00005
Os38 -0.00002 0.00013 0.00004
Os39 -0.00010 -0.00042 -0.00002
Os40 -0.01734 -0.00211 0.01012

Pd24 moved by 0.00167 0.00000 -0.01491; energy -623409.058646
Pd1 0.00023 0.00111 -0.00007
Pd2 0.00003 -0.00334 -0.00003
Pd3 -0.00019 -0.00057 -0.00008
Pd4 0.00042 -0.00449 -0.00003
Pd5 -0.00025 -0.00330 -0.00172
Pd6 0.01217 0.00195 -0.05790
Pd7 -0.00025 0.00234 -0.00003
Pd8 -0.00017 0.00149 0.00001
Pd9 0.00025 -0.00079 0.00000
Pd10 -0.00006 0.00304 -0.00005
Pd11 0.00090 -0.00343 -0.00110
Pd12 0.00002 0.00153 0.00000
Pd13 0.00012 -0.00135 -0.00013
Pd14 -0.00006 -0.00161 -0.00001
Pd15 0.00082 0.00061 0.00008
Pd16 0.01600 0.00241 0.00244
Pd17 0.00151 -0.00065 -0.05760
Pd18 -0.00004 -0.00077 -0.00002
Pd19 0.00014 0.00504 -0.00009
Pd20 -0.00006 -0.00112 0.00001
Pd21 0.00002 0.00163 0.00019
Pd22 -0.00082 -0.00175 -0.00046
Pd23 -0.01701 0.00374 -0.01038
Pd24 -0.01565 -0.00332 0.15613
Os1 0.00006 0.00076 0.00013
Os2 -0.00339 -0.00067 -0.00237
Os3 0.00013 -0.00010 0.00125
Os4 -0.00063 -0.00085 0.00010
Os5 0.00045 0.00397 0.00042
Os6 0.00043 -0.00172 0.00010
Os7 0.00010 0.00062 0.00022
Os8 -0.00028 0.00003 0.00007
Os9 -0.00035 0.00058 -0.00048
Os10 0.00344 0.00193 -0.00487
Os11 0.00014 -0.00228 -0.00029
Os12 0.00464 -0.00152 0.00187
Os13 -0.00129 0.00064 -0.00018
Os14 0.00055 0.00094 0.00001
Os15 0.00001 0.00265 -0.00006
Os16 0.00028 0.00065 -0.00007
Os17 0.00040 -0.00144 -0.00007
Os18 0.00034 -0.00301 -0.00017
Os19 0.00051 0.00109 0.00004
Os20 -0.00250 -0.00196 -0.00255
Os21 0.00047 0.00121 -0.00091
Os22 0.00022 -0.00169 0.00009
Os23 -0.00147 0.00407 0.00247
Os24 0.00044 0.00369 -0.00018
Os25 0.00036 0.00251 0.00012
Os26 -0.00043 -0.00171 0.00007
Os27 -0.00050 -0.00031 0.00005
Os28 -0.00047 -0.00037 -0.00043
Os29 0.00016 -0.00634 0.00042
Os30 -0.00032 -0.00020 0.00052
Os31 -0.01728 -0.00146 -0.01489
Os32 -0.00033 0.00338 -0.00044
Os33 0.00039 -0.00382 0.00101
Os34 0.00045 0.00223 0.00037
Os35 -0.00043 0.00044 -0.00014
Os36 0.00022 -0.00042 -0.00042
Os37 0.00003 0.00247 0.00005
Os38 -0.00011 0.00019 -0.00011
Os39 -0.00023 -0.00047 -0.00014
Os40 0.01779 -0.00208 -0.00977

Os1 moved by 0.01499 -0.00058 0.00000; energy -623409.057496
Pd1 0.00008 0.00101 -0.00019
Pd2 0.00031 -0.00335 0.00021
Pd3 -0.00002 -0.00058 0.00026
Pd4 0.00000 -0.00445 -0.00011
Pd5 -0.00018 -0.00332 0.00019
Pd6 0.00026 0.00193 0.00012
Pd7 -0.00013 0.00240 -0.00003
Pd8 0.00039 0.00148 -0.00026
Pd9 -0.00012 -0.00073 0.00012
Pd10 -0.00005 0.00303 0.00012
Pd11 -0.00026 -0.00337 0.00027
Pd12 -0.00002 0.00154 0.00011
Pd13 0.00077 -0.00143 -0.00018
Pd14 0.00031 -0.00170 -0.00037
Pd15 -0.00001 0.00055 0.00001
Pd16 0.00015 0.00246 -0.00006
Pd17 -0.00089 -0.00073 0.00039
Pd18 0.00009 -0.00074 0.00011
Pd19 0.00085 0.00511 0.00002
Pd20 -0.00009 -0.00104 0.00043
Pd21 0.00015 0.00168 0.00004
Pd22 0.00007 -0.00174 -0.00013
Pd23 -0.00022 0.00365 -0.00010
Pd24 -0.00032 -0.00326 0.00012
Os1 -0.31627 0.00972 -0.00067
Os2 0.00076 -0.00060 0.00108
Os3 0.01241 -0.00028 0.00781
Os4 0.06741 -0.00313 -0.03460
Os5 0.00155 0.00410 0.00025
Os6 0.07217 -0.00459 0.04877
Os7 0.01248 0.00055 -0.00241
Os8 -0.00001 -0.00005 0.00012
Os9 -0.00219 0.00051 -0.00114
Os10 0.00002 0.00197 -0.00004
Os11 0.00468 -0.00312 -0.00316
Os12 0.01306 -0.00150 -0.00146
Os13 0.00084 0.00065 0.00011
Os14 0.03044 0.00043 0.04449
Os15 -0.00222 0.00272 -0.00100
Os16 0.06020 -0.00010 -0.04835
Os17 0.00075 -0.00139 0.00019
Os18 0.01131 -0.00304 0.00114
Os19 -0.00291 0.00106 0.00136
Os20 -0.00448 -0.00187 -0.00186
Os21 0.00150 0.00120 -0.00092
Os22 0.00410 -0.00270 -0.00646
Os23 -0.00015 0.00399 0.00055
Os24 0.00224 0.00388 -0.00063
Os25 -0.00030 0.00238 0.00185
Os26 -0.00014 -0.00171 0.00032
Os27 0.00035 -0.00032 -0.00150
Os28 0.00247 -0.00039 0.00193
Os29 0.00136 -0.00637 -0.00073
Os30 0.00010 -0.00015 -0.00059
Os31 0.00034 -0.00153 0.00256
Os32 0.00552 0.00236 -0.00792
Os33 0.00682 -0.00382 0.00111
Os34 0.00152 0.00228 -0.00266
Os35 0.00803 0.00052 -0.00944
Os36 -0.00302 -0.00052 0.00008
Os37 0.00573 0.00277 0.00787
Os38 0.00109 0.00025 0.00416
Os39 0.00520 -0.00043 -0.00007
Os40 -0.00385 -0.00213 -0.00124

Os1 moved by -0.01499 0.00058 0.00000; energy -623409.057345
Pd1 -0.00004 0.00107 0.00008
Pd2 -0.00045 -0.00328 -0.00023
Pd3 -0.00006 -0.00050 -0.00024
Pd4 0.00005 -0.00441 -0.00004
Pd5 0.00061 -0.00326 -0.00017
Pd6 0.00003 0.00187 -0.00027
Pd7 0.00011 0.00242 0.00001
Pd8 -0.00064 0.00137 0.00012
Pd9 0.00017 -0.00077 -0.00008
Pd10 -0.00012 0.00297 0.00003
Pd11 0.00016 -0.00351 -0.00049
Pd12 0.00001 0.00147 0.00001
Pd13 -0.00043 -0.00135 -0.00015
Pd14 -0.00025 -0.00164 0.00039
Pd15 -0.00012 0.00066 -0.00002
Pd16 0.00012 0.00239 0.00002
Pd17 0.00138 -0.00057 0.00002
Pd18 -0.00003 -0.00072 -0.00014
Pd19 -0.00066 0.00501 -0.00035
Pd20 -0.00002 -0.00104 -0.00023
Pd21 -0.00018 0.00151 0.00001
Pd22 -0.00015 -0.00177 0.00017
Pd23 0.00007 0.00369 0.00036
Pd24 0.00021 -0.00328 -0.00013
Os1 0.31489 -0.00820 0.00060
Os2 -0.00048 -0.00073 -0.00068
Os3 -0.01294 -0.00001 -0.00784
Os4 -0.07448 0.00169 0.03690
Os5 -0.00101 0.00403 -0.00027
Os6 -0.06478 0.00097 -0.04528
Os7 -0.01232 0.00071 0.00264
Os8 -0.00029 0.00005 0.00004
Os9 0.00185 0.00058 0.00073
Os10 -0.00035 0.00200 0.00003
Os11 -0.00466 -0.00144 0.00344
Os12 -0.01286 -0.00151 0.00080
Os13 -0.00112 0.00070 -0.00039
Os14 -0.03321 0.00152 -0.04654
Os15 0.00253 0.00271 0.00138
Os16 -0.05497 0.00124 0.04605
Os17 0.00004 -0.00142 -0.00018
Os18 -0.01074 -0.00305 -0.00128
Os19 0.00367 0.00104 -0.00135
Os20 0.00430 -0.00191 0.00161
Os21 -0.00224 0.00121 0.00140
Os22 -0.00436 -0.00067 0.00682
Os23 -0.00006 0.00407 -0.00024
Os24 -0.00222 0.00359 0.00042
Os25 0.00039 0.00259 -0.00215
Os26 -0.00038 -0.00155 -0.00030
Os27 -0.00027 -0.00028 0.00139
Os28 -0.00297 -0.00035 -0.00199
Os29 -0.00134 -0.00636 0.00078
Os30 -0.00063 -0.00019 0.00125
Os31 -0.00047 -0.00151 -0.00288
Os32 -0.00532 0.00436 0.00649
Os33 -0.00669 -0.00387 -0.00110
Os34 -0.00149 0.00217 0.00275
Os35 -0.00883 0.00037 0.00937
Os36 0.00311 -0.00058 -0.00048
Os37 -0.00611 0.00219 -0.00791
Os38 -0.00114 0.00007 -0.00409
Os39 -0.00559 -0.00046 -0.00013
Os40 0.00379 -0.00206 0.00147

Os1 moved by -0.00167 0.00000 0.01491; energy -623409.057473
Pd1 0.00004 0.00104 0.00004
Pd2 -0.00029 -0.00330 -0.00010
Pd3 -0.00014 -0.00059 0.00002
Pd4 0.00007 -0.00447 0.00012
Pd5 0.00050 -0.00333 0.00010
Pd6 0.00025 0.00191 0.00031
Pd7 -0.00005 0.00239 -0.00008
Pd8 -0.00016 0.00145 -0.00002
Pd9 0.00009 -0.00072 -0.00006
Pd10 -0.00012 0.00306 0.00008
Pd11 -0.00012 -0.00345 -0.00021
Pd12 0.00003 0.00156 -0.00001
Pd13 0.00023 -0.00146 -0.00030
Pd14 -0.00009 -0.00169 -0.00002
Pd15 -0.00007 0.00058 0.00001
Pd16 0.00013 0.00245 0.00009
Pd17 0.00025 -0.00065 0.00055
Pd18 -0.00004 -0.00075 -0.00008
Pd19 0.00002 0.00505 -0.00047
Pd20 0.00009 -0.00101 0.00005
Pd21 0.00015 0.00160 0.00001
Pd22 -0.00007 -0.00173 0.00007
Pd23 -0.00015 0.00372 0.00004
Pd24 -0.00005 -0.00335 -0.00005
Os1 0.03451 0.00080 -0.31495
Os2 -0.00058 -0.00072 0.00021
Os3 -0.00442 -0.00006 0.00143
Os4 -0.04410 -0.00086 0.02445
Os5 0.00110 0.00413 0.00001
Os6 0.04146 -0.00176 0.03881
Os7 0.00343 0.00070 0.00448
Os8 0.00020 -0.00001 0.00145
Os9 0.00015 0.00049 0.00065
Os10 0.00068 0.00207 -0.00037
Os11 -0.00714 -0.00227 0.04403
Os12 0.00149 -0.00156 -0.00221
Os13 0.00309 0.00063 -0.00277
Os14 0.04273 0.00105 0.03711
Os15 -0.00046 0.00264 -0.00123
Os16 -0.05167 0.00070 0.03022
Os17 -0.00304 -0.00155 -0.00415
Os18 0.00108 -0.00307 -0.00087
Os19 0.00019 0.00101 0.00063
Os20 -0.00086 -0.00196 -0.00009
Os21 -0.00045 0.00120 -0.00007
Os22 -0.00733 -0.00175 0.06473
Os23 0.00052 0.00402 0.00143
Os24 0.00154 0.00379 0.00134
Os25 0.00067 0.00244 0.00484
Os26 -0.00127 -0.00163 -0.00049
Os27 -0.00109 -0.00026 0.00391
Os28 -0.00217 -0.00032 0.00090
Os29 -0.00026 -0.00632 0.00138
Os30 -0.00013 -0.00007 0.00132
Os31 -0.00105 -0.00148 -0.00006
Os32 -0.00519 0.00340 0.05000
Os33 -0.00005 -0.00383 -0.00093
Os34 -0.00027 0.00223 -0.00302
Os35 -0.01012 0.00046 0.01036
Os36 0.00092 -0.00056 -0.00094
Os37 0.00762 0.00241 0.01160
Os38 0.00049 0.00013 -0.00323
Os39 -0.00072 -0.00045 -0.00151
Os40 -0.00003 -0.00211 0.00154

Os1 moved by 0.00167 0.00000 -0.01491; energy -623409.057358
Pd1 0.00000 0.00105 -0.00014
Pd2 0.00015 -0.00333 0.00007
Pd3 0.00005 -0.00048 0.00001
Pd4 -0.00003 -0.00439 -0.00027
Pd5 -0.00006 -0.00325 -0.00008
Pd6 0.00003 0.00189 -0.00047
Pd7 0.00003 0.00243 0.00006
Pd8 -0.00007 0.00140 -0.00012
Pd9 -0.00005 -0.00078 0.00011
Pd10 -0.00006 0.00294 0.00008
Pd11 0.00002 -0.00343 -0.00002
Pd12 -0.00004 0.00145 0.00013
Pd13 0.00013 -0.00132 -0.00003
Pd14 0.00015 -0.00165 0.00004
Pd15 -0.00005 0.00063 -0.00002
Pd16 0.00012 0.00239 -0.00012
Pd17 0.00025 -0.00066 -0.00013
Pd18 0.00010 -0.00071 0.00005
Pd19 0.00019 0.00506 0.00015
Pd20 -0.00020 -0.00107 0.00016
Pd21 -0.00018 0.00159 0.00003
Pd22 0.00000 -0.00178 -0.00004
Pd23 0.00002 0.00362 0.00022
Pd24 -0.00004 -0.00319 0.00004
Os1 -0.03454 0.00071 0.31629
Os2 0.00075 -0.00061 0.00003
Os3 0.00488 -0.00023 -0.00135
Os4 0.04195 -0.00081 -0.02426
Os5 -0.00048 0.00398 -0.00002
Os6 -0.03872 -0.00160 -0.03797
Os7 -0.00420 0.00054 -0.00450
Os8 -0.00034 0.00000 -0.00126
Os9 -0.00054 0.00061 -0.00099
Os10 -0.00100 0.00189 0.00039
Os11 0.00788 -0.00226 -0.05004
Os12 -0.00141 -0.00145 0.00162
Os13 -0.00319 0.00072 0.00267
Os14 -0.04459 0.00087 -0.03750
Os15 0.00070 0.00278 0.00158
Os16 0.05440 0.00050 -0.03046
Os17 0.00344 -0.00127 0.00417
Os18 -0.00031 -0.00302 0.00071
Os19 0.00043 0.00110 -0.00062
Os20 0.00046 -0.00183 -0.00023
Os21 -0.00026 0.00121 0.00056
Os22 0.00708 -0.00162 -0.06455
Os23 -0.00069 0.00404 -0.00113
Os24 -0.00133 0.00367 -0.00154
Os25 -0.00081 0.00253 -0.00575
Os26 0.00076 -0.00163 0.00055
Os27 0.00136 -0.00035 -0.00443
Os28 0.00155 -0.00042 -0.00103
Os29 0.00032 -0.00641 -0.00138
Os30 -0.00040 -0.00027 -0.00071
Os31 0.00097 -0.00156 -0.00015
Os32 0.00448 0.00328 -0.04480
Os33 0.00033 -0.00385 0.00097
Os34 0.00060 0.00222 0.00302
Os35 0.00927 0.00041 -0.01005
Os36 -0.00079 -0.00053 0.00055
Os37 -0.00778 0.00256 -0.01109
Os38 -0.00110 0.00019 0.00297
Os39 0.00048 -0.00044 0.00134
Os40 -0.00009 -0.00208 -0.00134

Os2 moved by 0.01499 -0.00058 0.00000; energy -623409.057206
Pd1 -0.00036 0.00106 -0.00028
Pd2 -0.00012 -0.00328 -0.00019
Pd3 -0.00007 -0.00056 0.00000
Pd4 0.00071 -0.00439 -0.00040
Pd5 0.00077 -0.00329 -0.00033
Pd6 0.00082 0.00192 0.00071
Pd7 0.00004 0.00242 0.00016
Pd8 -0.00006 0.00145 -0.00013
Pd9 0.00005 -0.00073 0.00003
Pd10 -0.00022 0.00299 0.00014
Pd11 0.00043 -0.00343 0.00010
Pd12 -0.00020 0.00150 0.00000
Pd13 0.00015 -0.00140 -0.00030
Pd14 -0.00001 -0.00167 0.00012
Pd15 -0.00035 0.00054 -0.00008
Pd16 -0.00113 0.00245 -0.00046
Pd17 0.00895 -0.00075 -0.00352
Pd18 0.00059 -0.00069 0.00005
Pd19 -0.00033 0.00501 -0.00049
Pd20 0.00007 -0.00107 0.00036
Pd21 -0.00003 0.00154 -0.00004
Pd22 -0.00019 -0.00176 0.00037
Pd23 0.00099 0.00366 0.00043
Pd24 -0.00003 -0.00314 0.00352
Os1 0.00078 0.00081 -0.00051
Os2 -0.33451 0.00849 -0.00854
Os3 0.07677 -0.00263 -0.03857
Os4 0.01380 -0.00098 0.00550
Os5 -0.00085 0.00412 -0.00056
Os6 0.00154 -0.00163 0.00124
Os7 -0.00401 0.00059 -0.00015
Os8 0.00446 -0.00008 0.00052
Os9 -0.00059 0.00057 0.00018
Os10 0.00079 0.00192 -0.00412
Os11 0.00554 -0.00218 0.00037
Os12 -0.00014 -0.00260 -0.00350
Os13 0.00941 0.00085 -0.00864
Os14 0.00137 0.00094 -0.00123
Os15 -0.00009 0.00269 0.00006
Os16 -0.00346 0.00058 -0.00052
Os17 0.00139 -0.00140 -0.00024
Os18 0.00115 -0.00305 0.00036
Os19 0.00009 0.00110 0.00046
Os20 0.05233 -0.00246 -0.04461
Os21 0.00548 0.00122 0.00449
Os22 0.00128 -0.00162 0.00015
Os23 0.00270 0.00307 -0.00838
Os24 -0.00002 0.00357 0.00090
Os25 0.00252 0.00257 -0.00142
Os26 -0.00076 -0.00157 -0.00024
Os27 0.00020 -0.00038 -0.00091
Os28 -0.00057 -0.00042 0.00011
Os29 -0.00033 -0.00631 -0.00021
Os30 0.00014 -0.00028 0.00040
Os31 0.09793 -0.00447 0.04726
Os32 0.01084 0.00330 0.00221
Os33 0.00489 -0.00459 -0.00101
Os34 0.03448 0.00168 0.04794
Os35 0.00137 0.00043 0.00038
Os36 0.00077 -0.00059 -0.00012
Os37 -0.00399 0.00255 -0.00032
Os38 -0.00190 0.00022 -0.00008
Os39 0.00020 -0.00040 -0.00003
Os40 0.00849 -0.00199 0.01161

Os2 moved by -0.01499 0.00058 0.00000; energy -623409.057329
Pd1 0.00041 0.00103 0.00017
Pd2 -0.00002 -0.00335 0.00015
Pd3 -0.00002 -0.00052 0.00003
Pd4 -0.00066 -0.00447 0.00026
Pd5 -0.00034 -0.00328 0.00034
Pd6 -0.00053 0.00189 -0.00088
Pd7 -0.00006 0.00240 -0.00018
Pd8 -0.00018 0.00139 -0.00001
Pd9 0.00000 -0.00078 0.00001
Pd10 0.00006 0.00302 0.00002
Pd11 -0.00053 -0.00345 -0.00036
Pd12 0.00018 0.00151 0.00012
Pd13 0.00021 -0.00138 -0.00003
Pd14 0.00007 -0.00166 -0.00009
Pd15 0.00023 0.00066 0.00007
Pd16 0.00136 0.00239 0.00042
Pd17 -0.00850 -0.00056 0.00388
Pd18 -0.00051 -0.00076 -0.00007
Pd19 0.00053 0.00510 0.00015
Pd20 -0.00017 -0.00101 -0.00015
Pd21 0.00000 0.00165 0.00008
Pd22 0.00010 -0.00175 -0.00033
Pd23 -0.00112 0.00368 -0.00019
Pd24 -0.00021 -0.00340 -0.00366
Os1 -0.00046 0.00069 0.00070
Os2 0.33760 -0.00984 0.00974
Os3 -0.06946 0.00211 0.03653
Os4 -0.01331 -0.00069 -0.00507
Os5 0.00133 0.00400 0.00052
Os6 -0.00119 -0.00174 -0.00113
Os7 0.00387 0.00066 0.00035
Os8 -0.00454 0.00008 -0.00030
Os9 0.00023 0.00053 -0.00053
Os10 -0.00122 0.00205 0.00413
Os11 -0.00522 -0.00235 -0.00053
Os12 0.00005 -0.00043 0.00424
Os13 -0.00903 0.00049 0.00839
Os14 -0.00191 0.00098 0.00136
Os15 0.00026 0.00273 0.00031
Os16 0.00403 0.00061 0.00059
Os17 -0.00090 -0.00143 0.00025
Os18 -0.00037 -0.00304 -0.00050
Os19 0.00063 0.00100 -0.00041
Os20 -0.05724 -0.00127 0.04674
Os21 -0.00646 0.00116 -0.00381
Os22 -0.00145 -0.00175 -0.00004
Os23 -0.00287 0.00499 0.00856
Os24 0.00008 0.00389 -0.00132
Os25 -0.00237 0.00241 0.00101
Os26 0.00026 -0.00170 0.00019
Os27 -0.00024 -0.00022 0.00075
Os28 0.00002 -0.00033 -0.00022
Os29 0.00035 -0.00641 0.00028
Os30 -0.00070 -0.00006 0.00025
Os31 -0.10615 0.00168 -0.05138
Os32 -0.01079 0.00339 -0.00230
Os33 -0.00466 -0.00306 0.00050
Os34 -0.03180 0.00273 -0.04551
Os35 -0.00192 0.00046 -0.00052
Os36 -0.00069 -0.00050 -0.00027
Os37 0.00343 0.00241 0.00031
Os38 0.00174 0.00010 0.00003
Os39 -0.00051 -0.00050 -0.00015
Os40 -0.00870 -0.00218 -0.01149

Os2 moved by -0.00167 0.00000 0.01491; energy -623409.057190
Pd1 -0.00024 0.00101 -0.00016
Pd2 -0.00012 -0.00334 -0.00020
Pd3 0.00000 -0.00053 0.00005
Pd4 -0.00042 -0.00447 -0.00028
Pd5 -0.00070 -0.00329 0.00086
Pd6 -0.00098 0.00190 -0.00130
Pd7 0.00004 0.00241 0.00002
Pd8 0.00008 0.00143 0.00013
Pd9 0.00002 -0.00073 0.00011
Pd10 0.00013 0.00304 0.00015
Pd11 -0.00008 -0.00348 -0.00053
Pd12 0.00003 0.00149 -0.00010
Pd13 0.00024 -0.00136 -0.00010
Pd14 0.00020 -0.00164 -0.00008
Pd15 0.00008 0.00063 -0.00003
Pd16 0.00035 0.00234 0.00055
Pd17 -0.00083 -0.00057 0.00084
Pd18 0.00017 -0.00075 0.00036
Pd19 -0.00019 0.00510 -0.00003
Pd20 -0.00016 -0.00103 0.00013
Pd21 -0.00008 0.00167 -0.00013
Pd22 0.00035 -0.00173 -0.00013
Pd23 -0.00014 0.00370 0.00006
Pd24 0.00174 -0.00323 0.00238
Os1 0.00099 0.00066 0.00038
Os2 0.02843 -0.00081 -0.33619
Os3 -0.04429 -0.00011 0.02918
Os4 -0.00575 -0.00068 0.00142
Os5 -0.00045 0.00395 0.00024
Os6 -0.00126 -0.00161 -0.00094
Os7 0.00035 0.00057 0.00013
Os8 0.00012 0.00018 -0.00023
Os9 0.00011 0.00056 -0.00053
Os10 -0.00054 0.00203 0.00266
Os11 0.00126 -0.00220 -0.00139
Os12 -0.00688 -0.00138 0.05606
Os13 -0.00679 0.00060 0.00702
Os14 0.00020 0.00090 -0.00303
Os15 0.00001 0.00281 0.00028
Os16 -0.00160 0.00052 -0.00029
Os17 0.00050 -0.00136 -0.00016
Os18 0.00019 -0.00307 0.00111
Os19 0.00024 0.00101 0.00028
Os20 -0.05476 -0.00179 0.04001
Os21 -0.00071 0.00105 -0.00394
Os22 0.00061 -0.00172 0.00036
Os23 -0.00486 0.00412 0.05573
Os24 -0.00106 0.00375 0.00479
Os25 0.00207 0.00248 0.00250
Os26 0.00001 -0.00165 -0.00067
Os27 0.00068 -0.00028 -0.00073
Os28 -0.00036 -0.00044 -0.00021
Os29 0.00041 -0.00629 -0.00019
Os30 -0.00050 -0.00023 0.00023
Os31 0.04804 -0.00159 0.03738
Os32 -0.00173 0.00337 -0.00163
Os33 -0.00928 -0.00382 0.05259
Os34 0.04461 0.00214 0.04206
Os35 0.00441 0.00043 -0.00178
Os36 0.00003 -0.00057 0.00039
Os37 0.00095 0.00245 0.00045
Os38 0.00042 0.00011 0.00024
Os39 -0.00034 -0.00048 0.00050
Os40 0.00702 -0.00217 0.01337

Os2 moved by 0.00167 0.00000 -0.01491; energy -623409.057338
Pd1 0.00028 0.00108 0.00007
Pd2 -0.00002 -0.00330 0.00018
Pd3 -0.00010 -0.00055 -0.00002
Pd4 0.00046 -0.00439 0.00015
Pd5 0.00114 -0.00328 -0.00085
Pd6 0.00130 0.00190 0.00113
Pd7 -0.00006 0.00241 -0.00004
Pd8 -0.00032 0.00141 -0.00028
Pd9 0.00003 -0.00076 -0.00007
Pd10 -0.00030 0.00297 0.00000
Pd11 -0.00001 -0.00340 0.00027
Pd12 -0.00004 0.00152 0.00023
Pd13 0.00011 -0.00142 -0.00024
Pd14 -0.00015 -0.00170 0.00010
Pd15 -0.00018 0.00057 0.00003
Pd16 -0.00011 0.00251 -0.00057
Pd17 0.00154 -0.00073 -0.00029
Pd18 -0.00011 -0.00071 -0.00038
Pd19 0.00041 0.00502 -0.00031
Pd20 0.00005 -0.00105 0.00006
Pd21 0.00006 0.00152 0.00018
Pd22 -0.00043 -0.00178 0.00015
Pd23 0.00003 0.00364 0.00021
Pd24 -0.00168 -0.00330 -0.00233
Os1 -0.00062 0.00083 -0.00013
Os2 -0.02826 -0.00052 0.33510
Os3 0.04710 -0.00019 -0.02929
Os4 0.00523 -0.00099 -0.00095
Os5 0.00100 0.00417 -0.00024
Os6 0.00166 -0.00175 0.00113
Os7 -0.00048 0.00067 0.00006
Os8 -0.00034 -0.00018 0.00047
Os9 -0.00051 0.00055 0.00019
Os10 -0.00010 0.00194 -0.00225
Os11 -0.00107 -0.00234 0.00120
Os12 0.00747 -0.00162 -0.06175
Os13 0.00724 0.00075 -0.00756
Os14 -0.00103 0.00102 0.00329
Os15 0.00017 0.00261 0.00007
Os16 0.00239 0.00068 0.00034
Os17 -0.00007 -0.00147 0.00017
Os18 0.00058 -0.00302 -0.00131
Os19 0.00052 0.00109 -0.00026
Os20 0.05247 -0.00200 -0.04002
Os21 0.00006 0.00135 0.00439
Os22 -0.00084 -0.00164 -0.00024
Os23 0.00484 0.00395 -0.05550
Os24 0.00133 0.00371 -0.00464
Os25 -0.00210 0.00249 -0.00296
Os26 -0.00057 -0.00162 0.00068
Os27 -0.00074 -0.00032 0.00060
Os28 -0.00021 -0.00030 0.00010
Os29 -0.00034 -0.00644 0.00026
Os30 -0.00003 -0.00010 0.00040
Os31 -0.04996 -0.00146 -0.03784
Os32 0.00173 0.00332 0.00147
Os33 0.00879 -0.00386 -0.04672
Os34 -0.04280 0.00230 -0.04135
Os35 -0.00498 0.00045 0.00165
Os36 0.00008 -0.00051 -0.00080
Os37 -0.00142 0.00251 -0.00045
Os38 -0.00068 0.00021 -0.00029
Os39 0.00007 -0.00040 -0.00070
Os40 -0.00744 -0.00203 -0.01370

Os3 moved by 0.01499 -0.00058 0.00000; energy -623409.057491
Pd1 -0.00010 0.00109 0.00002
Pd2 -0.00011 -0.00333 -0.00007
Pd3 -0.00007 -0.00059 -0.00003
Pd4 -0.00008 -0.00449 0.00002
Pd5 -0.00018 -0.00328 0.00025
Pd6 -0.00032 0.00185 -0.00154
Pd7 0.00001 0.00238 -0.00007
Pd8 -0.00031 0.00146 0.00005
Pd9 0.00008 -0.00069 -0.00004
Pd10 -0.00015 0.00299 -0.00005
Pd11 0.00012 -0.00351 -0.00079
Pd12 0.00002 0.00147 0.00023
Pd13 0.00012 -0.00147 0.00028
Pd14 -0.00009 -0.00166 0.00004
Pd15 0.00014 0.00066 0.00018
Pd16 0.00011 0.00241 0.00072
Pd17 0.00028 -0.00055 0.00158
Pd18 -0.00008 -0.00070 0.00002
Pd19 0.00056 0.00509 -0.00017
Pd20 -0.00009 -0.00100 -0.00020
Pd21 0.00002 0.00166 0.00006
Pd22 0.00014 -0.00177 -0.00031
Pd23 0.00005 0.00368 0.00043
Pd24 0.00584 -0.00327 0.00043
Os1 0.01298 0.00068 -0.00320
Os2 0.06939 -0.00280 -0.03670
Os3 -0.30203 0.00841 -0.00151
Os4 0.06271 -0.00357 0.04623
Os5 0.00477 0.00401 0.00083
Os6 -0.00033 -0.00169 0.00017
Os7 0.00297 0.00057 -0.00155
Os8 -0.00479 0.00000 -0.00029
Os9 -0.00071 0.00060 -0.00055
Os10 0.00192 0.00200 0.00053
Os11 0.00173 -0.00227 -0.00099
Os12 0.02975 -0.00209 0.04886
Os13 0.00496 -0.00008 -0.00558
Os14 0.05197 0.00038 -0.04383
Os15 0.00070 0.00271 -0.00007
Os16 0.01241 0.00061 0.00250
Os17 -0.00365 -0.00149 -0.00078
Os18 -0.00215 -0.00301 0.00017
Os19 0.00108 0.00098 0.00034
Os20 0.00010 -0.00198 -0.00371
Os21 0.00459 0.00133 -0.00106
Os22 0.00288 -0.00162 0.00178
Os23 0.00098 0.00402 0.00119
Os24 0.00276 0.00272 -0.00565
Os25 0.00097 0.00235 -0.00163
Os26 -0.00095 -0.00170 0.00052
Os27 0.00036 -0.00028 -0.00056
Os28 -0.00019 -0.00039 -0.00007
Os29 0.00038 -0.00629 0.00001
Os30 -0.00124 -0.00019 -0.00031
Os31 0.01446 -0.00166 0.00705
Os32 0.00065 0.00342 0.00376
Os33 0.00902 -0.00375 -0.01087
Os34 0.00600 0.00129 -0.00538
Os35 0.00504 0.00074 0.00751
Os36 -0.00012 -0.00046 -0.00063
Os37 0.00605 0.00238 0.00047
Os38 -0.00363 0.00011 0.00124
Os39 0.00138 -0.00044 -0.00006
Os40 0.00092 -0.00197 0.00075

Os3 moved by -0.01499 0.00058 0.00000; energy -623409.057559
Pd1 0.00013 0.00100 -0.00012
Pd2 -0.00003 -0.00331 0.00004
Pd3 -0.00002 -0.00049 0.00006
Pd4 0.00012 -0.00437 -0.00016
Pd5 0.00064 -0.00329 -0.00025
Pd6 0.00061 0.00196 0.00137
Pd7 -0.00002 0.00245 0.00005
Pd8 0.00008 0.00138 -0.00021
Pd9 -0.00004 -0.00081 0.00008
Pd10 -0.00005 0.00301 0.00022
Pd11 -0.00022 -0.00336 0.00053
Pd12 -0.00003 0.00154 -0.00011
Pd13 0.00025 -0.00131 -0.00062
Pd14 0.00014 -0.00167 -0.00002
Pd15 -0.00025 0.00054 -0.00019
Pd16 0.00016 0.00244 -0.00075
Pd17 0.00027 -0.00076 -0.00114
Pd18 0.00015 -0.00075 -0.00004
Pd19 -0.00034 0.00503 -0.00016
Pd20 -0.00001 -0.00109 0.00040
Pd21 -0.00005 0.00153 -0.00001
Pd22 -0.00022 -0.00175 0.00033
Pd23 -0.00019 0.00366 -0.00015
Pd24 -0.00589 -0.00326 -0.00041
Os1 -0.01237 0.00083 0.00329
Os2 -0.07686 0.00171 0.03885
Os3 0.30217 -0.00871 0.00129
Os4 -0.05626 0.00167 -0.04282
Os5 -0.00425 0.00410 -0.00087
Os6 0.00055 -0.00167 -0.00001
Os7 -0.00301 0.00067 0.00176
Os8 0.00460 0.00000 0.00050
Os9 0.00036 0.00051 0.00020
Os10 -0.00228 0.00196 -0.00050
Os11 -0.00135 -0.00225 0.00078
Os12 -0.03252 -0.00088 -0.05166
Os13 -0.00513 0.00141 0.00597
Os14 -0.04817 0.00151 0.04181
Os15 -0.00052 0.00271 0.00043
Os16 -0.01180 0.00058 -0.00238
Os17 0.00421 -0.00135 0.00077
Os18 0.00289 -0.00308 -0.00036
Os19 -0.00035 0.00113 -0.00028
Os20 -0.00035 -0.00180 0.00347
Os21 -0.00535 0.00108 0.00156
Os22 -0.00304 -0.00176 -0.00164
Os23 -0.00114 0.00405 -0.00075
Os24 -0.00268 0.00475 0.00564
Os25 -0.00086 0.00262 0.00128
Os26 0.00042 -0.00156 -0.00054
Os27 -0.00038 -0.00033 0.00040
Os28 -0.00035 -0.00035 -0.00004
Os29 -0.00036 -0.00643 0.00006
Os30 0.00069 -0.00015 0.00096
Os31 -0.01496 -0.00139 -0.00742
Os32 -0.00063 0.00327 -0.00368
Os33 -0.00908 -0.00393 0.01091
Os34 -0.00599 0.00317 0.00428
Os35 -0.00530 0.00013 -0.00769
Os36 0.00016 -0.00064 0.00024
Os37 -0.00664 0.00259 -0.00051
Os38 0.00352 0.00020 -0.00127
Os39 -0.00168 -0.00045 -0.00015
Os40 -0.00109 -0.00223 -0.00059

Os3 moved by -0.00167 0.00000 0.01491; energy -623409.057641
Pd1 -0.00001 0.00102 -0.00004
Pd2 -0.00024 -0.00332 -0.00009
Pd3 0.00002 -0.00055 0.00013
Pd4 -0.00013 -0.00441 0.00013
Pd5 0.00054 -0.00335 0.00008
Pd6 0.00011 0.00188 -0.00049
Pd7 -0.00001 0.00237 0.00004
Pd8 -0.00001 0.00134 -0.00005
Pd9 -0.00010 -0.00073 0.00005
Pd10 0.00007 0.00304 0.00008
Pd11 -0.00013 -0.00346 -0.00012
Pd12 -0.00005 0.00154 0.00007
Pd13 0.00034 -0.00137 -0.00023
Pd14 0.00001 -0.00173 -0.00009
Pd15 -0.00032 0.00055 -0.00012
Pd16 0.00005 0.00252 0.00014
Pd17 0.00030 -0.00066 0.00010
Pd18 0.00007 -0.00069 -0.00010
Pd19 0.00006 0.00504 -0.00029
Pd20 0.00016 -0.00103 0.00014
Pd21 0.00003 0.00158 0.00012
Pd22 0.00002 -0.00175 0.00009
Pd23 -0.00001 0.00367 0.00002
Pd24 -0.00030 -0.00332 -0.00120
Os1 0.00628 0.00080 0.00264
Os2 -0.04655 -0.00071 0.02954
Os3 0.03246 0.00011 -0.30099
Os4 0.03451 -0.00092 0.03469
Os5 0.00002 0.00414 -0.00044
Os6 0.00065 -0.00166 0.00121
Os7 0.00048 0.00071 0.00069
Os8 -0.00009 -0.00002 -0.00004
Os9 -0.00010 0.00055 0.00001
Os10 0.00038 0.00203 -0.00003
Os11 -0.00254 -0.00213 -0.00298
Os12 0.04379 -0.00146 0.03961
Os13 -0.00257 0.00069 0.03850
Os14 -0.04877 0.00089 0.02399
Os15 -0.00008 0.00266 0.00080
Os16 0.00014 0.00055 -0.00141
Os17 -0.00035 -0.00142 0.00035
Os18 0.00122 -0.00316 0.00014
Os19 -0.00005 0.00107 -0.00042
Os20 -0.00017 -0.00187 -0.00124
Os21 -0.00015 0.00126 0.00010
Os22 -0.00209 -0.00166 0.00182
Os23 0.00277 0.00395 0.00361
Os24 -0.00785 0.00360 0.06627
Os25 -0.00047 0.00246 0.00416
Os26 -0.00037 -0.00156 -0.00014
Os27 -0.00141 -0.00035 0.00110
Os28 -0.00053 -0.00031 -0.00051
Os29 0.00012 -0.00638 0.00054
Os30 -0.00003 -0.00012 0.00040
Os31 -0.00467 -0.00142 0.00033
Os32 -0.00017 0.00327 -0.00366
Os33 -0.01070 -0.00380 0.00842
Os34 -0.00584 0.00221 0.04562
Os35 0.00799 0.00043 0.01174
Os36 -0.00003 -0.00058 -0.00005
Os37 0.00027 0.00245 -0.00114
Os38 0.00002 0.00017 0.00001
Os39 -0.00051 -0.00047 -0.00050
Os40 0.00455 -0.00219 -0.00116

Os3 moved by 0.00167 0.00000 -0.01491; energy -623409.057398
Pd1 0.00006 0.00106 -0.00006
Pd2 0.00010 -0.00331 0.00006
Pd3 -0.00012 -0.00052 -0.00010
Pd4 0.00018 -0.00445 -0.00028
Pd5 -0.00012 -0.00322 -0.00006
Pd6 0.00015 0.00192 0.00036
Pd7 -0.00001 0.00245 -0.00006
Pd8 -0.00022 0.00150 -0.00011
Pd9 0.00016 -0.00077 0.00000
Pd10 -0.00025 0.00296 0.00009
Pd11 0.00003 -0.00341 -0.00010
Pd12 0.00005 0.00147 0.00005
Pd13 0.00001 -0.00141 -0.00009
Pd14 0.00004 -0.00161 0.00012
Pd15 0.00019 0.00065 0.00012
Pd16 0.00024 0.00233 -0.00018
Pd17 0.00012 -0.00065 0.00030
Pd18 0.00000 -0.00077 0.00008
Pd19 0.00017 0.00507 -0.00005
Pd20 -0.00026 -0.00105 0.00006
Pd21 -0.00005 0.00161 -0.00009
Pd22 -0.00011 -0.00176 -0.00006
Pd23 -0.00013 0.00367 0.00023
Pd24 0.00012 -0.00322 0.00120
Os1 -0.00648 0.00070 -0.00261
Os2 0.04437 -0.00062 -0.02898
Os3 -0.03209 -0.00040 0.30158
Os4 -0.03216 -0.00074 -0.03382
Os5 0.00046 0.00397 0.00047
Os6 -0.00029 -0.00170 -0.00117
Os7 -0.00051 0.00053 -0.00046
Os8 -0.00013 0.00002 0.00021
Os9 -0.00025 0.00054 -0.00039
Os10 -0.00052 0.00192 0.00001
Os11 0.00270 -0.00240 0.00285
Os12 -0.04553 -0.00154 -0.04079
Os13 0.00315 0.00067 -0.04431
Os14 0.05003 0.00103 -0.02403
Os15 0.00031 0.00277 -0.00042
Os16 0.00062 0.00065 0.00149
Os17 0.00082 -0.00140 -0.00029
Os18 -0.00054 -0.00293 -0.00036
Os19 0.00083 0.00103 0.00042
Os20 0.00046 -0.00191 0.00079
Os21 -0.00064 0.00115 0.00029
Os22 0.00169 -0.00171 -0.00172
Os23 -0.00314 0.00410 -0.00370
Os24 0.00805 0.00387 -0.06661
Os25 0.00072 0.00250 -0.00502
Os26 -0.00017 -0.00171 0.00022
Os27 0.00139 -0.00026 -0.00128
Os28 0.00004 -0.00043 0.00043
Os29 -0.00011 -0.00635 -0.00050
Os30 -0.00050 -0.00022 0.00023
Os31 0.00513 -0.00162 -0.00058
Os32 -0.00025 0.00341 0.00336
Os33 0.01045 -0.00388 -0.00791
Os34 0.00506 0.00222 -0.03994
Os35 -0.00816 0.00045 -0.01128
Os36 0.00006 -0.00051 -0.00045
Os37 -0.00081 0.00252 0.00115
Os38 -0.00004 0.00015 -0.00002
Os39 0.00019 -0.00042 0.00038
Os40 -0.00452 -0.00199 0.00134

Os4 moved by 0.01499 -0.00058 0.00000; energy -623409.057543
Pd1 0.00017 0.00102 -0.00009
Pd2 -0.00030 -0.00326 0.00017
Pd3 0.00008 -0.00054 -0.00006
Pd4 -0.00004 -0.00440 -0.00002
Pd5 0.00056 -0.00328 0.00022
Pd6 0.00034 0.00187 0.00037
Pd7 0.00007 0.00243 0.00007
Pd8 -0.00009 0.00141 -0.00033
Pd9 -0.00001 -0.00078 0.00004
Pd10 -0.00020 0.00300 0.00025
Pd11 0.00025 -0.00339 -0.00035
Pd12 0.00000 0.00150 0.00006
Pd13 -0.00010 -0.00134 -0.00057
Pd14 -0.00004 -0.00167 0.00011
Pd15 -0.00018 0.00060 -0.00019
Pd16 0.00007 0.00241 -0.00046
Pd17 0.00026 -0.00067 -0.00063
Pd18 0.00000 -0.00073 0.00000
Pd19 -0.00003 0.00501 -0.00024
Pd20 -0.00005 -0.00112 0.00027
Pd21 -0.00016 0.00158 -0.00008
Pd22 -0.00022 -0.00175 0.00006
Pd23 -0.00060 0.00365 0.00015
Pd24 -0.00190 -0.00322 0.00055
Os1 0.07488 -0.00192 -0.03621
Os2 0.01355 -0.00082 -0.00378
Os3 0.05626 -0.00255 0.03870
Os4 -0.29992 0.00789 -0.00298
Os5 -0.00402 0.00402 -0.00099
Os6 0.01302 -0.00174 0.00605
Os7 0.00017 0.00068 -0.00019
Os8 0.00212 0.00009 0.00085
Os9 0.00333 0.00046 0.00092
Os10 0.00110 0.00195 -0.00133
Os11 0.00953 -0.00218 -0.00836
Os12 -0.00041 -0.00144 0.00279
Os13 0.00466 0.00092 0.00968
Os14 0.00573 0.00007 -0.00424
Os15 0.00148 0.00272 0.00029
Os16 0.00119 0.00057 -0.00386
Os17 0.00734 -0.00128 0.00087
Os18 -0.00351 -0.00306 -0.00099
Os19 0.00101 0.00104 0.00010
Os20 0.01274 -0.00187 0.00360
Os21 -0.00403 0.00118 -0.00063
Os22 -0.00153 -0.00180 0.00030
Os23 0.00334 0.00410 0.00143
Os24 0.00232 0.00354 -0.00276
Os25 0.00236 0.00143 -0.00753
Os26 -0.00057 -0.00159 -0.00028
Os27 0.00312 -0.00024 -0.00073
Os28 0.00081 -0.00030 0.00012
Os29 -0.00057 -0.00644 -0.00028
Os30 0.00044 -0.00012 0.00083
Os31 -0.00230 -0.00155 -0.00234
Os32 0.03605 0.00288 0.04978
Os33 0.00058 -0.00376 0.00004
Os34 0.04530 0.00167 -0.03879
Os35 0.00442 -0.00045 -0.00523
Os36 -0.00147 -0.00055 -0.00139
Os37 0.00003 0.00234 0.00105
Os38 0.01139 0.00022 0.00096
Os39 -0.00415 -0.00041 0.00113
Os40 0.00632 -0.00204 0.00409

Os4 moved by -0.01499 0.00058 0.00000; energy -623409.057537
Pd1 -0.00013 0.00107 -0.00002
Pd2 0.00017 -0.00337 -0.00020
Pd3 -0.00017 -0.00054 0.00009
Pd4 0.00009 -0.00446 -0.00014
Pd5 -0.00011 -0.00329 -0.00020
Pd6 -0.00007 0.00193 -0.00051
Pd7 -0.00008 0.00239 -0.00009
Pd8 -0.00015 0.00144 0.00019
Pd9 0.00007 -0.00072 0.00000
Pd10 0.00001 0.00300 -0.00008
Pd11 -0.00036 -0.00348 0.00012
Pd12 -0.00002 0.00151 0.00006
Pd13 0.00047 -0.00144 0.00023
Pd14 0.00009 -0.00167 -0.00008
Pd15 0.00005 0.00060 0.00019
Pd16 0.00021 0.00243 0.00043
Pd17 0.00019 -0.00063 0.00105
Pd18 0.00007 -0.00073 -0.00002
Pd19 0.00025 0.00511 -0.00010
Pd20 -0.00005 -0.00097 -0.00007
Pd21 0.00014 0.00161 0.00013
Pd22 0.00014 -0.00176 -0.00002
Pd23 0.00045 0.00369 0.00009
Pd24 0.00176 -0.00331 -0.00057
Os1 -0.06700 0.00319 0.03448
Os2 -0.01355 -0.00050 0.00422
Os3 -0.06273 0.00249 -0.04172
Os4 0.30023 -0.00956 0.00341
Os5 0.00454 0.00409 0.00096
Os6 -0.01233 -0.00162 -0.00571
Os7 -0.00030 0.00057 0.00044
Os8 -0.00230 -0.00009 -0.00058
Os9 -0.00371 0.00065 -0.00126
Os10 -0.00145 0.00201 0.00122
Os11 -0.00904 -0.00238 0.00806
Os12 0.00064 -0.00156 -0.00359
Os13 -0.00505 0.00043 -0.00989
Os14 -0.00614 0.00183 0.00585
Os15 -0.00131 0.00270 0.00004
Os16 -0.00060 0.00062 0.00387
Os17 -0.00676 -0.00155 -0.00087
Os18 0.00431 -0.00303 0.00078
Os19 -0.00028 0.00107 -0.00004
Os20 -0.01290 -0.00191 -0.00387
Os21 0.00325 0.00122 0.00113
Os22 0.00125 -0.00157 -0.00035
Os23 -0.00355 0.00395 -0.00108
Os24 -0.00226 0.00392 0.00244
Os25 -0.00229 0.00354 0.00685
Os26 0.00007 -0.00167 0.00026
Os27 -0.00308 -0.00036 0.00060
Os28 -0.00132 -0.00044 -0.00021
Os29 0.00058 -0.00628 0.00034
Os30 -0.00097 -0.00022 -0.00017
Os31 0.00224 -0.00150 0.00198
Os32 -0.03320 0.00378 -0.04757
Os33 -0.00056 -0.00394 0.00011
Os34 -0.04952 0.00281 0.04105
Os35 -0.00483 0.00136 0.00455
Os36 0.00151 -0.00054 0.00095
Os37 -0.00043 0.00263 -0.00099
Os38 -0.01161 0.00010 -0.00106
Os39 0.00383 -0.00048 -0.00132
Os40 -0.00638 -0.00215 -0.00376

Os4 moved by -0.00167 0.00000 0.01491; energy -623409.057425
Pd1 0.00004 0.00108 -0.00007
Pd2 -0.00003 -0.00336 -0.00006
Pd3 -0.00007 -0.00058 -0.00006
Pd4 0.00005 -0.00449 -0.00021
Pd5 0.00002 -0.00333 -0.00009
Pd6 -0.00025 0.00195 -0.00014
Pd7 -0.00003 0.00236 -0.00003
Pd8 -0.00008 0.00143 -0.00007
Pd9 0.00012 -0.00073 0.00004
Pd10 -0.00004 0.00304 0.00005
Pd11 0.00003 -0.00336 0.00001
Pd12 -0.00012 0.00151 0.00012
Pd13 0.00016 -0.00138 -0.00012
Pd14 0.00008 -0.00168 -0.00003
Pd15 -0.00007 0.00057 -0.00007
Pd16 0.00006 0.00232 0.00010
Pd17 0.00034 -0.00063 0.00027
Pd18 0.00007 -0.00073 0.00010
Pd19 0.00002 0.00503 0.00008
Pd20 -0.00006 -0.00103 0.00013
Pd21 -0.00005 0.00168 0.00002
Pd22 0.00006 -0.00171 0.00003
Pd23 -0.00006 0.00368 0.00022
Pd24 0.00037 -0.00323 -0.00001
Os1 -0.04209 0.00071 0.02444
Os2 0.00416 -0.00055 0.00255
Os3 0.03641 -0.00027 0.03449
Os4 0.03029 -0.00069 -0.30678
Os5 0.00019 0.00406 -0.00093
Os6 -0.00519 -0.00162 0.00324
Os7 -0.00008 0.00060 -0.00119
Os8 -0.00072 0.00005 0.00041
Os9 0.00019 0.00062 0.00005
Os10 -0.00119 0.00200 0.00036
Os11 -0.00931 -0.00220 0.00963
Os12 0.00018 -0.00154 -0.00318
Os13 0.00806 0.00077 0.01134
Os14 -0.00696 0.00094 0.04220
Os15 -0.00020 0.00278 0.00042
Os16 0.00010 0.00048 -0.00333
Os17 0.00010 -0.00145 -0.00037
Os18 -0.00006 -0.00314 0.00020
Os19 -0.00020 0.00102 0.00085
Os20 -0.00138 -0.00184 -0.00123
Os21 0.00006 0.00119 0.00047
Os22 0.00166 -0.00170 0.00529
Os23 -0.00088 0.00394 0.00119
Os24 -0.00195 0.00378 0.00457
Os25 -0.00691 0.00239 0.06672
Os26 0.00021 -0.00158 -0.00026
Os27 0.00096 -0.00022 0.00126
Os28 0.00052 -0.00031 0.00047
Os29 0.00022 -0.00633 -0.00049
Os30 -0.00028 -0.00022 -0.00014
Os31 0.00088 -0.00162 0.00021
Os32 0.04244 0.00337 0.03896
Os33 -0.00170 -0.00386 -0.00187
Os34 -0.04894 0.00222 0.02343
Os35 -0.00322 0.00045 0.04863
Os36 0.00013 -0.00060 0.00059
Os37 0.00390 0.00247 -0.00217
Os38 0.00081 0.00015 -0.00096
Os39 -0.00055 -0.00051 0.00052
Os40 -0.00022 -0.00215 0.00018

Os4 moved by 0.00167 0.00000 -0.01491; energy -623409.057545
Pd1 0.00001 0.00100 -0.00002
Pd2 -0.00012 -0.00328 0.00003
Pd3 -0.00002 -0.00050 0.00009
Pd4 0.00000 -0.00437 0.00006
Pd5 0.00040 -0.00324 0.00011
Pd6 0.00054 0.00185 0.00002
Pd7 0.00000 0.00245 0.00001
Pd8 -0.00015 0.00141 -0.00009
Pd9 -0.00007 -0.00077 0.00000
Pd10 -0.00014 0.00297 0.00010
Pd11 -0.00013 -0.00351 -0.00022
Pd12 0.00011 0.00150 0.00000
Pd13 0.00020 -0.00141 -0.00023
Pd14 -0.00003 -0.00165 0.00005
Pd15 -0.00005 0.00063 0.00006
Pd16 0.00021 0.00252 -0.00015
Pd17 0.00014 -0.00067 0.00013
Pd18 -0.00001 -0.00073 -0.00013
Pd19 0.00018 0.00508 -0.00044
Pd20 -0.00005 -0.00105 0.00008
Pd21 0.00003 0.00151 0.00002
Pd22 -0.00014 -0.00180 0.00001
Pd23 -0.00009 0.00366 0.00002
Pd24 -0.00052 -0.00330 0.00000
Os1 0.04477 0.00079 -0.02418
Os2 -0.00335 -0.00078 -0.00188
Os3 -0.03883 -0.00003 -0.03498
Os4 -0.03021 -0.00098 0.30566
Os5 0.00020 0.00406 0.00090
Os6 0.00494 -0.00174 -0.00301
Os7 0.00003 0.00065 0.00151
Os8 0.00062 -0.00005 -0.00017
Os9 -0.00051 0.00048 -0.00041
Os10 0.00083 0.00197 -0.00040
Os11 0.00999 -0.00234 -0.01022
Os12 0.00043 -0.00147 0.00260
Os13 -0.00860 0.00058 -0.01192
Os14 0.00737 0.00099 -0.04731
Os15 0.00036 0.00264 -0.00006
Os16 0.00010 0.00071 0.00346
Os17 0.00044 -0.00137 0.00040
Os18 0.00097 -0.00295 -0.00044
Os19 0.00093 0.00108 -0.00080
Os20 0.00105 -0.00196 0.00090
Os21 -0.00078 0.00122 0.00001
Os22 -0.00164 -0.00167 -0.00472
Os23 0.00084 0.00412 -0.00081
Os24 0.00179 0.00369 -0.00454
Os25 0.00699 0.00258 -0.06727
Os26 -0.00073 -0.00168 0.00027
Os27 -0.00116 -0.00038 -0.00139
Os28 -0.00106 -0.00043 -0.00051
Os29 -0.00016 -0.00639 0.00053
Os30 -0.00025 -0.00011 0.00078
Os31 -0.00107 -0.00142 -0.00053
Os32 -0.04068 0.00332 -0.03843
Os33 0.00203 -0.00382 0.00196
Os34 0.04699 0.00222 -0.02314
Os35 0.00220 0.00043 -0.04273
Os36 -0.00008 -0.00049 -0.00104
Os37 -0.00448 0.00249 0.00217
Os38 -0.00092 0.00017 0.00079
Os39 0.00023 -0.00037 -0.00068
Os40 0.00010 -0.00205 0.00008

Os5 moved by 0.01499 -0.00058 0.00000; energy -623409.057049
Pd1 0.00011 0.00105 -0.00020
Pd2 0.01480 -0.00365 0.00721
Pd3 -0.00149 -0.00061 0.00023
Pd4 0.00056 -0.00444 0.00012
Pd5 0.00023 -0.00327 0.00003
Pd6 0.00002 0.00199 -0.00022
Pd7 -0.00035 0.00243 -0.00006
Pd8 0.00427 0.00146 0.00104
Pd9 -0.00042 -0.00073 -0.00056
Pd10 -0.00029 0.00296 0.00022
Pd11 -0.00011 -0.00342 -0.00035
Pd12 0.00046 0.00149 0.00025
Pd13 0.00501 -0.00142 -0.00267
Pd14 0.00090 -0.00163 -0.00086
Pd15 0.00012 0.00066 0.00012
Pd16 0.00018 0.00239 0.00012
Pd17 0.00022 -0.00065 0.00047
Pd18 0.00052 -0.00079 0.00015
Pd19 0.00358 0.00520 0.00231
Pd20 0.00051 -0.00108 -0.00064
Pd21 0.00192 0.00165 0.00108
Pd22 -0.00029 -0.00174 -0.00045
Pd23 -0.00020 0.00366 0.00017
Pd24 0.00044 -0.00326 -0.00019
Os1 0.00138 0.00076 0.00105
Os2 -0.00100 -0.00068 -0.00067
Os3 0.00444 -0.00017 0.00030
Os4 -0.00411 -0.00076 -0.00033
Os5 -0.34947 0.01340 0.00640
Os6 0.00166 -0.00163 -0.00086
Os7 0.01051 0.00040 0.00529
Os8 0.07591 -0.00265 -0.03658
Os9 0.10113 -0.00203 0.03434
Os10 0.00061 0.00190 -0.00034
Os11 -0.00402 -0.00223 0.00012
Os12 0.00115 -0.00150 0.00085
Os13 0.00019 0.00058 0.00024
Os14 -0.00246 0.00101 -0.00014
Os15 -0.00232 0.00166 -0.00342
Os16 0.01327 0.00073 0.00247
Os17 -0.00053 -0.00141 -0.00036
Os18 0.03202 -0.00345 0.04826
Os19 0.07339 0.00048 -0.03845
Os20 -0.00080 -0.00187 -0.00029
Os21 -0.00084 0.00131 0.00013
Os22 0.00057 -0.00168 -0.00083
Os23 -0.00063 0.00394 0.00018
Os24 -0.00081 0.00378 -0.00085
Os25 -0.00035 0.00255 0.00026
Os26 0.00101 -0.00252 -0.00619
Os27 0.00066 -0.00034 0.00088
Os28 0.00202 -0.00043 -0.00069
Os29 -0.00016 -0.00651 0.00216
Os30 0.00441 -0.00017 -0.00407
Os31 -0.00038 -0.00154 0.00037
Os32 -0.00302 0.00333 -0.00106
Os33 0.00085 -0.00383 0.00002
Os34 0.00046 0.00219 0.00013
Os35 0.00111 0.00041 -0.00007
Os36 -0.00166 -0.00174 -0.00271
Os37 0.00549 0.00253 0.00052
Os38 0.00147 0.00023 -0.00236
Os39 0.00875 -0.00018 -0.01086
Os40 -0.00057 -0.00212 -0.00016

Os5 moved by -0.01499 0.00058 0.00000; energy -623409.057308
Pd1 -0.00005 0.00104 0.00009
Pd2 -0.01496 -0.00298 -0.00728
Pd3 0.00143 -0.00047 -0.00020
Pd4 -0.00053 -0.00442 -0.00026
Pd5 0.00019 -0.00331 -0.00002
Pd6 0.00027 0.00182 0.00006
Pd7 0.00034 0.00239 0.00006
Pd8 -0.00406 0.00138 -0.00125
Pd9 0.00047 -0.00077 0.00061
Pd10 0.00011 0.00304 -0.00006
Pd11 0.00001 -0.00346 0.00013
Pd12 -0.00047 0.00152 -0.00013
Pd13 -0.00463 -0.00136 0.00229
Pd14 -0.00082 -0.00171 0.00089
Pd15 -0.00024 0.00054 -0.00013
Pd16 0.00010 0.00246 -0.00016
Pd17 0.00027 -0.00066 -0.00006
Pd18 -0.00048 -0.00067 -0.00019
Pd19 -0.00328 0.00492 -0.00256
Pd20 -0.00063 -0.00100 0.00083
Pd21 -0.00198 0.00154 -0.00104
Pd22 0.00021 -0.00177 0.00049
Pd23 0.00007 0.00369 0.00009
Pd24 -0.00055 -0.00327 0.00019
Os1 -0.00118 0.00074 -0.00082
Os2 0.00118 -0.00065 0.00102
Os3 -0.00457 -0.00012 -0.00026
Os4 0.00444 -0.00091 0.00065
Os5 0.34688 -0.00531 -0.00659
Os6 -0.00137 -0.00174 0.00088
Os7 -0.01082 0.00084 -0.00509
Os8 -0.08412 0.00289 0.03879
Os9 -0.09327 0.00289 -0.03087
Os10 -0.00093 0.00206 0.00027
Os11 0.00409 -0.00231 -0.00036
Os12 -0.00101 -0.00151 -0.00151
Os13 -0.00032 0.00077 -0.00040
Os14 0.00230 0.00092 0.00032
Os15 0.00244 0.00375 0.00454
Os16 -0.01255 0.00046 -0.00226
Os17 0.00118 -0.00143 0.00034
Os18 -0.03443 -0.00260 -0.05083
Os19 -0.06698 0.00162 0.03560
Os20 0.00052 -0.00192 0.00000
Os21 0.00014 0.00110 0.00033
Os22 -0.00077 -0.00169 0.00096
Os23 0.00046 0.00413 0.00018
Os24 0.00093 0.00369 0.00062
Os25 0.00036 0.00242 -0.00070
Os26 -0.00159 -0.00073 0.00634
Os27 -0.00076 -0.00027 -0.00107
Os28 -0.00260 -0.00032 0.00056
Os29 0.00017 -0.00621 -0.00197
Os30 -0.00499 -0.00018 0.00480
Os31 0.00032 -0.00151 -0.00063
Os32 0.00304 0.00336 0.00104
Os33 -0.00055 -0.00385 0.00004
Os34 -0.00056 0.00226 -0.00003
Os35 -0.00155 0.00047 -0.00006
Os36 0.00216 0.00066 0.00084
Os37 -0.00628 0.00242 -0.00048
Os38 -0.00124 0.00010 0.00224
Os39 -0.00945 -0.00069 0.01078
Os40 0.00050 -0.00207 0.00041

Os5 moved by -0.00167 0.00000 0.01491; energy -623409.057341
Pd1 -0.00003 0.00113 -0.00015
Pd2 0.00413 -0.00336 0.00200
Pd3 0.00058 -0.00059 0.00047
Pd4 -0.00007 -0.00456 0.00023
Pd5 0.00032 -0.00326 0.00004
Pd6 0.00020 0.00188 0.00029
Pd7 0.00002 0.00242 0.00011
Pd8 -0.00062 0.00146 0.00393
Pd9 -0.00069 -0.00077 0.00026
Pd10 -0.00005 0.00302 -0.00006
Pd11 -0.00001 -0.00347 0.00003
Pd12 -0.00009 0.00146 0.00021
Pd13 -0.00461 -0.00140 0.00221
Pd14 -0.00081 -0.00161 -0.00003
Pd15 -0.00016 0.00060 -0.00008
Pd16 0.00000 0.00245 0.00009
Pd17 -0.00008 -0.00052 0.00021
Pd18 0.00031 -0.00068 -0.00017
Pd19 0.00468 0.00511 0.00828
Pd20 0.00051 -0.00112 -0.00142
Pd21 0.00016 0.00163 0.00034
Pd22 -0.00008 -0.00175 -0.00021
Pd23 -0.00003 0.00379 -0.00010
Pd24 0.00008 -0.00337 -0.00038
Os1 0.00021 0.00074 0.00004
Os2 -0.00031 -0.00066 0.00048
Os3 0.00028 -0.00016 -0.00035
Os4 -0.00031 -0.00081 -0.00082
Os5 0.04564 0.00424 -0.32571
Os6 -0.00108 -0.00173 -0.00076
Os7 -0.00175 0.00062 0.00656
Os8 -0.05428 -0.00003 0.02324
Os9 0.05483 0.00039 0.02574
Os10 -0.00016 0.00210 0.00022
Os11 -0.00051 -0.00229 0.00010
Os12 0.00071 -0.00153 -0.00047
Os13 -0.00095 0.00062 0.00052
Os14 0.00151 0.00097 0.00020
Os15 0.00036 0.00259 0.05306
Os16 -0.00111 0.00054 -0.00141
Os17 0.00384 -0.00155 -0.00418
Os18 0.04764 -0.00300 0.04252
Os19 -0.06137 0.00099 0.02544
Os20 -0.00037 -0.00190 -0.00056
Os21 -0.00009 0.00112 0.00022
Os22 0.00039 -0.00172 -0.00052
Os23 -0.00005 0.00411 -0.00012
Os24 0.00068 0.00375 -0.00027
Os25 -0.00068 0.00249 -0.00013
Os26 -0.00814 -0.00147 0.05634
Os27 0.00096 -0.00015 0.00123
Os28 -0.00105 -0.00030 0.00113
Os29 0.00213 -0.00636 0.00104
Os30 -0.00452 -0.00004 0.01089
Os31 0.00038 -0.00157 0.00036
Os32 -0.00075 0.00332 -0.00026
Os33 0.00037 -0.00382 0.00003
Os34 -0.00030 0.00224 0.00050
Os35 -0.00067 0.00052 0.00043
Os36 -0.01839 -0.00066 0.05976
Os37 0.00207 0.00255 -0.00010
Os38 0.00030 0.00015 -0.00333
Os39 -0.00853 -0.00056 0.01292
Os40 -0.00057 -0.00224 -0.00006

Os5 moved by 0.00167 0.00000 -0.01491; energy -623409.057303
Pd1 0.00007 0.00096 0.00006
Pd2 -0.00437 -0.00327 -0.00211
Pd3 -0.00062 -0.00049 -0.00047
Pd4 0.00011 -0.00430 -0.00037
Pd5 0.00010 -0.00332 -0.00002
Pd6 0.00010 0.00193 -0.00044
Pd7 -0.00005 0.00240 -0.00013
Pd8 0.00017 0.00138 -0.00414
Pd9 0.00076 -0.00073 -0.00022
Pd10 -0.00012 0.00298 0.00021
Pd11 -0.00008 -0.00341 -0.00025
Pd12 0.00006 0.00155 -0.00008
Pd13 0.00506 -0.00138 -0.00259
Pd14 0.00090 -0.00173 0.00004
Pd15 0.00004 0.00061 0.00007
Pd16 0.00027 0.00240 -0.00012
Pd17 0.00057 -0.00079 0.00019
Pd18 -0.00026 -0.00078 0.00012
Pd19 -0.00437 0.00501 -0.00826
Pd20 -0.00063 -0.00096 0.00166
Pd21 -0.00027 0.00155 -0.00033
Pd22 0.00001 -0.00176 0.00025
Pd23 -0.00011 0.00355 0.00035
Pd24 -0.00019 -0.00316 0.00038
Os1 -0.00002 0.00077 0.00016
Os2 0.00051 -0.00066 -0.00006
Os3 -0.00042 -0.00014 0.00043
Os4 0.00066 -0.00086 0.00112
Os5 -0.04488 0.00389 0.32731
Os6 0.00118 -0.00163 0.00072
Os7 0.00270 0.00062 -0.00640
Os8 0.05105 0.00003 -0.02291
Os9 -0.05349 0.00072 -0.02580
Os10 -0.00016 0.00186 -0.00030
Os11 0.00056 -0.00224 -0.00037
Os12 -0.00060 -0.00148 -0.00023
Os13 0.00073 0.00073 -0.00072
Os14 -0.00149 0.00096 -0.00001
Os15 0.00032 0.00283 -0.05851
Os16 0.00164 0.00065 0.00159
Os17 -0.00304 -0.00127 0.00421
Os18 -0.04916 -0.00309 -0.04334
Os19 0.06441 0.00111 -0.02571
Os20 0.00010 -0.00189 0.00030
Os21 -0.00063 0.00129 0.00024
Os22 -0.00063 -0.00165 0.00061
Os23 -0.00006 0.00395 0.00052
Os24 -0.00060 0.00371 0.00004
Os25 0.00073 0.00247 -0.00036
Os26 0.00767 -0.00180 -0.05614
Os27 -0.00106 -0.00046 -0.00135
Os28 0.00061 -0.00046 -0.00122
Os29 -0.00230 -0.00636 -0.00142
Os30 0.00437 -0.00029 -0.01073
Os31 -0.00044 -0.00147 -0.00063
Os32 0.00056 0.00337 0.00023
Os33 -0.00008 -0.00386 0.00002
Os34 0.00018 0.00220 -0.00038
Os35 0.00029 0.00036 -0.00051
Os36 0.01777 -0.00044 -0.05510
Os37 -0.00268 0.00242 0.00011
Os38 0.00027 0.00018 0.00315
Os39 0.00773 -0.00033 -0.01264
Os40 0.00052 -0.00195 0.00028

Os6 moved by 0.01499 -0.00058 0.00000; energy -623409.057397
Pd1 0.00010 0.00108 -0.00010
Pd2 -0.00009 -0.00330 -0.00055
Pd3 0.00006 -0.00057 -0.00010
Pd4 0.00012 -0.00443 -0.00016
Pd5 0.00059 -0.00327 -0.00041
Pd6 0.00034 0.00187 -0.00025
Pd7 -0.00006 0.00238 -0.00007
Pd8 -0.00038 0.00141 0.00069
Pd9 -0.00011 -0.00072 0.00018
Pd10 -0.00007 0.00301 0.00014
Pd11 -0.00003 -0.00346 -0.00037
Pd12 -0.00004 0.00151 0.00001
Pd13 0.00008 -0.00140 0.00000
Pd14 0.00016 -0.00170 0.00005
Pd15 -0.00011 0.00060 0.00009
Pd16 0.00006 0.00241 0.00031
Pd17 0.00120 -0.00064 0.00067
Pd18 0.00004 -0.00074 0.00003
Pd19 -0.00148 0.00509 0.00019
Pd20 -0.00029 -0.00102 -0.00023
Pd21 -0.00010 0.00159 -0.00012
Pd22 0.00010 -0.00173 0.00002
Pd23 -0.00005 0.00369 0.00040
Pd24 -0.00016 -0.00329 -0.00035
Os1 0.06510 -0.00189 0.04643
Os2 0.00147 -0.00061 -0.00113
Os3 -0.00046 -0.00020 0.00049
Os4 0.01273 -0.00091 -0.00353
Os5 0.00176 0.00416 -0.00097
Os6 -0.31230 0.00717 -0.00352
Os7 0.07414 -0.00181 -0.03778
Os8 0.01389 -0.00016 0.00666
Os9 -0.00097 0.00059 0.00115
Os10 -0.00043 0.00196 -0.00023
Os11 0.00593 -0.00207 0.00908
Os12 -0.00450 -0.00148 -0.00034
Os13 0.00593 0.00060 0.00131
Os14 0.00124 0.00102 0.00384
Os15 0.00521 0.00274 0.00242
Os16 0.00534 -0.00031 -0.00592
Os17 0.00992 -0.00128 -0.00874
Os18 0.00153 -0.00302 -0.00343
Os19 -0.00279 0.00102 -0.00267
Os20 -0.00216 -0.00184 -0.00138
Os21 -0.00040 0.00122 0.00121
Os22 0.00011 -0.00175 -0.00154
Os23 0.00070 0.00401 0.00111
Os24 0.00109 0.00369 -0.00058
Os25 0.00212 0.00255 0.00071
Os26 0.00120 -0.00160 0.00133
Os27 0.00276 -0.00136 -0.00677
Os28 0.00046 -0.00054 0.00164
Os29 0.00248 -0.00627 -0.00260
Os30 -0.00018 -0.00025 0.00012
Os31 -0.00170 -0.00162 -0.00057
Os32 0.05039 0.00271 -0.04422
Os33 -0.00395 -0.00384 -0.00057
Os34 0.01167 0.00228 0.00050
Os35 0.00277 0.00049 0.00064
Os36 0.00903 -0.00059 0.00105
Os37 0.00494 0.00170 -0.00464
Os38 0.03325 -0.00045 0.04879
Os39 0.00139 -0.00038 0.00126
Os40 0.00141 -0.00206 0.00128

Os6 moved by -0.01499 0.00058 0.00000; energy -623409.057481
Pd1 -0.00006 0.00100 0.00000
Pd2 -0.00006 -0.00333 0.00052
Pd3 -0.00016 -0.00051 0.00013
Pd4 -0.00008 -0.00443 0.00002
Pd5 -0.00015 -0.00330 0.00043
Pd6 -0.00006 0.00193 0.00010
Pd7 0.00004 0.00245 0.00006
Pd8 0.00015 0.00144 -0.00083
Pd9 0.00016 -0.00077 -0.00014
Pd10 -0.00012 0.00299 0.00002
Pd11 -0.00006 -0.00342 0.00014
Pd12 0.00003 0.00150 0.00012
Pd13 0.00028 -0.00138 -0.00033
Pd14 -0.00010 -0.00163 -0.00001
Pd15 -0.00002 0.00060 -0.00010
Pd16 0.00020 0.00244 -0.00035
Pd17 -0.00071 -0.00066 -0.00024
Pd18 0.00003 -0.00072 -0.00005
Pd19 0.00168 0.00503 -0.00052
Pd20 0.00018 -0.00107 0.00043
Pd21 0.00007 0.00160 0.00016
Pd22 -0.00017 -0.00178 0.00001
Pd23 -0.00009 0.00365 -0.00015
Pd24 0.00005 -0.00324 0.00034
Os1 -0.07185 0.00364 -0.04960
Os2 -0.00126 -0.00072 0.00150
Os3 0.00042 -0.00009 -0.00035
Os4 -0.01262 -0.00077 0.00381
Os5 -0.00128 0.00396 0.00096
Os6 0.31402 -0.01054 0.00399
Os7 -0.06692 0.00283 0.03602
Os8 -0.01359 0.00017 -0.00626
Os9 0.00064 0.00051 -0.00153
Os10 0.00008 0.00200 0.00018
Os11 -0.00596 -0.00246 -0.00919
Os12 0.00463 -0.00152 -0.00035
Os13 -0.00602 0.00075 -0.00144
Os14 -0.00147 0.00089 -0.00385
Os15 -0.00491 0.00268 -0.00200
Os16 -0.00500 0.00148 0.00728
Os17 -0.00903 -0.00156 0.00875
Os18 -0.00092 -0.00307 0.00324
Os19 0.00351 0.00108 0.00261
Os20 0.00195 -0.00195 0.00110
Os21 -0.00033 0.00119 -0.00072
Os22 -0.00042 -0.00162 0.00154
Os23 -0.00080 0.00405 -0.00074
Os24 -0.00102 0.00377 0.00034
Os25 -0.00213 0.00242 -0.00120
Os26 -0.00168 -0.00166 -0.00130
Os27 -0.00282 0.00075 0.00646
Os28 -0.00107 -0.00022 -0.00189
Os29 -0.00235 -0.00645 0.00261
Os30 -0.00034 -0.00010 0.00051
Os31 0.00159 -0.00142 0.00029
Os32 -0.05487 0.00402 0.04647
Os33 0.00410 -0.00384 0.00060
Os34 -0.01161 0.00217 -0.00045
Os35 -0.00356 0.00037 -0.00074
Os36 -0.00904 -0.00050 -0.00146
Os37 -0.00535 0.00329 0.00402
Os38 -0.03077 0.00074 -0.04654
Os39 -0.00153 -0.00050 -0.00142
Os40 -0.00144 -0.00213 -0.00100

Os6 moved by -0.00167 0.00000 0.01491; energy -623409.057352
Pd1 0.00000 0.00102 -0.00004
Pd2 0.00000 -0.00336 -0.00004
Pd3 -0.00004 -0.00056 -0.00001
Pd4 -0.00004 -0.00451 -0.00015
Pd5 0.00005 -0.00336 0.00008
Pd6 -0.00004 0.00195 -0.00024
Pd7 0.00003 0.00240 -0.00004
Pd8 -0.00022 0.00149 0.00024
Pd9 0.00002 -0.00073 -0.00002
Pd10 0.00000 0.00305 -0.00007
Pd11 0.00003 -0.00337 -0.00010
Pd12 0.00004 0.00147 0.00014
Pd13 0.00015 -0.00139 -0.00032
Pd14 0.00011 -0.00168 -0.00002
Pd15 -0.00018 0.00055 -0.00003
Pd16 0.00012 0.00239 -0.00001
Pd17 0.00024 -0.00069 0.00037
Pd18 0.00002 -0.00071 0.00004
Pd19 -0.00008 0.00510 0.00015
Pd20 0.00000 -0.00108 0.00019
Pd21 -0.00006 0.00170 0.00010
Pd22 -0.00004 -0.00167 0.00008
Pd23 0.00002 0.00370 0.00018
Pd24 -0.00006 -0.00328 -0.00002
Os1 0.03808 0.00073 0.03806
Os2 0.00110 -0.00065 -0.00056
Os3 0.00004 -0.00029 0.00123
Os4 0.00486 -0.00077 0.00442
Os5 -0.00081 0.00407 -0.00067
Os6 0.03138 -0.00173 -0.31536
Os7 -0.04153 0.00061 0.02643
Os8 -0.00490 0.00010 0.00268
Os9 -0.00046 0.00048 0.00017
Os10 -0.00100 0.00202 0.00116
Os11 0.00763 -0.00238 0.01092
Os12 0.00133 -0.00139 -0.00006
Os13 -0.00071 0.00074 -0.00147
Os14 0.00047 0.00096 -0.00252
Os15 0.00063 0.00279 -0.00071
Os16 -0.00531 0.00077 0.04255
Os17 -0.00750 -0.00142 0.00971
Os18 -0.00034 -0.00312 -0.00278
Os19 -0.00023 0.00106 0.00016
Os20 0.00007 -0.00181 -0.00045
Os21 -0.00012 0.00113 0.00067
Os22 -0.00139 -0.00166 0.00418
Os23 -0.00090 0.00393 -0.00107
Os24 -0.00032 0.00377 0.00086
Os25 -0.00150 0.00252 0.00105
Os26 -0.00009 -0.00160 0.00009
Os27 -0.00717 -0.00039 0.06479
Os28 0.00015 -0.00039 0.00537
Os29 0.00151 -0.00637 0.00188
Os30 -0.00011 -0.00024 0.00032
Os31 -0.00028 -0.00149 0.00083
Os32 -0.05285 0.00332 0.02908
Os33 -0.00049 -0.00392 -0.00059
Os34 0.00064 0.00224 -0.00096
Os35 -0.00379 0.00032 -0.00395
Os36 0.00090 -0.00055 -0.00025
Os37 -0.00412 0.00266 0.04977
Os38 0.04319 0.00012 0.03856
Os39 0.00356 -0.00049 -0.00340
Os40 0.00034 -0.00206 -0.00059

Os6 moved by 0.00167 0.00000 -0.01491; energy -623409.057497
Pd1 0.00004 0.00106 -0.00005
Pd2 -0.00016 -0.00327 0.00002
Pd3 -0.00004 -0.00051 0.00004
Pd4 0.00009 -0.00435 0.00001
Pd5 0.00037 -0.00322 -0.00006
Pd6 0.00031 0.00185 0.00009
Pd7 -0.00005 0.00242 0.00002
Pd8 -0.00003 0.00136 -0.00037
Pd9 0.00003 -0.00077 0.00006
Pd10 -0.00017 0.00295 0.00023
Pd11 -0.00012 -0.00350 -0.00012
Pd12 -0.00005 0.00153 -0.00001
Pd13 0.00020 -0.00140 -0.00001
Pd14 -0.00007 -0.00165 0.00004
Pd15 0.00006 0.00066 0.00001
Pd16 0.00015 0.00246 -0.00003
Pd17 0.00023 -0.00061 0.00003
Pd18 0.00004 -0.00074 -0.00007
Pd19 0.00031 0.00502 -0.00047
Pd20 -0.00010 -0.00101 0.00000
Pd21 0.00003 0.00149 -0.00006
Pd22 -0.00004 -0.00183 -0.00005
Pd23 -0.00015 0.00364 0.00008
Pd24 -0.00005 -0.00325 0.00001
Os1 -0.04014 0.00077 -0.03849
Os2 -0.00096 -0.00068 0.00096
Os3 -0.00022 0.00000 -0.00108
Os4 -0.00403 -0.00091 -0.00396
Os5 0.00126 0.00404 0.00079
Os6 -0.03091 -0.00164 0.31416
Os7 0.04388 0.00063 -0.02621
Os8 0.00417 -0.00010 -0.00247
Os9 0.00015 0.00062 -0.00059
Os10 0.00070 0.00195 -0.00121
Os11 -0.00789 -0.00216 -0.01164
Os12 -0.00129 -0.00162 -0.00063
Os13 0.00054 0.00061 0.00126
Os14 -0.00017 0.00097 0.00287
Os15 -0.00039 0.00263 0.00115
Os16 0.00644 0.00043 -0.04761
Os17 0.00852 -0.00140 -0.01004
Os18 0.00063 -0.00297 0.00269
Os19 0.00111 0.00104 -0.00024
Os20 -0.00022 -0.00198 0.00021
Os21 -0.00063 0.00128 -0.00021
Os22 0.00082 -0.00171 -0.00374
Os23 0.00074 0.00413 0.00141
Os24 0.00039 0.00370 -0.00107
Os25 0.00165 0.00244 -0.00147
Os26 -0.00041 -0.00166 -0.00002
Os27 0.00718 -0.00021 -0.06498
Os28 -0.00045 -0.00035 -0.00507
Os29 -0.00159 -0.00636 -0.00182
Os30 -0.00042 -0.00010 0.00033
Os31 0.00023 -0.00154 -0.00110
Os32 0.05089 0.00337 -0.02889
Os33 0.00073 -0.00377 0.00063
Os34 -0.00075 0.00221 0.00104
Os35 0.00337 0.00056 0.00387
Os36 -0.00074 -0.00054 -0.00031
Os37 0.00300 0.00230 -0.04384
Os38 -0.04166 0.00020 -0.03811
Os39 -0.00397 -0.00041 0.00330
Os40 -0.00038 -0.00213 0.00077

Os7 moved by 0.01499 -0.00058 0.00000; energy -623409.057688
Pd1 0.00003 0.00109 -0.00007
Pd2 -0.00040 -0.00331 0.00051
Pd3 -0.00038 -0.00052 -0.00017
Pd4 0.00000 -0.00447 -0.00001
Pd5 0.00002 -0.00331 -0.00002
Pd6 -0.00014 0.00187 -0.00015
Pd7 0.00003 0.00239 0.00003
Pd8 -0.00093 0.00141 -0.00022
Pd9 0.00024 -0.00073 -0.00016
Pd10 -0.00001 0.00299 0.00003
Pd11 -0.00012 -0.00350 -0.00012
Pd12 -0.00016 0.00150 0.00020
Pd13 -0.00040 -0.00135 -0.00015
Pd14 -0.00039 -0.00164 0.00016
Pd15 -0.00005 0.00062 -0.00010
Pd16 0.00011 0.00242 -0.00007
Pd17 0.00008 -0.00059 0.00014
Pd18 -0.00002 -0.00072 -0.00011
Pd19 0.00221 0.00506 0.00076
Pd20 0.00057 -0.00107 -0.00013
Pd21 -0.00004 0.00160 0.00029
Pd22 -0.00004 -0.00178 0.00001
Pd23 0.00001 0.00368 0.00008
Pd24 0.00054 -0.00327 -0.00005
Os1 0.01234 0.00071 0.00523
Os2 -0.00382 -0.00073 0.00019
Os3 0.00291 -0.00007 0.00086
Os4 0.00037 -0.00087 0.00012
Os5 0.01105 0.00392 -0.00109
Os6 0.06698 -0.00390 -0.03404
Os7 -0.29784 0.00925 0.00284
Os8 0.05894 -0.00266 0.04019
Os9 -0.00060 0.00053 -0.00130
Os10 -0.00022 0.00197 -0.00079
Os11 -0.00015 -0.00231 -0.00003
Os12 -0.00187 -0.00156 0.00042
Os13 -0.00386 0.00072 -0.00131
Os14 0.01121 0.00101 0.00240
Os15 0.00213 0.00287 0.00018
Os16 0.03051 0.00009 0.04557
Os17 0.00627 -0.00236 -0.00334
Os18 0.05380 -0.00375 -0.04459
Os19 0.01070 0.00099 -0.00216
Os20 0.00050 -0.00192 0.00033
Os21 -0.00006 0.00125 0.00032
Os22 0.00226 -0.00161 -0.00125
Os23 0.00016 0.00409 0.00038
Os24 -0.00036 0.00372 -0.00056
Os25 0.00132 0.00248 0.00004
Os26 0.00259 -0.00155 0.00144
Os27 0.00095 -0.00035 0.00030
Os28 0.00104 -0.00138 -0.00735
Os29 0.00132 -0.00648 0.00077
Os30 -0.00064 -0.00018 0.00053
Os31 0.00307 -0.00154 0.00049
Os32 0.00123 0.00331 -0.00325
Os33 0.00162 -0.00381 0.00009
Os34 -0.00377 0.00219 -0.00061
Os35 0.00612 0.00051 0.00076
Os36 0.00321 -0.00044 0.00599
Os37 0.00958 0.00262 -0.00873
Os38 0.00524 -0.00080 -0.00618
Os39 0.00568 -0.00026 0.00710
Os40 -0.00065 -0.00205 -0.00061

Os7 moved by -0.01499 0.00058 0.00000; energy -623409.057428
Pd1 0.00001 0.00099 -0.00003
Pd2 0.00027 -0.00332 -0.00054
Pd3 0.00030 -0.00056 0.00020
Pd4 0.00005 -0.00439 -0.00013
Pd5 0.00040 -0.00327 0.00003
Pd6 0.00041 0.00193 0.00000
Pd7 -0.00006 0.00244 -0.00005
Pd8 0.00070 0.00143 0.00008
Pd9 -0.00019 -0.00077 0.00020
Pd10 -0.00016 0.00301 0.00013
Pd11 0.00001 -0.00337 -0.00010
Pd12 0.00015 0.00151 -0.00008
Pd13 0.00076 -0.00143 -0.00019
Pd14 0.00044 -0.00170 -0.00013
Pd15 -0.00007 0.00058 0.00009
Pd16 0.00017 0.00243 0.00004
Pd17 0.00038 -0.00071 0.00026
Pd18 0.00008 -0.00074 0.00009
Pd19 -0.00201 0.00506 -0.00108
Pd20 -0.00068 -0.00101 0.00032
Pd21 0.00001 0.00159 -0.00024
Pd22 -0.00003 -0.00173 0.00002
Pd23 -0.00015 0.00366 0.00017
Pd24 -0.00066 -0.00326 0.00004
Os1 -0.01246 0.00079 -0.00520
Os2 0.00406 -0.00059 0.00024
Os3 -0.00309 -0.00023 -0.00080
Os4 -0.00009 -0.00081 0.00019
Os5 -0.01028 0.00419 0.00098
Os6 -0.07408 0.00076 0.03609
Os7 0.29716 -0.00800 -0.00263
Os8 -0.05269 0.00242 -0.03679
Os9 0.00023 0.00058 0.00097
Os10 -0.00009 0.00200 0.00074
Os11 0.00004 -0.00223 -0.00025
Os12 0.00206 -0.00145 -0.00108
Os13 0.00371 0.00063 0.00111
Os14 -0.01129 0.00091 -0.00225
Os15 -0.00165 0.00256 0.00020
Os16 -0.03255 0.00114 -0.04772
Os17 -0.00577 -0.00050 0.00397
Os18 -0.04887 -0.00238 0.04201
Os19 -0.00999 0.00111 0.00212
Os20 -0.00075 -0.00187 -0.00065
Os21 -0.00066 0.00116 0.00015
Os22 -0.00260 -0.00176 0.00135
Os23 -0.00033 0.00398 0.00001
Os24 0.00048 0.00375 0.00032
Os25 -0.00127 0.00249 -0.00048
Os26 -0.00300 -0.00171 -0.00135
Os27 -0.00094 -0.00025 -0.00024
Os28 -0.00152 0.00063 0.00744
Os29 -0.00129 -0.00624 -0.00062
Os30 0.00012 -0.00016 0.00010
Os31 -0.00314 -0.00150 -0.00074
Os32 -0.00108 0.00337 0.00325
Os33 -0.00129 -0.00388 -0.00007
Os34 0.00369 0.00225 0.00078
Os35 -0.00677 0.00037 -0.00090
Os36 -0.00322 -0.00065 -0.00634
Os37 -0.01054 0.00236 0.00874
Os38 -0.00512 0.00114 0.00466
Os39 -0.00583 -0.00063 -0.00726
Os40 0.00055 -0.00215 0.00083

Os7 moved by -0.00167 0.00000 0.01491; energy -623409.057607
Pd1 0.00002 0.00106 0.00003
Pd2 -0.00036 -0.00335 -0.00008
Pd3 -0.00014 -0.00057 0.00006
Pd4 0.00004 -0.00450 -0.00004
Pd5 0.00025 -0.00327 0.00011
Pd6 0.00025 0.00189 0.00012
Pd7 -0.00005 0.00236 -0.00001
Pd8 0.00050 0.00142 -0.00030
Pd9 -0.00010 -0.00077 -0.00004
Pd10 -0.00002 0.00306 0.00009
Pd11 -0.00007 -0.00341 -0.00014
Pd12 0.00002 0.00156 0.00007
Pd13 0.00010 -0.00142 0.00018
Pd14 0.00004 -0.00168 -0.00005
Pd15 -0.00019 0.00057 -0.00006
Pd16 0.00013 0.00243 0.00006
Pd17 -0.00007 -0.00067 0.00025
Pd18 -0.00004 -0.00072 -0.00008
Pd19 0.00025 0.00499 -0.00010
Pd20 -0.00032 -0.00105 0.00031
Pd21 0.00016 0.00162 0.00006
Pd22 0.00004 -0.00171 0.00000
Pd23 -0.00009 0.00367 0.00006
Pd24 0.00022 -0.00326 -0.00003
Os1 -0.00349 0.00080 0.00362
Os2 0.00035 -0.00069 0.00024
Os3 -0.00209 -0.00003 0.00032
Os4 -0.00024 -0.00084 -0.00125
Os5 0.00399 0.00420 0.00702
Os6 -0.04550 -0.00166 0.02616
Os7 0.03581 0.00076 -0.30036
Os8 0.03472 -0.00005 0.03160
Os9 -0.00002 0.00057 -0.00097
Os10 0.00045 0.00206 -0.00061
Os11 0.00382 -0.00224 -0.00279
Os12 0.00053 -0.00159 -0.00114
Os13 0.00070 0.00065 0.00022
Os14 0.00096 0.00090 -0.00111
Os15 -0.00167 0.00270 -0.00286
Os16 0.04071 0.00046 0.03570
Os17 -0.00392 -0.00131 0.03988
Os18 -0.04700 -0.00320 0.02441
Os19 -0.00013 0.00107 -0.00103
Os20 0.00005 -0.00184 0.00020
Os21 -0.00071 0.00117 0.00025
Os22 0.00049 -0.00162 0.00158
Os23 0.00019 0.00398 0.00098
Os24 0.00111 0.00372 -0.00039
Os25 -0.00026 0.00249 -0.00025
Os26 -0.00193 -0.00157 0.00200
Os27 0.00285 -0.00031 0.00579
Os28 -0.00870 -0.00034 0.06699
Os29 -0.00150 -0.00634 0.00352
Os30 0.00012 -0.00012 0.00012
Os31 -0.00027 -0.00144 0.00023
Os32 0.00085 0.00331 -0.00364
Os33 -0.00005 -0.00387 -0.00007
Os34 -0.00071 0.00217 0.00002
Os35 -0.00030 0.00043 -0.00027
Os36 -0.00010 -0.00053 -0.00508
Os37 -0.01011 0.00243 0.01007
Os38 -0.00604 0.00010 0.04715
Os39 0.00721 -0.00049 0.01233
Os40 -0.00074 -0.00213 0.00091

Os7 moved by 0.00167 0.00000 -0.01491; energy -623409.057432
Pd1 0.00003 0.00103 -0.00013
Pd2 0.00020 -0.00328 0.00005
Pd3 0.00006 -0.00051 -0.00003
Pd4 0.00000 -0.00436 -0.00010
Pd5 0.00017 -0.00330 -0.00009
Pd6 0.00003 0.00191 -0.00027
Pd7 0.00002 0.00246 0.00000
Pd8 -0.00074 0.00142 0.00012
Pd9 0.00015 -0.00073 0.00009
Pd10 -0.00016 0.00294 0.00007
Pd11 -0.00003 -0.00346 -0.00008
Pd12 -0.00003 0.00145 0.00005
Pd13 0.00027 -0.00136 -0.00053
Pd14 0.00001 -0.00165 0.00009
Pd15 0.00006 0.00064 0.00006
Pd16 0.00014 0.00242 -0.00011
Pd17 0.00055 -0.00064 0.00016
Pd18 0.00010 -0.00074 0.00006
Pd19 -0.00003 0.00512 -0.00026
Pd20 0.00022 -0.00103 -0.00010
Pd21 -0.00018 0.00158 -0.00003
Pd22 -0.00012 -0.00180 0.00003
Pd23 -0.00006 0.00367 0.00018
Pd24 -0.00034 -0.00327 0.00004
Os1 0.00431 0.00070 -0.00364
Os2 -0.00003 -0.00064 0.00022
Os3 0.00186 -0.00026 -0.00028
Os4 0.00045 -0.00083 0.00151
Os5 -0.00399 0.00392 -0.00733
Os6 0.04354 -0.00170 -0.02606
Os7 -0.03592 0.00048 0.30195
Os8 -0.03255 0.00005 -0.03086
Os9 -0.00021 0.00052 0.00070
Os10 -0.00076 0.00191 0.00054
Os11 -0.00365 -0.00229 0.00255
Os12 -0.00032 -0.00142 0.00046
Os13 -0.00093 0.00070 -0.00042
Os14 -0.00107 0.00102 0.00135
Os15 0.00183 0.00271 0.00322
Os16 -0.04192 0.00072 -0.03622
Os17 0.00505 -0.00152 -0.04588
Os18 0.04963 -0.00288 -0.02467
Os19 0.00090 0.00104 0.00110
Os20 -0.00029 -0.00195 -0.00047
Os21 0.00000 0.00124 0.00022
Os22 -0.00062 -0.00176 -0.00151
Os23 -0.00036 0.00407 -0.00060
Os24 -0.00103 0.00375 0.00014
Os25 0.00031 0.00248 -0.00018
Os26 0.00131 -0.00170 -0.00208
Os27 -0.00318 -0.00029 -0.00633
Os28 0.00813 -0.00040 -0.06688
Os29 0.00180 -0.00638 -0.00376
Os30 -0.00065 -0.00022 0.00053
Os31 0.00019 -0.00160 -0.00052
Os32 -0.00042 0.00338 0.00360
Os33 0.00039 -0.00381 0.00010
Os34 0.00044 0.00228 0.00015
Os35 -0.00018 0.00045 0.00011
Os36 -0.00018 -0.00056 0.00447
Os37 0.00906 0.00254 -0.00973
Os38 0.00523 0.00021 -0.04202
Os39 -0.00719 -0.00040 -0.01205
Os40 0.00068 -0.00206 -0.00071

Os8 moved by 0.01499 -0.00058 0.00000; energy -623409.057470
Pd1 0.00008 0.00105 -0.00003
Pd2 -0.00011 -0.00331 0.00019
Pd3 -0.00004 -0.00056 0.00011
Pd4 -0.00006 -0.00438 -0.00023
Pd5 0.00020 -0.00327 0.00008
Pd6 0.00035 0.00194 -0.00020
Pd7 0.00004 0.00239 0.00013
Pd8 0.00047 0.00141 -0.00057
Pd9 0.00029 -0.00075 0.00004
Pd10 -0.00023 0.00304 0.00014
Pd11 0.00002 -0.00340 -0.00011
Pd12 0.00009 0.00154 -0.00038
Pd13 0.00094 -0.00138 -0.00133
Pd14 0.00034 -0.00169 0.00031
Pd15 -0.00017 0.00052 0.00006
Pd16 0.00027 0.00242 -0.00016
Pd17 0.00001 -0.00067 0.00001
Pd18 -0.00001 -0.00080 0.00016
Pd19 0.00203 0.00505 -0.00140
Pd20 0.00043 -0.00108 0.00131
Pd21 -0.00013 0.00163 -0.00015
Pd22 -0.00005 -0.00170 0.00002
Pd23 -0.00015 0.00363 0.00022
Pd24 -0.00042 -0.00332 0.00016
Os1 0.00035 0.00079 0.00036
Os2 0.00463 -0.00074 0.00095
Os3 -0.00476 -0.00011 -0.00046
Os4 0.00230 -0.00086 -0.00026
Os5 0.08433 0.00125 -0.04499
Os6 0.01380 -0.00175 -0.00297
Os7 0.05267 -0.00178 0.03871
Os8 -0.30888 0.00907 0.00195
Os9 0.01420 0.00042 0.00984
Os10 -0.00112 0.00199 -0.00041
Os11 0.00718 -0.00231 0.00003
Os12 0.00016 -0.00143 -0.00093
Os13 0.00196 0.00070 0.00003
Os14 -0.00417 0.00086 0.00064
Os15 0.00931 0.00280 -0.00658
Os16 0.00095 0.00053 0.00405
Os17 0.00499 -0.00113 0.00868
Os18 0.00513 -0.00399 -0.00094
Os19 0.00571 0.00121 -0.00115
Os20 0.00035 -0.00188 0.00020
Os21 -0.00079 0.00111 0.00068
Os22 0.00055 -0.00166 -0.00049
Os23 -0.00095 0.00402 0.00070
Os24 0.00085 0.00370 -0.00039
Os25 -0.00044 0.00246 0.00076
Os26 -0.00160 -0.00179 0.00037
Os27 0.00261 -0.00016 0.00098
Os28 0.00196 -0.00053 -0.00261
Os29 0.00305 -0.00739 -0.00944
Os30 0.00013 -0.00005 -0.00099
Os31 -0.00068 -0.00152 -0.00110
Os32 0.01193 0.00339 0.00155
Os33 0.00006 -0.00385 -0.00027
Os34 -0.00209 0.00228 0.00039
Os35 -0.00452 0.00037 -0.00141
Os36 0.04679 -0.00114 0.05240
Os37 0.00061 0.00249 0.00115
Os38 0.04647 -0.00038 -0.04163
Os39 0.00213 -0.00129 -0.00634
Os40 0.00070 -0.00204 0.00054

Os8 moved by -0.01499 0.00058 0.00000; energy -623409.057492
Pd1 -0.00003 0.00104 -0.00009
Pd2 -0.00006 -0.00332 -0.00025
Pd3 -0.00004 -0.00052 -0.00008
Pd4 0.00010 -0.00448 0.00009
Pd5 0.00024 -0.00331 -0.00008
Pd6 -0.00008 0.00186 0.00004
Pd7 -0.00005 0.00243 -0.00015
Pd8 -0.00076 0.00143 0.00046
Pd9 -0.00025 -0.00075 0.00001
Pd10 0.00005 0.00296 0.00003
Pd11 -0.00012 -0.00347 -0.00011
Pd12 -0.00009 0.00147 0.00050
Pd13 -0.00058 -0.00140 0.00098
Pd14 -0.00029 -0.00164 -0.00028
Pd15 0.00005 0.00068 -0.00006
Pd16 0.00000 0.00242 0.00013
Pd17 0.00048 -0.00064 0.00041
Pd18 0.00008 -0.00066 -0.00018
Pd19 -0.00175 0.00507 0.00116
Pd20 -0.00053 -0.00101 -0.00111
Pd21 0.00009 0.00156 0.00019
Pd22 -0.00001 -0.00181 0.00001
Pd23 0.00001 0.00371 0.00003
Pd24 0.00031 -0.00321 -0.00017
Os1 0.00006 0.00071 -0.00021
Os2 -0.00437 -0.00060 -0.00050
Os3 0.00463 -0.00018 0.00054
Os4 -0.00211 -0.00081 0.00059
Os5 -0.07569 0.00662 0.04304
Os6 -0.01368 -0.00162 0.00307
Os7 -0.05896 0.00326 -0.04150
Os8 0.30756 -0.00905 -0.00159
Os9 -0.01416 0.00068 -0.01023
Os10 0.00080 0.00198 0.00038
Os11 -0.00707 -0.00223 -0.00022
Os12 0.00006 -0.00157 0.00026
Os13 -0.00216 0.00066 -0.00022
Os14 0.00403 0.00107 -0.00051
Os15 -0.00876 0.00262 0.00695
Os16 -0.00036 0.00067 -0.00398
Os17 -0.00459 -0.00170 -0.00860
Os18 -0.00448 -0.00213 0.00201
Os19 -0.00501 0.00090 0.00115
Os20 -0.00061 -0.00191 -0.00048
Os21 0.00008 0.00130 -0.00021
Os22 -0.00078 -0.00171 0.00058
Os23 0.00083 0.00404 -0.00033
Os24 -0.00078 0.00377 0.00015
Os25 0.00049 0.00251 -0.00121
Os26 0.00104 -0.00147 -0.00053
Os27 -0.00275 -0.00044 -0.00121
Os28 -0.00246 -0.00022 0.00242
Os29 -0.00302 -0.00533 0.00931
Os30 -0.00067 -0.00029 0.00162
Os31 0.00056 -0.00153 0.00081
Os32 -0.01185 0.00330 -0.00161
Os33 0.00023 -0.00383 0.00026
Os34 0.00203 0.00216 -0.00026
Os35 0.00394 0.00050 0.00130
Os36 -0.04341 0.00000 -0.05037
Os37 -0.00151 0.00247 -0.00111
Os38 -0.05072 0.00074 0.04378
Os39 -0.00233 0.00043 0.00548
Os40 -0.00080 -0.00215 -0.00033

Os8 moved by -0.00167 0.00000 0.01491; energy -623409.057376
Pd1 -0.00008 0.00106 -0.00019
Pd2 -0.00091 -0.00332 0.00003
Pd3 0.00030 -0.00058 -0.00001
Pd4 -0.00001 -0.00445 0.00001
Pd5 0.00009 -0.00335 -0.00002
Pd6 0.00001 0.00193 -0.00010
Pd7 -0.00018 0.00241 -0.00014
Pd8 -0.00191 0.00136 0.00035
Pd9 0.00004 -0.00071 -0.00002
Pd10 -0.00013 0.00302 0.00017
Pd11 0.00005 -0.00338 -0.00010
Pd12 0.00025 0.00146 0.00025
Pd13 0.00048 -0.00135 -0.00039
Pd14 -0.00009 -0.00167 -0.00029
Pd15 -0.00001 0.00054 0.00008
Pd16 0.00014 0.00238 -0.00001
Pd17 0.00021 -0.00068 0.00018
Pd18 0.00010 -0.00074 0.00004
Pd19 0.00039 0.00504 -0.00149
Pd20 0.00061 -0.00100 0.00016
Pd21 0.00001 0.00164 0.00009
Pd22 -0.00007 -0.00168 -0.00006
Pd23 0.00002 0.00367 0.00017
Pd24 -0.00006 -0.00319 0.00001
Os1 0.00015 0.00079 0.00146
Os2 0.00003 -0.00067 -0.00021
Os3 0.00009 -0.00021 -0.00004
Os4 0.00055 -0.00082 0.00052
Os5 -0.04487 0.00392 0.02372
Os6 0.00544 -0.00166 0.00374
Os7 0.03069 0.00070 0.03082
Os8 0.03575 0.00005 -0.30663
Os9 0.00114 0.00070 -0.00439
Os10 -0.00030 0.00198 -0.00009
Os11 -0.00020 -0.00221 -0.00128
Os12 0.00072 -0.00154 0.00029
Os13 0.00045 0.00077 -0.00028
Os14 -0.00096 0.00099 0.00004
Os15 -0.00975 0.00275 0.00833
Os16 0.00184 0.00056 -0.00192
Os17 0.01020 -0.00131 0.01207
Os18 -0.00649 -0.00304 0.03880
Os19 -0.00041 0.00106 0.00342
Os20 -0.00116 -0.00194 0.00016
Os21 0.00006 0.00120 -0.00001
Os22 -0.00101 -0.00160 0.00120
Os23 -0.00058 0.00396 -0.00069
Os24 -0.00045 0.00381 0.00046
Os25 -0.00017 0.00242 -0.00071
Os26 0.00101 -0.00159 0.00571
Os27 -0.00045 -0.00036 0.00173
Os28 -0.00188 -0.00035 0.00284
Os29 -0.00629 -0.00635 0.06601
Os30 0.00057 -0.00017 -0.00052
Os31 -0.00012 -0.00154 -0.00036
Os32 0.00100 0.00327 -0.00039
Os33 0.00127 -0.00385 0.00031
Os34 0.00054 0.00224 0.00073
Os35 -0.00113 0.00038 -0.00060
Os36 0.05060 -0.00067 0.04203
Os37 -0.00331 0.00244 -0.00422
Os38 -0.05142 0.00002 0.02488
Os39 -0.01019 -0.00049 0.05388
Os40 -0.00020 -0.00204 0.00048

Os8 moved by 0.00167 0.00000 -0.01491; energy -623409.057582
Pd1 0.00014 0.00103 0.00009
Pd2 0.00080 -0.00331 -0.00005
Pd3 -0.00039 -0.00050 0.00004
Pd4 0.00006 -0.00441 -0.00016
Pd5 0.00035 -0.00322 0.00004
Pd6 0.00027 0.00186 -0.00004
Pd7 0.00016 0.00242 0.00013
Pd8 0.00169 0.00148 -0.00050
Pd9 0.00000 -0.00079 0.00007
Pd10 -0.00005 0.00298 -0.00001
Pd11 -0.00014 -0.00350 -0.00012
Pd12 -0.00025 0.00155 -0.00013
Pd13 -0.00011 -0.00144 0.00002
Pd14 0.00014 -0.00166 0.00031
Pd15 -0.00012 0.00066 -0.00008
Pd16 0.00013 0.00246 -0.00002
Pd17 0.00028 -0.00062 0.00023
Pd18 -0.00003 -0.00072 -0.00006
Pd19 -0.00015 0.00508 0.00116
Pd20 -0.00067 -0.00109 0.00005
Pd21 -0.00003 0.00156 -0.00005
Pd22 -0.00001 -0.00183 0.00009
Pd23 -0.00016 0.00367 0.00009
Pd24 -0.00006 -0.00334 -0.00001
Os1 0.00011 0.00071 -0.00119
Os2 0.00023 -0.00066 0.00056
Os3 -0.00017 -0.00008 0.00018
Os4 -0.00038 -0.00085 -0.00031
Os5 0.04787 0.00419 -0.02385
Os6 -0.00437 -0.00170 -0.00352
Os7 -0.03337 0.00053 -0.03128
Os8 -0.03643 -0.00005 0.30613
Os9 -0.00181 0.00040 0.00411
Os10 0.00001 0.00199 0.00005
Os11 0.00030 -0.00233 0.00111
Os12 -0.00052 -0.00147 -0.00096
Os13 -0.00058 0.00058 0.00012
Os14 0.00068 0.00094 0.00004
Os15 0.01047 0.00267 -0.00844
Os16 -0.00071 0.00064 0.00218
Os17 -0.00999 -0.00151 -0.01264
Os18 0.00782 -0.00304 -0.04445
Os19 0.00050 0.00104 -0.00315
Os20 0.00082 -0.00185 -0.00048
Os21 -0.00078 0.00121 0.00049
Os22 0.00077 -0.00177 -0.00109
Os23 0.00045 0.00411 0.00097
Os24 0.00054 0.00366 -0.00067
Os25 0.00016 0.00255 0.00020
Os26 -0.00120 -0.00167 -0.00516
Os27 0.00047 -0.00025 -0.00182
Os28 0.00117 -0.00041 -0.00252
Os29 0.00625 -0.00636 -0.06585
Os30 -0.00119 -0.00016 0.00116
Os31 0.00001 -0.00150 0.00010
Os32 -0.00111 0.00342 0.00032
Os33 -0.00098 -0.00383 -0.00023
Os34 -0.00058 0.00220 -0.00061
Os35 0.00065 0.00050 0.00051
Os36 -0.04877 -0.00042 -0.04193
Os37 0.00278 0.00253 0.00430
Os38 0.04971 0.00030 -0.02500
Os39 0.00925 -0.00040 -0.04826
Os40 0.00012 -0.00216 -0.00022

Os9 moved by 0.01499 -0.00058 0.00000; energy -623409.057998
Pd1 -0.00040 0.00101 -0.00010
Pd2 0.03577 -0.00386 0.01885
Pd3 0.00535 -0.00054 -0.00040
Pd4 -0.00042 -0.00438 -0.00021
Pd5 0.00016 -0.00324 0.00001
Pd6 0.00032 0.00187 0.00003
Pd7 -0.00041 0.00246 -0.00005
Pd8 0.04449 0.00125 -0.01944
Pd9 -0.00096 -0.00078 0.00085
Pd10 0.00010 0.00305 -0.00023
Pd11 0.00006 -0.00348 -0.00012
Pd12 0.00018 0.00155 -0.00020
Pd13 0.00302 -0.00134 -0.00354
Pd14 -0.00030 -0.00170 -0.00014
Pd15 -0.00021 0.00050 -0.00008
Pd16 0.00028 0.00244 -0.00003
Pd17 0.00051 -0.00070 0.00023
Pd18 0.00028 -0.00076 0.00015
Pd19 -0.00149 0.00449 0.00626
Pd20 0.00080 -0.00101 0.00328
Pd21 0.00055 0.00165 0.00014
Pd22 0.00051 -0.00174 0.00025
Pd23 0.00010 0.00363 0.00024
Pd24 -0.00028 -0.00325 0.00015
Os1 -0.00184 0.00078 0.00021
Os2 -0.00029 -0.00063 0.00047
Os3 -0.00063 -0.00015 0.00005
Os4 0.00370 -0.00092 0.00089
Os5 0.09343 0.00149 0.06331
Os6 -0.00073 -0.00171 -0.00034
Os7 -0.00041 0.00071 0.00016
Os8 0.01397 -0.00013 0.00315
Os9 -0.24642 0.00625 -0.03264
Os10 -0.00036 0.00200 0.00002
Os11 0.00188 -0.00233 0.00058
Os12 -0.00048 -0.00160 -0.00083
Os13 0.00015 0.00067 0.00027
Os14 -0.00050 0.00096 -0.00052
Os15 0.00775 0.00287 0.00817
Os16 -0.00358 0.00052 -0.00046
Os17 0.00511 -0.00139 0.00060
Os18 0.00455 -0.00305 0.00274
Os19 -0.00131 0.00024 -0.01401
Os20 0.00073 -0.00191 0.00017
Os21 -0.00002 0.00122 0.00020
Os22 0.00018 -0.00163 -0.00009
Os23 0.00083 0.00410 0.00010
Os24 -0.00027 0.00374 -0.00016
Os25 -0.00031 0.00241 -0.00018
Os26 0.00291 -0.00164 -0.00206
Os27 0.00003 -0.00033 0.00037
Os28 0.00024 -0.00028 0.00002
Os29 0.00143 -0.00634 0.00158
Os30 -0.00132 -0.00089 -0.00149
Os31 -0.00009 -0.00139 -0.00076
Os32 -0.00230 0.00332 0.00003
Os33 -0.00044 -0.00389 -0.00007
Os34 0.00005 0.00232 0.00003
Os35 0.00070 0.00046 -0.00040
Os36 0.02215 -0.00125 -0.03246
Os37 -0.00407 0.00245 -0.00098
Os38 0.01113 0.00016 0.00079
Os39 0.00728 -0.00022 -0.00287
Os40 -0.00084 -0.00212 0.00048

Os9 moved by -0.01499 0.00058 0.00000; energy -623409.057832
Pd1 0.00042 0.00108 0.00000
Pd2 -0.03360 -0.00286 -0.01762
Pd3 -0.00519 -0.00053 0.00043
Pd4 0.00044 -0.00448 0.00007
Pd5 0.00026 -0.00334 0.00002
Pd6 -0.00004 0.00192 -0.00017
Pd7 0.00041 0.00237 0.00002
Pd8 -0.04229 0.00160 0.01794
Pd9 0.00096 -0.00072 -0.00076
Pd10 -0.00027 0.00295 0.00037
Pd11 -0.00015 -0.00340 -0.00009
Pd12 -0.00021 0.00145 0.00032
Pd13 -0.00256 -0.00144 0.00307
Pd14 0.00038 -0.00164 0.00017
Pd15 0.00008 0.00070 0.00007
Pd16 -0.00001 0.00240 -0.00002
Pd17 -0.00004 -0.00060 0.00018
Pd18 -0.00020 -0.00069 -0.00016
Pd19 0.00167 0.00564 -0.00739
Pd20 -0.00084 -0.00108 -0.00298
Pd21 -0.00059 0.00155 -0.00008
Pd22 -0.00056 -0.00177 -0.00022
Pd23 -0.00022 0.00372 0.00003
Pd24 0.00016 -0.00328 -0.00016
Os1 0.00220 0.00072 -0.00003
Os2 0.00053 -0.00070 -0.00006
Os3 0.00044 -0.00014 0.00003
Os4 -0.00334 -0.00076 -0.00060
Os5 -0.10092 0.00690 -0.06746
Os6 0.00089 -0.00165 0.00046
Os7 0.00042 0.00054 0.00006
Os8 -0.01440 0.00012 -0.00298
Os9 0.25336 -0.00539 0.03496
Os10 0.00004 0.00197 -0.00007
Os11 -0.00161 -0.00220 -0.00077
Os12 0.00069 -0.00140 0.00013
Os13 -0.00032 0.00068 -0.00046
Os14 0.00029 0.00096 0.00063
Os15 -0.00751 0.00256 -0.00787
Os16 0.00398 0.00067 0.00052
Os17 -0.00444 -0.00144 -0.00059
Os18 -0.00394 -0.00304 -0.00300
Os19 0.00166 0.00189 0.01406
Os20 -0.00094 -0.00187 -0.00042
Os21 -0.00070 0.00119 0.00026
Os22 -0.00038 -0.00174 0.00016
Os23 -0.00095 0.00397 0.00026
Os24 0.00037 0.00372 -0.00007
Os25 0.00033 0.00255 -0.00025
Os26 -0.00359 -0.00162 0.00199
Os27 -0.00007 -0.00028 -0.00049
Os28 -0.00082 -0.00046 -0.00001
Os29 -0.00143 -0.00639 -0.00150
Os30 0.00072 0.00053 0.00236
Os31 0.00001 -0.00165 0.00047
Os32 0.00223 0.00336 -0.00005
Os33 0.00072 -0.00380 0.00010
Os34 -0.00023 0.00214 0.00010
Os35 -0.00109 0.00043 0.00024
Os36 -0.02558 0.00017 0.03432
Os37 0.00335 0.00250 0.00098
Os38 -0.01082 0.00016 -0.00081
Os39 -0.00787 -0.00067 0.00259
Os40 0.00073 -0.00207 -0.00024

Os9 moved by -0.00167 0.00000 0.01491; energy -623409.058040
Pd1 -0.00020 0.00103 -0.00002
Pd2 0.01716 -0.00328 0.00406
Pd3 -0.00202 -0.00052 0.00042
Pd4 -0.00015 -0.00441 -0.00012
Pd5 0.00015 -0.00325 -0.00023
Pd6 0.00025 0.00182 -0.00044
Pd7 0.00069 0.00238 0.00020
Pd8 -0.01691 0.00133 0.00292
Pd9 0.00070 -0.00084 -0.00016
Pd10 -0.00002 0.00299 0.00004
Pd11 0.00009 -0.00350 0.00001
Pd12 -0.00105 0.00157 0.00003
Pd13 -0.00097 -0.00137 0.00298
Pd14 0.00028 -0.00165 -0.00054
Pd15 0.00008 0.00064 -0.00008
Pd16 0.00010 0.00241 -0.00024
Pd17 0.00031 -0.00072 0.00007
Pd18 0.00064 -0.00077 0.00030
Pd19 -0.00595 0.00511 0.03743
Pd20 0.00139 -0.00098 0.00376
Pd21 0.00018 0.00160 0.00041
Pd22 -0.00009 -0.00177 0.00076
Pd23 -0.00011 0.00366 0.00027
Pd24 -0.00024 -0.00319 0.00024
Os1 -0.00054 0.00083 0.00079
Os2 0.00052 -0.00068 -0.00015
Os3 -0.00038 -0.00009 0.00020
Os4 0.00085 -0.00085 0.00040
Os5 0.02175 0.00411 0.02234
Os6 0.00152 -0.00183 0.00060
Os7 -0.00108 0.00071 -0.00082
Os8 0.00824 0.00011 -0.00336
Os9 -0.00547 0.00048 -0.21555
Os10 -0.00065 0.00210 -0.00010
Os11 0.00129 -0.00227 -0.00082
Os12 -0.00006 -0.00146 -0.00039
Os13 0.00007 0.00060 -0.00020
Os14 -0.00194 0.00091 0.00072
Os15 0.00737 0.00269 0.01731
Os16 -0.00030 0.00070 0.00097
Os17 0.00282 -0.00140 0.00083
Os18 0.00054 -0.00313 -0.00037
Os19 0.00865 0.00131 0.06016
Os20 -0.00008 -0.00188 -0.00035
Os21 -0.00051 0.00123 0.00040
Os22 -0.00128 -0.00174 0.00091
Os23 -0.00011 0.00397 0.00072
Os24 -0.00013 0.00379 -0.00009
Os25 0.00061 0.00249 -0.00012
Os26 -0.01001 -0.00175 0.00711
Os27 -0.00034 -0.00041 -0.00028
Os28 0.00229 -0.00039 -0.00110
Os29 0.00081 -0.00631 -0.00192
Os30 -0.00252 -0.00035 0.04438
Os31 -0.00017 -0.00146 -0.00019
Os32 0.00055 0.00333 0.00012
Os33 -0.00047 -0.00390 0.00026
Os34 0.00031 0.00219 -0.00029
Os35 0.00061 0.00042 0.00045
Os36 -0.01412 -0.00053 0.01489
Os37 -0.00218 0.00260 -0.00025
Os38 -0.00083 0.00013 -0.00120
Os39 -0.01086 -0.00048 0.00207
Os40 0.00090 -0.00208 -0.00018

Os9 moved by 0.00167 0.00000 -0.01491; energy -623409.058304
Pd1 0.00021 0.00106 -0.00011
Pd2 -0.01760 -0.00335 -0.00428
Pd3 0.00204 -0.00056 -0.00041
Pd4 0.00019 -0.00445 -0.00001
Pd5 0.00028 -0.00333 0.00025
Pd6 0.00003 0.00198 0.00029
Pd7 -0.00066 0.00244 -0.00022
Pd8 0.01740 0.00151 -0.00361
Pd9 -0.00061 -0.00066 0.00021
Pd10 -0.00015 0.00301 0.00012
Pd11 -0.00018 -0.00338 -0.00022
Pd12 0.00099 0.00144 0.00010
Pd13 0.00139 -0.00141 -0.00341
Pd14 -0.00021 -0.00169 0.00056
Pd15 -0.00020 0.00056 0.00006
Pd16 0.00015 0.00243 0.00020
Pd17 0.00017 -0.00059 0.00034
Pd18 -0.00056 -0.00069 -0.00032
Pd19 0.00588 0.00500 -0.03448
Pd20 -0.00149 -0.00110 -0.00349
Pd21 -0.00029 0.00159 -0.00040
Pd22 0.00004 -0.00173 -0.00073
Pd23 -0.00003 0.00368 -0.00001
Pd24 0.00013 -0.00334 -0.00026
Os1 0.00087 0.00067 -0.00061
Os2 -0.00028 -0.00064 0.00055
Os3 0.00024 -0.00019 -0.00012
Os4 -0.00053 -0.00082 -0.00012
Os5 -0.02138 0.00401 -0.02194
Os6 -0.00132 -0.00154 -0.00054
Os7 0.00108 0.00053 0.00112
Os8 -0.00858 -0.00011 0.00359
Os9 0.00603 0.00063 0.22003
Os10 0.00035 0.00187 0.00003
Os11 -0.00115 -0.00226 0.00061
Os12 0.00021 -0.00155 -0.00032
Os13 -0.00023 0.00076 0.00003
Os14 0.00179 0.00101 -0.00057
Os15 -0.00747 0.00273 -0.01746
Os16 0.00078 0.00049 -0.00088
Os17 -0.00209 -0.00143 -0.00081
Os18 0.00004 -0.00296 0.00015
Os19 -0.00672 0.00079 -0.06826
Os20 -0.00019 -0.00191 0.00010
Os21 -0.00023 0.00118 0.00005
Os22 0.00106 -0.00162 -0.00084
Os23 -0.00004 0.00409 -0.00035
Os24 0.00021 0.00368 -0.00014
Os25 -0.00057 0.00247 -0.00032
Os26 0.00921 -0.00151 -0.00679
Os27 0.00024 -0.00020 0.00019
Os28 -0.00275 -0.00035 0.00103
Os29 -0.00077 -0.00641 0.00195
Os30 0.00177 0.00001 -0.04359
Os31 0.00009 -0.00158 -0.00009
Os32 -0.00063 0.00335 -0.00016
Os33 0.00076 -0.00378 -0.00021
Os34 -0.00051 0.00225 0.00042
Os35 -0.00099 0.00046 -0.00059
Os36 0.01292 -0.00056 -0.01492
Os37 0.00159 0.00236 0.00024
Os38 0.00091 0.00020 0.00114
Os39 0.01029 -0.00042 -0.00219
Os40 -0.00094 -0.00211 0.00042

Os10 moved by 0.01499 -0.00058 0.00000; energy -623409.057447
Pd1 0.00036 0.00114 0.00012
Pd2 0.00016 -0.00332 -0.00011
Pd3 -0.00008 -0.00072 0.00006
Pd4 -0.00047 -0.00435 0.00027
Pd5 0.00556 -0.00331 0.00365
Pd6 0.08194 0.00052 -0.01933
Pd7 0.00027 0.00243 -0.00010
Pd8 -0.00009 0.00150 -0.00005
Pd9 0.00010 -0.00061 0.00016
Pd10 -0.00014 0.00299 0.00010
Pd11 0.00228 -0.00344 0.00241
Pd12 0.00004 0.00147 0.00035
Pd13 0.00010 -0.00147 0.00005
Pd14 0.00016 -0.00167 -0.00025
Pd15 0.00110 0.00057 -0.00033
Pd16 0.00024 0.00238 0.00022
Pd17 0.00263 -0.00058 0.00134
Pd18 0.00014 -0.00072 0.00029
Pd19 0.00043 0.00501 -0.00017
Pd20 0.00011 -0.00110 0.00015
Pd21 -0.00017 0.00164 0.00003
Pd22 -0.00013 -0.00177 -0.00081
Pd23 0.00025 0.00361 0.00019
Pd24 0.00211 -0.00319 -0.00329
Os1 0.00039 0.00068 0.00095
Os2 0.00118 -0.00073 0.00003
Os3 0.00202 -0.00014 0.00074
Os4 0.00138 -0.00081 -0.00075
Os5 0.00098 0.00387 0.00007
Os6 -0.00015 -0.00166 -0.00083
Os7 -0.00010 0.00059 0.00071
Os8 -0.00102 0.00009 -0.00016
Os9 -0.00036 0.00060 -0.00071
Os10 -0.30947 0.01038 -0.00481
Os11 -0.00370 -0.00222 0.00003
Os12 0.00400 -0.00126 0.00666
Os13 0.00155 0.00064 0.00240
Os14 0.00596 0.00092 0.00073
Os15 0.00005 0.00270 0.00040
Os16 0.00211 0.00057 0.00053
Os17 0.00009 -0.00140 0.00007
Os18 0.00012 -0.00311 -0.00002
Os19 0.00015 0.00106 -0.00003
Os20 -0.00805 -0.00255 0.00781
Os21 0.02519 0.00059 0.02521
Os22 0.00018 -0.00171 -0.00085
Os23 0.08855 0.00053 0.05548
Os24 0.01114 0.00371 -0.00300
Os25 -0.00026 0.00255 0.00050
Os26 -0.00041 -0.00154 0.00025
Os27 -0.00207 -0.00027 -0.00019
Os28 0.00365 -0.00044 0.00084
Os29 -0.00118 -0.00633 -0.00010
Os30 -0.00038 -0.00011 -0.00025
Os31 0.00282 -0.00276 -0.00713
Os32 -0.00364 0.00336 -0.00172
Os33 0.07078 -0.00455 -0.05200
Os34 0.00377 0.00218 -0.00033
Os35 0.01029 0.00045 0.00055
Os36 -0.00027 -0.00050 0.00008
Os37 -0.00226 0.00249 0.00053
Os38 0.00057 0.00014 -0.00064
Os39 -0.00003 -0.00040 0.00027
Os40 -0.00043 -0.00261 -0.01631

Os10 moved by -0.01499 0.00058 0.00000; energy -623409.057535
Pd1 -0.00033 0.00095 -0.00024
Pd2 -0.00031 -0.00330 0.00009
Pd3 -0.00001 -0.00036 -0.00004
Pd4 0.00054 -0.00451 -0.00040
Pd5 -0.00541 -0.00326 -0.00377
Pd6 -0.08684 0.00346 0.02069
Pd7 -0.00029 0.00240 0.00009
Pd8 -0.00014 0.00134 -0.00010
Pd9 -0.00005 -0.00088 -0.00010
Pd10 -0.00005 0.00301 0.00006
Pd11 -0.00245 -0.00344 -0.00269
Pd12 -0.00005 0.00153 -0.00023
Pd13 0.00027 -0.00131 -0.00040
Pd14 -0.00010 -0.00167 0.00026
Pd15 -0.00123 0.00064 0.00032
Pd16 0.00002 0.00247 -0.00027
Pd17 -0.00215 -0.00073 -0.00104
Pd18 -0.00006 -0.00074 -0.00032
Pd19 -0.00023 0.00511 -0.00015
Pd20 -0.00022 -0.00098 0.00006
Pd21 0.00014 0.00154 0.00000
Pd22 0.00005 -0.00174 0.00086
Pd23 -0.00052 0.00374 0.00006
Pd24 -0.00228 -0.00334 0.00336
Os1 0.00002 0.00082 -0.00077
Os2 -0.00083 -0.00059 0.00025
Os3 -0.00218 -0.00016 -0.00063
Os4 -0.00117 -0.00087 0.00100
Os5 -0.00055 0.00424 -0.00008
Os6 0.00036 -0.00170 0.00094
Os7 0.00004 0.00065 -0.00048
Os8 0.00090 -0.00009 0.00036
Os9 0.00003 0.00050 0.00034
Os10 0.30371 -0.00632 0.00379
Os11 0.00397 -0.00231 -0.00024
Os12 -0.00382 -0.00177 -0.00742
Os13 -0.00137 0.00072 -0.00239
Os14 -0.00643 0.00100 -0.00059
Os15 0.00015 0.00273 -0.00004
Os16 -0.00161 0.00062 -0.00043
Os17 0.00045 -0.00142 -0.00005
Os18 0.00069 -0.00299 -0.00017
Os19 0.00058 0.00104 0.00010
Os20 0.00731 -0.00127 -0.00715
Os21 -0.02807 0.00185 -0.02663
Os22 -0.00041 -0.00166 0.00090
Os23 -0.08086 0.00726 -0.05126
Os24 -0.01091 0.00376 0.00272
Os25 0.00020 0.00242 -0.00097
Os26 -0.00012 -0.00173 -0.00030
Os27 0.00210 -0.00033 0.00007
Os28 -0.00432 -0.00031 -0.00103
Os29 0.00129 -0.00639 0.00020
Os30 -0.00014 -0.00023 0.00091
Os31 -0.00281 -0.00027 0.00698
Os32 0.00385 0.00333 0.00170
Os33 -0.06529 -0.00316 0.04960
Os34 -0.00359 0.00228 0.00050
Os35 -0.01101 0.00043 -0.00064
Os36 0.00032 -0.00059 -0.00051
Os37 0.00168 0.00247 -0.00058
Os38 -0.00072 0.00018 0.00062
Os39 -0.00027 -0.00050 -0.00042
Os40 0.00054 -0.00158 0.01570

Os10 moved by -0.00167 0.00000 0.01491; energy -623409.057938
Pd1 0.00016 0.00108 0.00009
Pd2 0.00008 -0.00341 -0.00013
Pd3 -0.00016 -0.00049 -0.00005
Pd4 0.00011 -0.00457 -0.00058
Pd5 -0.00370 -0.00338 0.00180
Pd6 -0.03747 0.00193 0.00532
Pd7 0.00008 0.00236 0.00009
Pd8 -0.00030 0.00134 -0.00006
Pd9 0.00010 -0.00083 0.00001
Pd10 -0.00069 0.00310 0.00004
Pd11 0.00424 -0.00339 0.00447
Pd12 0.00005 0.00150 0.00008
Pd13 0.00036 -0.00143 -0.00021
Pd14 -0.00027 -0.00169 -0.00001
Pd15 0.00082 0.00058 0.00012
Pd16 0.00018 0.00244 -0.00127
Pd17 0.00153 -0.00069 0.00199
Pd18 -0.00022 -0.00081 -0.00006
Pd19 0.00014 0.00515 -0.00060
Pd20 -0.00012 -0.00098 0.00013
Pd21 -0.00001 0.00170 0.00010
Pd22 -0.00038 -0.00167 0.00044
Pd23 -0.00244 0.00369 -0.00023
Pd24 -0.00446 -0.00325 0.00472
Os1 0.00018 0.00068 -0.00038
Os2 -0.00392 -0.00071 0.00195
Os3 0.00020 -0.00019 0.00002
Os4 -0.00134 -0.00080 0.00045
Os5 -0.00015 0.00405 0.00021
Os6 -0.00006 -0.00173 0.00131
Os7 -0.00079 0.00055 -0.00059
Os8 -0.00036 -0.00007 0.00004
Os9 -0.00009 0.00083 -0.00019
Os10 0.02926 0.00171 -0.25284
Os11 -0.00100 -0.00235 0.00092
Os12 0.00937 -0.00157 0.01352
Os13 0.00565 0.00063 0.00101
Os14 0.00144 0.00097 -0.00023
Os15 0.00002 0.00264 0.00007
Os16 0.00128 0.00070 -0.00006
Os17 -0.00026 -0.00140 0.00084
Os18 0.00060 -0.00308 -0.00022
Os19 0.00096 0.00108 -0.00038
Os20 -0.01092 -0.00178 0.03011
Os21 0.04403 0.00124 0.02639
Os22 -0.00053 -0.00170 0.00093
Os23 0.02884 0.00404 0.02084
Os24 0.00241 0.00370 0.00408
Os25 0.00195 0.00252 0.00003
Os26 -0.00009 -0.00160 -0.00005
Os27 0.00032 -0.00026 -0.00017
Os28 -0.00078 -0.00042 0.00012
Os29 -0.00011 -0.00626 -0.00028
Os30 -0.00090 -0.00028 0.00024
Os31 -0.01013 -0.00159 0.06833
Os32 -0.00077 0.00339 -0.00046
Os33 -0.05231 -0.00377 0.03242
Os34 -0.00409 0.00236 -0.00321
Os35 -0.00117 0.00039 -0.00108
Os36 0.00075 -0.00067 -0.00011
Os37 -0.00021 0.00244 0.00046
Os38 0.00100 0.00023 0.00072
Os39 -0.00002 -0.00034 0.00010
Os40 0.00414 -0.00188 0.03893

Os10 moved by 0.00167 0.00000 -0.01491; energy -623409.057839
Pd1 -0.00011 0.00100 -0.00019
Pd2 -0.00022 -0.00322 0.00012
Pd3 0.00009 -0.00058 0.00007
Pd4 -0.00005 -0.00428 0.00044
Pd5 0.00422 -0.00319 -0.00177
Pd6 0.03682 0.00187 -0.00540
Pd7 -0.00011 0.00246 -0.00012
Pd8 0.00007 0.00151 -0.00009
Pd9 -0.00007 -0.00067 0.00005
Pd10 0.00054 0.00290 0.00013
Pd11 -0.00438 -0.00349 -0.00478
Pd12 -0.00006 0.00150 0.00002
Pd13 0.00001 -0.00136 -0.00014
Pd14 0.00032 -0.00164 0.00004
Pd15 -0.00097 0.00062 -0.00010
Pd16 0.00005 0.00241 0.00124
Pd17 -0.00125 -0.00062 -0.00192
Pd18 0.00028 -0.00064 0.00003
Pd19 0.00007 0.00496 0.00027
Pd20 0.00002 -0.00110 0.00008
Pd21 -0.00002 0.00148 -0.00005
Pd22 0.00033 -0.00185 -0.00041
Pd23 0.00212 0.00365 0.00049
Pd24 0.00436 -0.00329 -0.00466
Os1 0.00030 0.00082 0.00058
Os2 0.00451 -0.00061 -0.00207
Os3 -0.00036 -0.00010 0.00010
Os4 0.00148 -0.00087 -0.00023
Os5 0.00062 0.00406 -0.00023
Os6 0.00029 -0.00162 -0.00122
Os7 0.00071 0.00069 0.00087
Os8 0.00022 0.00007 0.00020
Os9 -0.00025 0.00027 -0.00019
Os10 -0.03049 0.00223 0.25265
Os11 0.00118 -0.00218 -0.00107
Os12 -0.00888 -0.00144 -0.01367
Os13 -0.00588 0.00072 -0.00134
Os14 -0.00174 0.00095 0.00037
Os15 0.00022 0.00278 0.00031
Os16 -0.00064 0.00050 0.00015
Os17 0.00073 -0.00143 -0.00081
Os18 0.00019 -0.00301 0.00000
Os19 -0.00029 0.00103 0.00043
Os20 0.01111 -0.00200 -0.03501
Os21 -0.04631 0.00118 -0.02637
Os22 0.00036 -0.00167 -0.00083
Os23 -0.02746 0.00402 -0.02013
Os24 -0.00272 0.00376 -0.00448
Os25 -0.00193 0.00245 -0.00058
Os26 -0.00035 -0.00166 0.00009
Os27 -0.00031 -0.00034 0.00003
Os28 0.00017 -0.00032 -0.00023
Os29 0.00011 -0.00647 0.00036
Os30 0.00030 -0.00006 0.00034
Os31 0.01007 -0.00144 -0.06907
Os32 0.00079 0.00329 0.00041
Os33 0.05516 -0.00390 -0.03257
Os34 0.00412 0.00207 0.00330
Os35 0.00065 0.00049 0.00096
Os36 -0.00071 -0.00043 -0.00033
Os37 -0.00036 0.00252 -0.00045
Os38 -0.00119 0.00009 -0.00080
Os39 -0.00022 -0.00056 -0.00024
Os40 -0.00526 -0.00229 -0.03256

Os11 moved by 0.01499 -0.00058 0.00000; energy -623409.057495
Pd1 0.00002 0.00100 0.00007
Pd2 -0.00010 -0.00332 0.00023
Pd3 0.00016 -0.00047 0.00005
Pd4 0.00005 -0.00443 -0.00021
Pd5 0.00023 -0.00330 -0.00023
Pd6 -0.00067 0.00190 0.00013
Pd7 0.00000 0.00240 -0.00008
Pd8 0.00020 0.00143 0.00031
Pd9 -0.00005 -0.00079 0.00025
Pd10 -0.00001 0.00299 0.00011
Pd11 0.00002 -0.00347 -0.00010
Pd12 -0.00017 0.00148 -0.00002
Pd13 0.00044 -0.00138 -0.00079
Pd14 0.00004 -0.00166 0.00004
Pd15 -0.00027 0.00067 -0.00012
Pd16 -0.00016 0.00249 0.00026
Pd17 0.00098 -0.00069 -0.00004
Pd18 0.00003 -0.00070 0.00006
Pd19 -0.00014 0.00507 -0.00022
Pd20 0.00023 -0.00106 0.00023
Pd21 0.00019 0.00158 -0.00034
Pd22 0.00001 -0.00179 0.00017
Pd23 0.00019 0.00369 -0.00012
Pd24 -0.00165 -0.00333 -0.00023
Os1 0.00495 -0.00020 -0.00763
Os2 0.00551 -0.00068 0.00197
Os3 0.00151 -0.00010 -0.00242
Os4 0.00925 -0.00070 -0.00851
Os5 -0.00380 0.00414 -0.00100
Os6 0.00620 -0.00145 0.00853
Os7 -0.00016 0.00066 0.00391
Os8 0.00706 -0.00003 0.00064
Os9 0.00156 0.00051 0.00123
Os10 -0.00403 0.00202 -0.00153
Os11 -0.31523 0.00663 0.00024
Os12 0.00135 -0.00137 0.00001
Os13 0.01241 0.00049 0.00628
Os14 0.07258 -0.00155 -0.03407
Os15 0.00124 0.00278 0.00001
Os16 0.06541 -0.00206 0.04953
Os17 0.01332 -0.00153 -0.00538
Os18 0.00038 -0.00313 0.00137
Os19 -0.00332 0.00093 -0.00087
Os20 -0.00065 -0.00188 0.00008
Os21 0.00017 0.00124 0.00084
Os22 0.00546 -0.00258 -0.00519
Os23 0.01278 0.00406 -0.00012
Os24 -0.00018 0.00375 -0.00076
Os25 0.03014 0.00192 0.04496
Os26 -0.00426 -0.00177 -0.00222
Os27 0.05970 -0.00087 -0.04832
Os28 0.00021 -0.00042 -0.00012
Os29 0.01202 -0.00619 0.00137
Os30 -0.00060 -0.00006 0.00153
Os31 -0.00201 -0.00152 -0.00267
Os32 0.00415 0.00232 -0.00513
Os33 0.00042 -0.00386 0.00097
Os34 0.00299 0.00229 -0.00172
Os35 -0.00029 0.00038 0.00175
Os36 0.00000 -0.00058 0.00125
Os37 -0.00103 0.00244 -0.00174
Os38 0.00268 0.00013 0.00132
Os39 0.00154 -0.00040 -0.00090
Os40 0.00102 -0.00207 0.00309

Os11 moved by -0.01499 0.00058 0.00000; energy -623409.057365
Pd1 0.00002 0.00109 -0.00019
Pd2 -0.00004 -0.00331 -0.00026
Pd3 -0.00025 -0.00061 -0.00001
Pd4 -0.00001 -0.00443 0.00006
Pd5 0.00020 -0.00328 0.00025
Pd6 0.00097 0.00190 -0.00028
Pd7 -0.00001 0.00242 0.00007
Pd8 -0.00041 0.00142 -0.00047
Pd9 0.00009 -0.00070 -0.00021
Pd10 -0.00017 0.00302 0.00006
Pd11 -0.00011 -0.00341 -0.00012
Pd12 0.00016 0.00152 0.00014
Pd13 -0.00009 -0.00140 0.00045
Pd14 0.00002 -0.00167 -0.00002
Pd15 0.00015 0.00054 0.00011
Pd16 0.00042 0.00235 -0.00029
Pd17 -0.00048 -0.00061 0.00046
Pd18 0.00004 -0.00076 -0.00008
Pd19 0.00037 0.00505 -0.00012
Pd20 -0.00035 -0.00103 -0.00001
Pd21 -0.00022 0.00161 0.00038
Pd22 -0.00008 -0.00172 -0.00014
Pd23 -0.00033 0.00366 0.00038
Pd24 0.00155 -0.00320 0.00021
Os1 -0.00439 0.00171 0.00641
Os2 -0.00524 -0.00064 -0.00159
Os3 -0.00158 -0.00019 0.00252
Os4 -0.00933 -0.00096 0.00882
Os5 0.00431 0.00397 0.00098
Os6 -0.00570 -0.00192 -0.00841
Os7 0.00003 0.00059 -0.00357
Os8 -0.00718 0.00003 -0.00045
Os9 -0.00193 0.00060 -0.00161
Os10 0.00365 0.00194 0.00152
Os11 0.31509 -0.01117 -0.00054
Os12 -0.00120 -0.00164 -0.00066
Os13 -0.01289 0.00086 -0.00656
Os14 -0.08094 0.00372 0.03633
Os15 -0.00093 0.00265 0.00038
Os16 -0.05822 0.00301 -0.04634
Os17 -0.01265 -0.00128 0.00538
Os18 0.00031 -0.00296 -0.00163
Os19 0.00400 0.00117 0.00089
Os20 0.00034 -0.00191 -0.00040
Os21 -0.00089 0.00117 -0.00036
Os22 -0.00588 -0.00081 0.00584
Os23 -0.01282 0.00400 0.00049
Os24 0.00003 0.00370 0.00046
Os25 -0.03268 0.00308 -0.04772
Os26 0.00384 -0.00150 0.00222
Os27 -0.05507 0.00022 0.04588
Os28 -0.00058 -0.00032 -0.00004
Os29 -0.01211 -0.00654 -0.00119
Os30 0.00004 -0.00028 -0.00092
Os31 0.00191 -0.00151 0.00245
Os32 -0.00425 0.00436 0.00530
Os33 -0.00017 -0.00382 -0.00097
Os34 -0.00320 0.00216 0.00190
Os35 -0.00011 0.00050 -0.00172
Os36 -0.00001 -0.00051 -0.00168
Os37 0.00059 0.00253 0.00175
Os38 -0.00272 0.00019 -0.00132
Os39 -0.00186 -0.00049 0.00071
Os40 -0.00106 -0.00212 -0.00292

Os11 moved by -0.00167 0.00000 0.01491; energy -623409.057487
Pd1 0.00000 0.00097 -0.00003
Pd2 -0.00023 -0.00321 -0.00012
Pd3 0.00012 -0.00053 0.00008
Pd4 0.00004 -0.00435 -0.00021
Pd5 0.00011 -0.00323 -0.00014
Pd6 -0.00018 0.00188 -0.00017
Pd7 -0.00001 0.00241 0.00005
Pd8 -0.00022 0.00137 0.00000
Pd9 -0.00004 -0.00078 0.00002
Pd10 -0.00005 0.00295 0.00017
Pd11 -0.00013 -0.00350 -0.00029
Pd12 0.00000 0.00149 0.00001
Pd13 0.00009 -0.00139 0.00007
Pd14 0.00005 -0.00165 0.00004
Pd15 -0.00011 0.00068 0.00006
Pd16 0.00020 0.00245 -0.00009
Pd17 0.00003 -0.00064 0.00026
Pd18 0.00010 -0.00067 0.00001
Pd19 -0.00017 0.00503 0.00000
Pd20 0.00009 -0.00106 0.00010
Pd21 -0.00007 0.00153 -0.00008
Pd22 -0.00003 -0.00179 -0.00008
Pd23 -0.00004 0.00369 0.00033
Pd24 -0.00023 -0.00325 0.00019
Os1 -0.00388 0.00084 0.05014
Os2 -0.00005 -0.00054 -0.00130
Os3 -0.00088 -0.00022 -0.00275
Os4 -0.00931 -0.00078 0.01033
Os5 0.00100 0.00404 0.00039
Os6 0.00872 -0.00180 0.01171
Os7 -0.00017 0.00054 -0.00306
Os8 -0.00074 -0.00008 -0.00111
Os9 0.00030 0.00049 -0.00097
Os10 0.00039 0.00188 0.00117
Os11 0.03535 -0.00222 -0.31577
Os12 -0.00139 -0.00162 -0.00016
Os13 -0.00429 0.00084 0.00189
Os14 -0.04490 0.00083 0.02610
Os15 0.00061 0.00270 0.00010
Os16 0.04163 0.00068 0.03698
Os17 0.00342 -0.00129 0.00426
Os18 0.00088 -0.00299 0.00053
Os19 0.00024 0.00108 0.00089
Os20 0.00070 -0.00191 -0.00112
Os21 -0.00017 0.00122 0.00084
Os22 -0.00481 -0.00154 0.04496
Os23 0.00001 0.00403 -0.00089
Os24 0.00458 0.00359 -0.00292
Os25 0.04173 0.00252 0.03768
Os26 -0.00041 -0.00168 0.00037
Os27 -0.05281 -0.00031 0.02888
Os28 -0.00323 -0.00038 -0.00309
Os29 0.00052 -0.00642 -0.00180
Os30 -0.00077 -0.00013 -0.00016
Os31 -0.00012 -0.00158 0.00014
Os32 -0.00819 0.00328 0.06464
Os33 0.00063 -0.00381 0.00181
Os34 0.00085 0.00229 0.00131
Os35 0.00064 0.00036 0.00398
Os36 -0.00073 -0.00049 -0.00042
Os37 -0.00188 0.00248 0.00391
Os38 -0.00224 0.00017 0.00176
Os39 0.00003 -0.00042 0.00040
Os40 -0.00058 -0.00206 0.00016

Os11 moved by 0.00167 0.00000 -0.01491; energy -623409.057336
Pd1 0.00004 0.00112 -0.00008
Pd2 0.00007 -0.00342 0.00010
Pd3 -0.00021 -0.00054 -0.00006
Pd4 0.00001 -0.00452 0.00006
Pd5 0.00033 -0.00335 0.00018
Pd6 0.00050 0.00192 0.00002
Pd7 -0.00001 0.00241 -0.00006
Pd8 -0.00001 0.00147 -0.00015
Pd9 0.00008 -0.00071 0.00003
Pd10 -0.00013 0.00305 -0.00001
Pd11 0.00004 -0.00338 0.00006
Pd12 -0.00002 0.00152 0.00011
Pd13 0.00028 -0.00140 -0.00041
Pd14 0.00000 -0.00169 -0.00001
Pd15 -0.00001 0.00052 -0.00007
Pd16 0.00007 0.00240 0.00005
Pd17 0.00046 -0.00066 0.00014
Pd18 -0.00003 -0.00078 -0.00003
Pd19 0.00038 0.00508 -0.00033
Pd20 -0.00020 -0.00102 0.00012
Pd21 0.00006 0.00166 0.00012
Pd22 -0.00004 -0.00172 0.00011
Pd23 -0.00010 0.00365 -0.00007
Pd24 0.00014 -0.00328 -0.00017
Os1 0.00372 0.00066 -0.04475
Os2 0.00026 -0.00079 0.00160
Os3 0.00123 -0.00007 0.00274
Os4 0.00908 -0.00090 -0.00962
Os5 -0.00038 0.00407 -0.00035
Os6 -0.00813 -0.00155 -0.01100
Os7 -0.00040 0.00070 0.00308
Os8 0.00060 0.00008 0.00138
Os9 -0.00065 0.00061 0.00063
Os10 -0.00073 0.00209 -0.00119
Os11 -0.03562 -0.00231 0.31682
Os12 0.00154 -0.00138 -0.00067
Os13 0.00473 0.00051 -0.00207
Os14 0.04235 0.00110 -0.02602
Os15 -0.00027 0.00272 0.00025
Os16 -0.03850 0.00053 -0.03635
Os17 -0.00363 -0.00153 -0.00443
Os18 -0.00003 -0.00310 -0.00084
Os19 0.00036 0.00102 -0.00085
Os20 -0.00102 -0.00188 0.00080
Os21 -0.00054 0.00119 -0.00037
Os22 0.00511 -0.00183 -0.05069
Os23 -0.00023 0.00402 0.00133
Os24 -0.00440 0.00388 0.00274
Os25 -0.04340 0.00244 -0.03873
Os26 -0.00005 -0.00158 -0.00034
Os27 0.05484 -0.00030 -0.02922
Os28 0.00260 -0.00036 0.00294
Os29 -0.00051 -0.00631 0.00193
Os30 0.00016 -0.00021 0.00074
Os31 -0.00007 -0.00146 -0.00031
Os32 0.00814 0.00340 -0.06461
Os33 -0.00033 -0.00387 -0.00180
Os34 -0.00092 0.00216 -0.00117
Os35 -0.00123 0.00052 -0.00459
Os36 0.00078 -0.00060 0.00003
Os37 0.00165 0.00248 -0.00433
Os38 0.00202 0.00015 -0.00180
Os39 -0.00028 -0.00047 -0.00064
Os40 0.00047 -0.00214 0.00007

Os12 moved by 0.01499 -0.00058 0.00000; energy -623409.057324
Pd1 0.00038 0.00110 -0.00024
Pd2 0.00025 -0.00333 -0.00024
Pd3 0.00015 -0.00055 0.00022
Pd4 -0.00024 -0.00443 0.00017
Pd5 0.00028 -0.00325 0.00049
Pd6 0.00424 0.00200 0.00075
Pd7 -0.00029 0.00239 0.00001
Pd8 -0.00018 0.00141 -0.00020
Pd9 -0.00023 -0.00075 0.00014
Pd10 0.00047 0.00303 0.00006
Pd11 0.00085 -0.00340 0.00020
Pd12 0.00021 0.00153 0.00003
Pd13 0.00047 -0.00142 -0.00020
Pd14 0.00013 -0.00174 -0.00024
Pd15 0.00035 0.00066 0.00017
Pd16 0.00092 0.00242 -0.00032
Pd17 0.00269 -0.00069 0.00188
Pd18 -0.00035 -0.00080 -0.00011
Pd19 0.00028 0.00506 -0.00016
Pd20 -0.00006 -0.00097 0.00028
Pd21 -0.00017 0.00169 0.00018
Pd22 -0.00018 -0.00182 -0.00012
Pd23 -0.00198 0.00362 -0.00043
Pd24 0.00952 -0.00339 -0.00350
Os1 0.01308 0.00078 0.00296
Os2 0.00006 -0.00178 -0.00727
Os3 0.03260 -0.00054 0.04960
Os4 -0.00044 -0.00074 -0.00004
Os5 0.00133 0.00411 0.00079
Os6 -0.00441 -0.00165 0.00087
Os7 -0.00201 0.00062 0.00033
Os8 -0.00004 -0.00006 0.00072
Os9 -0.00076 0.00061 -0.00040
Os10 0.00365 0.00199 0.00955
Os11 0.00130 -0.00217 -0.00140
Os12 -0.34196 0.00793 -0.00500
Os13 0.08914 -0.00231 -0.03810
Os14 0.01213 0.00079 0.00444
Os15 -0.00044 0.00275 -0.00042
Os16 0.00176 0.00065 0.00047
Os17 -0.00369 -0.00137 -0.00097
Os18 0.00471 -0.00312 -0.00014
Os19 -0.00078 0.00117 0.00004
Os20 0.00086 -0.00183 -0.00665
Os21 -0.00025 0.00117 0.00109
Os22 0.00556 -0.00166 0.00114
Os23 -0.00118 0.00290 -0.00124
Os24 0.01005 0.00396 -0.00989
Os25 0.00135 0.00245 -0.00145
Os26 -0.00006 -0.00160 0.00007
Os27 -0.00274 -0.00028 -0.00044
Os28 0.00054 -0.00036 0.00002
Os29 0.00045 -0.00650 0.00063
Os30 -0.00078 -0.00027 0.00060
Os31 0.06884 -0.00222 -0.04131
Os32 0.00064 0.00334 0.00007
Os33 0.00333 -0.00487 -0.00532
Os34 0.00030 0.00210 0.00162
Os35 0.00265 0.00050 -0.00139
Os36 -0.00013 -0.00063 -0.00069
Os37 0.00023 0.00251 -0.00092
Os38 -0.00050 0.00016 -0.00064
Os39 -0.00073 -0.00036 -0.00073
Os40 0.08882 -0.00451 0.05055

Os12 moved by -0.01499 0.00058 0.00000; energy -623409.057124
Pd1 -0.00033 0.00099 0.00013
Pd2 -0.00038 -0.00330 0.00020
Pd3 -0.00024 -0.00052 -0.00020
Pd4 0.00027 -0.00443 -0.00032
Pd5 0.00013 -0.00333 -0.00050
Pd6 -0.00401 0.00180 -0.00097
Pd7 0.00026 0.00243 -0.00002
Pd8 -0.00006 0.00143 0.00004
Pd9 0.00028 -0.00075 -0.00009
Pd10 -0.00066 0.00297 0.00011
Pd11 -0.00098 -0.00347 -0.00039
Pd12 -0.00021 0.00148 0.00009
Pd13 -0.00011 -0.00137 -0.00012
Pd14 -0.00008 -0.00160 0.00025
Pd15 -0.00046 0.00054 -0.00018
Pd16 -0.00063 0.00243 0.00025
Pd17 -0.00225 -0.00062 -0.00140
Pd18 0.00041 -0.00065 0.00010
Pd19 -0.00004 0.00506 -0.00017
Pd20 -0.00005 -0.00112 -0.00007
Pd21 0.00014 0.00151 -0.00014
Pd22 0.00011 -0.00169 0.00015
Pd23 0.00180 0.00373 0.00069
Pd24 -0.00967 -0.00315 0.00350
Os1 -0.01285 0.00072 -0.00285
Os2 0.00026 0.00046 0.00721
Os3 -0.02969 0.00022 -0.04720
Os4 0.00060 -0.00092 0.00033
Os5 -0.00083 0.00400 -0.00078
Os6 0.00472 -0.00172 -0.00073
Os7 0.00192 0.00062 -0.00010
Os8 -0.00013 0.00006 -0.00054
Os9 0.00040 0.00050 0.00001
Os10 -0.00415 0.00199 -0.00968
Os11 -0.00124 -0.00236 0.00126
Os12 0.34326 -0.01093 0.00491
Os13 -0.08042 0.00342 0.03591
Os14 -0.01236 0.00114 -0.00430
Os15 0.00070 0.00267 0.00078
Os16 -0.00096 0.00054 -0.00039
Os17 0.00411 -0.00146 0.00098
Os18 -0.00393 -0.00297 -0.00004
Os19 0.00151 0.00094 0.00001
Os20 -0.00112 -0.00196 0.00642
Os21 -0.00045 0.00124 -0.00067
Os22 -0.00575 -0.00171 -0.00104
Os23 0.00092 0.00514 0.00294
Os24 -0.00951 0.00350 0.00960
Os25 -0.00158 0.00251 0.00099
Os26 -0.00044 -0.00165 -0.00006
Os27 0.00276 -0.00032 0.00027
Os28 -0.00107 -0.00039 -0.00014
Os29 -0.00051 -0.00623 -0.00049
Os30 0.00022 -0.00007 0.00004
Os31 -0.07400 -0.00078 0.04361
Os32 -0.00062 0.00335 -0.00012
Os33 -0.00306 -0.00282 0.00514
Os34 -0.00051 0.00234 -0.00164
Os35 -0.00296 0.00039 0.00125
Os36 0.00015 -0.00047 0.00025
Os37 -0.00078 0.00245 0.00089
Os38 0.00040 0.00016 0.00057
Os39 0.00042 -0.00053 0.00056
Os40 -0.09666 0.00057 -0.05408

Os12 moved by -0.00167 0.00000 0.01491; energy -623409.057142
Pd1 -0.00001 0.00106 0.00009
Pd2 -0.00002 -0.00322 0.00000
Pd3 -0.00004 -0.00050 -0.00038
Pd4 0.00025 -0.00445 0.00004
Pd5 0.00062 -0.00331 0.00002
Pd6 0.00161 0.00192 0.00274
Pd7 0.00006 0.00242 -0.00003
Pd8 -0.00045 0.00143 -0.00009
Pd9 0.00007 -0.00079 0.00008
Pd10 -0.00036 0.00300 0.00004
Pd11 -0.00058 -0.00348 0.00020
Pd12 -0.00009 0.00147 0.00006
Pd13 0.00027 -0.00139 -0.00032
Pd14 -0.00009 -0.00160 0.00008
Pd15 -0.00003 0.00066 0.00024
Pd16 0.00071 0.00240 -0.00003
Pd17 0.00002 -0.00075 -0.00142
Pd18 0.00008 -0.00072 -0.00013
Pd19 0.00013 0.00501 0.00016
Pd20 -0.00001 -0.00111 -0.00012
Pd21 0.00003 0.00155 0.00010
Pd22 -0.00013 -0.00177 0.00011
Pd23 -0.00032 0.00363 0.00012
Pd24 0.00013 -0.00326 -0.00161
Os1 -0.00240 0.00070 -0.00232
Os2 -0.00418 -0.00046 0.06227
Os3 0.04752 -0.00022 0.04069
Os4 0.00322 -0.00090 -0.00236
Os5 0.00133 0.00407 -0.00009
Os6 0.00069 -0.00175 0.00028
Os7 0.00084 0.00058 -0.00061
Os8 -0.00066 0.00003 0.00060
Os9 -0.00058 0.00055 -0.00025
Os10 0.00620 0.00196 0.01300
Os11 0.00029 -0.00237 0.00040
Os12 0.03336 -0.00151 -0.33648
Os13 -0.04689 0.00064 0.02811
Os14 -0.00476 0.00101 0.00462
Os15 -0.00052 0.00274 0.00070
Os16 0.00022 0.00070 0.00028
Os17 0.00012 -0.00151 -0.00044
Os18 0.00053 -0.00296 0.00004
Os19 0.00103 0.00115 0.00003
Os20 -0.00263 -0.00199 0.00394
Os21 -0.00194 0.00133 -0.00072
Os22 0.00188 -0.00167 -0.00152
Os23 -0.00505 0.00412 0.05499
Os24 -0.00729 0.00384 0.00852
Os25 -0.00125 0.00248 -0.00247
Os26 -0.00051 -0.00168 -0.00030
Os27 -0.00120 -0.00032 -0.00077
Os28 -0.00068 -0.00036 -0.00052
Os29 -0.00025 -0.00643 0.00100
Os30 -0.00034 -0.00029 0.00036
Os31 -0.05862 -0.00160 0.03409
Os32 0.00058 0.00340 0.00086
Os33 -0.00516 -0.00384 0.05525
Os34 -0.00032 0.00216 0.00276
Os35 0.00117 0.00042 0.00180
Os36 0.00025 -0.00044 0.00007
Os37 0.00079 0.00251 -0.00080
Os38 -0.00003 0.00012 0.00059
Os39 -0.00036 -0.00040 -0.00027
Os40 0.04375 -0.00204 0.03470

Os12 moved by 0.00167 0.00000 -0.01491; energy -623409.057379
Pd1 0.00005 0.00102 -0.00019
Pd2 -0.00012 -0.00340 -0.00003
Pd3 -0.00005 -0.00057 0.00040
Pd4 -0.00020 -0.00441 -0.00020
Pd5 -0.00016 -0.00327 0.00004
Pd6 -0.00118 0.00188 -0.00282
Pd7 -0.00008 0.00240 0.00003
Pd8 0.00022 0.00141 -0.00006
Pd9 -0.00003 -0.00071 -0.00003
Pd10 0.00018 0.00300 0.00013
Pd11 0.00047 -0.00340 -0.00044
Pd12 0.00007 0.00154 0.00006
Pd13 0.00009 -0.00140 -0.00001
Pd14 0.00015 -0.00174 -0.00007
Pd15 -0.00008 0.00055 -0.00024
Pd16 -0.00043 0.00244 -0.00004
Pd17 0.00046 -0.00056 0.00186
Pd18 -0.00003 -0.00074 0.00010
Pd19 0.00008 0.00510 -0.00050
Pd20 -0.00011 -0.00097 0.00033
Pd21 -0.00005 0.00164 -0.00006
Pd22 0.00007 -0.00174 -0.00007
Pd23 0.00012 0.00371 0.00012
Pd24 0.00006 -0.00328 0.00174
Os1 0.00273 0.00080 0.00240
Os2 0.00350 -0.00087 -0.05630
Os3 -0.04549 -0.00008 -0.04012
Os4 -0.00324 -0.00077 0.00267
Os5 -0.00077 0.00406 0.00007
Os6 -0.00033 -0.00161 -0.00012
Os7 -0.00109 0.00066 0.00086
Os8 0.00053 -0.00003 -0.00037
Os9 0.00024 0.00055 -0.00012
Os10 -0.00693 0.00200 -0.01361
Os11 -0.00009 -0.00217 -0.00049
Os12 -0.03313 -0.00149 0.33494
Os13 0.05016 0.00072 -0.02854
Os14 0.00345 0.00091 -0.00441
Os15 0.00083 0.00267 -0.00034
Os16 0.00062 0.00050 -0.00013
Os17 0.00028 -0.00132 0.00041
Os18 0.00022 -0.00312 -0.00025
Os19 -0.00036 0.00096 0.00002
Os20 0.00202 -0.00180 -0.00372
Os21 0.00128 0.00108 0.00118
Os22 -0.00215 -0.00170 0.00162
Os23 0.00536 0.00394 -0.05994
Os24 0.00791 0.00362 -0.00921
Os25 0.00064 0.00248 0.00212
Os26 -0.00004 -0.00158 0.00031
Os27 0.00140 -0.00028 0.00062
Os28 0.00006 -0.00039 0.00044
Os29 0.00021 -0.00630 -0.00091
Os30 -0.00018 -0.00005 0.00025
Os31 0.05664 -0.00143 -0.03407
Os32 -0.00054 0.00329 -0.00090
Os33 0.00545 -0.00384 -0.05508
Os34 0.00029 0.00229 -0.00223
Os35 -0.00162 0.00045 -0.00195
Os36 -0.00023 -0.00065 -0.00046
Os37 -0.00133 0.00245 0.00076
Os38 -0.00009 0.00021 -0.00061
Os39 0.00008 -0.00050 0.00003
Os40 -0.04576 -0.00216 -0.03481

Os13 moved by 0.01499 -0.00058 0.00000; energy -623409.057490
Pd1 -0.00003 0.00109 0.00000
Pd2 -0.00025 -0.00333 -0.00009
Pd3 -0.00008 -0.00054 -0.00002
Pd4 0.00015 -0.00442 -0.00032
Pd5 0.00038 -0.00332 0.00036
Pd6 0.00499 0.00190 0.00174
Pd7 -0.00004 0.00243 0.00002
Pd8 0.00003 0.00141 -0.00033
Pd9 0.00006 -0.00077 -0.00008
Pd10 -0.00020 0.00296 0.00002
Pd11 0.00055 -0.00337 -0.00024
Pd12 0.00006 0.00149 0.00005
Pd13 -0.00008 -0.00133 -0.00012
Pd14 0.00009 -0.00165 -0.00006
Pd15 -0.00009 0.00058 0.00005
Pd16 -0.00009 0.00234 -0.00057
Pd17 0.00163 -0.00059 -0.00024
Pd18 0.00007 -0.00077 0.00010
Pd19 -0.00028 0.00503 -0.00030
Pd20 -0.00037 -0.00111 0.00021
Pd21 0.00005 0.00159 0.00010
Pd22 0.00014 -0.00172 0.00024
Pd23 0.00026 0.00372 0.00033
Pd24 -0.00023 -0.00319 0.00118
Os1 0.00112 0.00070 0.00337
Os2 0.00923 -0.00051 -0.00586
Os3 0.00501 -0.00116 -0.00287
Os4 0.00509 -0.00043 0.00902
Os5 0.00048 0.00412 -0.00084
Os6 0.00614 -0.00174 0.00011
Os7 -0.00386 0.00055 0.00054
Os8 0.00199 -0.00001 0.00084
Os9 0.00007 0.00053 0.00001
Os10 0.00116 0.00210 0.00586
Os11 0.01291 -0.00226 -0.00326
Os12 0.08044 -0.00414 -0.03866
Os13 -0.30433 0.00933 0.00296
Os14 0.05353 -0.00152 0.04281
Os15 0.00396 0.00265 0.00097
Os16 0.00029 0.00060 0.00052
Os17 0.00269 -0.00136 -0.00092
Os18 -0.00416 -0.00304 -0.00095
Os19 -0.00046 0.00105 -0.00010
Os20 0.00211 -0.00190 -0.00119
Os21 -0.00078 0.00116 -0.00127
Os22 0.00018 -0.00159 -0.00013
Os23 0.02884 0.00342 0.04503
Os24 0.00498 0.00297 -0.00450
Os25 0.05443 0.00191 -0.04534
Os26 -0.00033 -0.00170 -0.00037
Os27 0.01172 -0.00031 0.00153
Os28 -0.00379 -0.00050 -0.00088
Os29 -0.00218 -0.00629 0.00050
Os30 0.00036 -0.00006 0.00021
Os31 0.00490 -0.00151 -0.00470
Os32 0.00363 0.00336 0.00205
Os33 0.00105 -0.00388 -0.00097
Os34 0.00332 0.00124 -0.00664
Os35 0.00047 0.00028 -0.00292
Os36 -0.00058 -0.00056 0.00063
Os37 -0.00006 0.00252 -0.00052
Os38 -0.00021 0.00020 0.00087
Os39 0.00041 -0.00045 -0.00061
Os40 0.01351 -0.00220 0.00366

Os13 moved by -0.01499 0.00058 0.00000; energy -623409.057508
Pd1 0.00007 0.00100 -0.00011
Pd2 0.00010 -0.00330 0.00006
Pd3 -0.00001 -0.00054 0.00005
Pd4 -0.00012 -0.00445 0.00017
Pd5 0.00006 -0.00326 -0.00034
Pd6 -0.00458 0.00190 -0.00183
Pd7 0.00003 0.00239 -0.00003
Pd8 -0.00025 0.00143 0.00016
Pd9 -0.00002 -0.00072 0.00013
Pd10 0.00002 0.00304 0.00013
Pd11 -0.00062 -0.00351 0.00002
Pd12 -0.00007 0.00152 0.00006
Pd13 0.00044 -0.00145 -0.00023
Pd14 -0.00003 -0.00169 0.00008
Pd15 -0.00005 0.00063 -0.00005
Pd16 0.00037 0.00251 0.00051
Pd17 -0.00111 -0.00072 0.00066
Pd18 0.00000 -0.00069 -0.00012
Pd19 0.00049 0.00508 -0.00004
Pd20 0.00025 -0.00097 0.00000
Pd21 -0.00008 0.00160 -0.00005
Pd22 -0.00020 -0.00179 -0.00020
Pd23 -0.00040 0.00363 -0.00007
Pd24 0.00018 -0.00334 -0.00117
Os1 -0.00083 0.00080 -0.00317
Os2 -0.00920 -0.00081 0.00617
Os3 -0.00506 0.00089 0.00174
Os4 -0.00464 -0.00124 -0.00880
Os5 -0.00004 0.00400 0.00080
Os6 -0.00581 -0.00162 0.00003
Os7 0.00373 0.00069 -0.00025
Os8 -0.00212 0.00001 -0.00064
Os9 -0.00039 0.00057 -0.00035
Os10 -0.00177 0.00185 -0.00606
Os11 -0.01239 -0.00227 0.00296
Os12 -0.08913 0.00139 0.03998
Os13 0.30645 -0.00802 -0.00318
Os14 -0.04845 0.00322 -0.03982
Os15 -0.00367 0.00277 -0.00061
Os16 0.00030 0.00059 -0.00038
Os17 -0.00216 -0.00146 0.00090
Os18 0.00490 -0.00305 0.00074
Os19 0.00116 0.00106 0.00016
Os20 -0.00242 -0.00189 0.00093
Os21 0.00006 0.00125 0.00170
Os22 -0.00029 -0.00177 0.00020
Os23 -0.03196 0.00468 -0.04671
Os24 -0.00497 0.00447 0.00478
Os25 -0.05042 0.00302 0.04269
Os26 -0.00017 -0.00156 0.00038
Os27 -0.01161 -0.00029 -0.00162
Os28 0.00322 -0.00025 0.00075
Os29 0.00212 -0.00644 -0.00039
Os30 -0.00088 -0.00028 0.00043
Os31 -0.00503 -0.00153 0.00446
Os32 -0.00355 0.00332 -0.00202
Os33 -0.00079 -0.00380 0.00113
Os34 -0.00356 0.00320 0.00702
Os35 -0.00073 0.00060 0.00281
Os36 0.00060 -0.00053 -0.00106
Os37 -0.00048 0.00245 0.00048
Os38 0.00012 0.00012 -0.00091
Os39 -0.00073 -0.00045 0.00043
Os40 -0.01387 -0.00200 -0.00346

Os13 moved by -0.00167 0.00000 0.01491; energy -623409.057607
Pd1 0.00013 0.00104 -0.00014
Pd2 0.00006 -0.00318 0.00008
Pd3 -0.00007 -0.00055 0.00012
Pd4 0.00025 -0.00437 -0.00011
Pd5 -0.00036 -0.00322 -0.00009
Pd6 0.00153 0.00184 -0.00150
Pd7 -0.00014 0.00241 -0.00003
Pd8 -0.00025 0.00137 0.00004
Pd9 0.00013 -0.00074 0.00000
Pd10 -0.00010 0.00299 0.00013
Pd11 0.00035 -0.00348 0.00016
Pd12 0.00001 0.00147 0.00014
Pd13 0.00002 -0.00144 0.00012
Pd14 -0.00005 -0.00166 0.00010
Pd15 -0.00013 0.00062 0.00005
Pd16 -0.00003 0.00250 -0.00035
Pd17 0.00025 -0.00061 0.00015
Pd18 0.00008 -0.00071 -0.00009
Pd19 0.00015 0.00501 -0.00029
Pd20 -0.00004 -0.00096 0.00000
Pd21 -0.00003 0.00148 -0.00005
Pd22 -0.00013 -0.00180 0.00003
Pd23 -0.00005 0.00367 0.00024
Pd24 -0.00017 -0.00327 -0.00006
Os1 0.00006 0.00068 -0.00303
Os2 -0.00961 -0.00075 0.00741
Os3 -0.00660 -0.00008 0.04366
Os4 0.00948 -0.00074 0.01210
Os5 0.00049 0.00403 0.00076
Os6 0.00084 -0.00164 -0.00117
Os7 -0.00075 0.00058 0.00029
Os8 -0.00020 0.00001 -0.00017
Os9 0.00016 0.00040 -0.00030
Os10 0.00209 0.00182 0.00080
Os11 0.00474 -0.00234 0.00287
Os12 -0.04738 -0.00166 0.02832
Os13 0.03719 0.00090 -0.29833
Os14 0.03457 0.00104 0.03376
Os15 0.00010 0.00270 -0.00002
Os16 0.00146 0.00059 0.00135
Os17 0.00088 -0.00134 0.00090
Os18 0.00023 -0.00301 -0.00053
Os19 0.00052 0.00116 -0.00031
Os20 0.00087 -0.00175 -0.00097
Os21 -0.00026 0.00120 -0.00027
Os22 -0.00344 -0.00168 -0.00385
Os23 0.04212 0.00406 0.03785
Os24 -0.00298 0.00370 0.03777
Os25 -0.05047 0.00240 0.02410
Os26 0.00011 -0.00166 0.00095
Os27 0.00059 -0.00022 -0.00086
Os28 -0.00111 -0.00043 0.00010
Os29 0.00049 -0.00640 -0.00012
Os30 -0.00070 -0.00019 -0.00024
Os31 -0.00033 -0.00154 0.00034
Os32 -0.00119 0.00330 0.00216
Os33 0.00219 -0.00389 0.00353
Os34 -0.00759 0.00216 0.06722
Os35 -0.00300 0.00049 0.00449
Os36 0.00012 -0.00047 -0.00112
Os37 -0.00083 0.00240 0.00076
Os38 -0.00065 0.00013 -0.00027
Os39 -0.00015 -0.00039 0.00061
Os40 -0.00346 -0.00201 0.00078

Os13 moved by 0.00167 0.00000 -0.01491; energy -623409.057470
Pd1 -0.00008 0.00105 0.00003
Pd2 -0.00020 -0.00345 -0.00011
Pd3 -0.00001 -0.00053 -0.00009
Pd4 -0.00022 -0.00449 -0.00004
Pd5 0.00079 -0.00336 0.00011
Pd6 -0.00137 0.00196 0.00133
Pd7 0.00011 0.00241 0.00001
Pd8 0.00001 0.00148 -0.00020
Pd9 -0.00009 -0.00075 0.00005
Pd10 -0.00007 0.00301 0.00003
Pd11 -0.00046 -0.00339 -0.00040
Pd12 -0.00001 0.00153 -0.00001
Pd13 0.00033 -0.00135 -0.00045
Pd14 0.00010 -0.00167 -0.00008
Pd15 0.00000 0.00058 -0.00006
Pd16 0.00028 0.00235 0.00033
Pd17 0.00020 -0.00070 0.00024
Pd18 -0.00001 -0.00075 0.00007
Pd19 0.00006 0.00511 -0.00005
Pd20 -0.00007 -0.00113 0.00021
Pd21 0.00000 0.00171 0.00009
Pd22 0.00005 -0.00172 -0.00001
Pd23 -0.00007 0.00367 0.00003
Pd24 0.00000 -0.00327 0.00003
Os1 -0.00021 0.00083 0.00308
Os2 0.00939 -0.00057 -0.00661
Os3 0.00601 -0.00022 -0.03836
Os4 -0.00891 -0.00094 -0.01135
Os5 -0.00009 0.00408 -0.00073
Os6 -0.00056 -0.00173 0.00126
Os7 0.00081 0.00067 0.00001
Os8 0.00001 -0.00002 0.00037
Os9 -0.00051 0.00070 -0.00011
Os10 -0.00233 0.00214 -0.00076
Os11 -0.00523 -0.00220 -0.00321
Os12 0.04506 -0.00135 -0.02886
Os13 -0.03696 0.00045 0.29905
Os14 -0.03269 0.00090 -0.03310
Os15 0.00016 0.00272 0.00043
Os16 -0.00068 0.00060 -0.00142
Os17 -0.00036 -0.00148 -0.00077
Os18 0.00049 -0.00307 0.00025
Os19 0.00023 0.00095 0.00031
Os20 -0.00092 -0.00205 0.00064
Os21 -0.00050 0.00121 0.00078
Os22 0.00313 -0.00169 0.00398
Os23 -0.04413 0.00400 -0.03806
Os24 0.00395 0.00376 -0.04377
Os25 0.05199 0.00257 -0.02470
Os26 -0.00056 -0.00160 -0.00091
Os27 -0.00047 -0.00039 0.00080
Os28 0.00055 -0.00031 -0.00022
Os29 -0.00061 -0.00632 0.00017
Os30 0.00018 -0.00014 0.00085
Os31 0.00066 -0.00149 -0.00076
Os32 0.00109 0.00339 -0.00230
Os33 -0.00209 -0.00378 -0.00389
Os34 0.00739 0.00229 -0.06699
Os35 0.00285 0.00038 -0.00495
Os36 -0.00010 -0.00062 0.00067
Os37 0.00028 0.00256 -0.00082
Os38 0.00055 0.00019 0.00029
Os39 -0.00012 -0.00051 -0.00077
Os40 0.00395 -0.00218 -0.00065

Os14 moved by 0.01499 -0.00058 0.00000; energy -623409.057592
Pd1 0.00000 0.00105 -0.00005
Pd2 -0.00005 -0.00333 0.00013
Pd3 -0.00022 -0.00051 -0.00008
Pd4 -0.00008 -0.00439 -0.00005
Pd5 -0.00002 -0.00331 -0.00007
Pd6 -0.00160 0.00190 -0.00025
Pd7 -0.00001 0.00237 0.00001
Pd8 -0.00058 0.00145 0.00008
Pd9 0.00025 -0.00078 -0.00010
Pd10 -0.00008 0.00302 0.00015
Pd11 -0.00047 -0.00347 -0.00009
Pd12 0.00005 0.00152 0.00008
Pd13 0.00004 -0.00133 -0.00009
Pd14 -0.00015 -0.00165 0.00010
Pd15 -0.00003 0.00056 0.00005
Pd16 0.00045 0.00244 0.00012
Pd17 -0.00089 -0.00062 -0.00003
Pd18 -0.00004 -0.00067 -0.00011
Pd19 0.00021 0.00507 0.00002
Pd20 0.00014 -0.00103 -0.00016
Pd21 0.00000 0.00152 0.00012
Pd22 -0.00023 -0.00178 -0.00014
Pd23 -0.00035 0.00363 0.00009
Pd24 0.00051 -0.00327 -0.00059
Os1 0.03334 0.00031 0.04873
Os2 0.00173 -0.00057 0.00102
Os3 0.04796 -0.00076 -0.04292
Os4 0.00613 -0.00173 -0.00669
Os5 -0.00215 0.00409 0.00124
Os6 0.00163 -0.00169 0.00058
Os7 0.01113 0.00073 0.00240
Os8 -0.00414 0.00000 -0.00118
Os9 -0.00056 0.00053 -0.00210
Os10 0.00596 0.00198 0.00226
Os11 0.08099 -0.00512 -0.03642
Os12 0.01213 -0.00162 -0.00302
Os13 0.04821 -0.00136 0.03801
Os14 -0.30127 0.00953 0.00208
Os15 -0.00374 0.00266 -0.00033
Os16 0.01400 0.00049 0.00494
Os17 0.00054 -0.00136 0.00078
Os18 0.00341 -0.00295 0.00108
Os19 0.00529 0.00105 0.00020
Os20 0.00121 -0.00187 0.00007
Os21 -0.00045 0.00119 0.00064
Os22 0.01030 -0.00155 -0.00797
Os23 -0.00089 0.00405 0.00443
Os24 0.00655 0.00393 0.00972
Os25 0.00575 0.00155 -0.00389
Os26 0.00203 -0.00152 0.00047
Os27 0.00104 -0.00040 -0.00363
Os28 0.00681 -0.00022 0.00129
Os29 -0.00451 -0.00645 -0.00142
Os30 -0.00089 -0.00032 0.00042
Os31 0.00835 -0.00151 -0.00099
Os32 -0.00046 0.00326 -0.00030
Os33 0.00320 -0.00381 0.00132
Os34 0.00099 0.00212 -0.00156
Os35 0.00253 -0.00063 -0.00631
Os36 -0.00006 -0.00053 -0.00041
Os37 0.00272 0.00254 -0.00112
Os38 0.00060 0.00025 0.00035
Os39 -0.00076 -0.00055 -0.00002
Os40 -0.00149 -0.00212 -0.00090

Os14 moved by -0.01499 0.00058 0.00000; energy -623409.057482
Pd1 0.00004 0.00103 -0.00006
Pd2 -0.00010 -0.00330 -0.00016
Pd3 0.00014 -0.00057 0.00011
Pd4 0.00012 -0.00447 -0.00010
Pd5 0.00044 -0.00327 0.00008
Pd6 0.00191 0.00191 0.00008
Pd7 -0.00001 0.00245 -0.00002
Pd8 0.00036 0.00140 -0.00024
Pd9 -0.00021 -0.00072 0.00015
Pd10 -0.00010 0.00298 0.00001
Pd11 0.00038 -0.00341 -0.00012
Pd12 -0.00006 0.00149 0.00004
Pd13 0.00032 -0.00145 -0.00025
Pd14 0.00021 -0.00169 -0.00008
Pd15 -0.00009 0.00064 -0.00005
Pd16 -0.00020 0.00240 -0.00015
Pd17 0.00137 -0.00069 0.00045
Pd18 0.00011 -0.00079 0.00009
Pd19 0.00001 0.00505 -0.00036
Pd20 -0.00024 -0.00105 0.00036
Pd21 -0.00002 0.00166 -0.00007
Pd22 0.00016 -0.00174 0.00018
Pd23 0.00023 0.00372 0.00018
Pd24 -0.00066 -0.00326 0.00058
Os1 -0.03031 0.00116 -0.04623
Os2 -0.00157 -0.00076 -0.00058
Os3 -0.05217 0.00050 0.04525
Os4 -0.00573 0.00008 0.00638
Os5 0.00261 0.00403 -0.00125
Os6 -0.00107 -0.00168 -0.00037
Os7 -0.01138 0.00052 -0.00217
Os8 0.00405 0.00000 0.00139
Os9 0.00023 0.00057 0.00173
Os10 -0.00642 0.00198 -0.00233
Os11 -0.07252 0.00035 0.03417
Os12 -0.01236 -0.00138 0.00248
Os13 -0.05379 0.00293 -0.04110
Os14 0.29955 -0.00758 -0.00197
Os15 0.00403 0.00276 0.00071
Os16 -0.01304 0.00070 -0.00476
Os17 -0.00010 -0.00146 -0.00075
Os18 -0.00267 -0.00314 -0.00126
Os19 -0.00462 0.00107 -0.00019
Os20 -0.00149 -0.00192 -0.00039
Os21 -0.00027 0.00123 -0.00019
Os22 -0.01033 -0.00183 0.00803
Os23 0.00091 0.00401 -0.00408
Os24 -0.00673 0.00354 -0.01005
Os25 -0.00578 0.00339 0.00488
Os26 -0.00256 -0.00174 -0.00047
Os27 -0.00098 -0.00021 0.00343
Os28 -0.00738 -0.00052 -0.00140
Os29 0.00455 -0.00628 0.00151
Os30 0.00037 -0.00002 0.00026
Os31 -0.00850 -0.00153 0.00075
Os32 0.00041 0.00342 0.00004
Os33 -0.00300 -0.00387 -0.00136
Os34 -0.00120 0.00233 0.00169
Os35 -0.00291 0.00152 0.00598
Os36 0.00008 -0.00057 -0.00004
Os37 -0.00321 0.00242 0.00107
Os38 -0.00066 0.00007 -0.00037
Os39 0.00042 -0.00035 -0.00017
Os40 0.00147 -0.00207 0.00106

Os14 moved by -0.00167 0.00000 0.01491; energy -623409.057364
Pd1 -0.00003 0.00105 0.00005
Pd2 0.00010 -0.00330 0.00008
Pd3 -0.00001 -0.00049 -0.00008
Pd4 0.00001 -0.00443 0.00007
Pd5 0.00046 -0.00326 -0.00013
Pd6 0.00052 0.00190 0.00013
Pd7 0.00009 0.00246 -0.00001
Pd8 -0.00005 0.00144 -0.00022
Pd9 0.00003 -0.00076 0.00007
Pd10 -0.00018 0.00295 0.00007
Pd11 -0.00007 -0.00344 -0.00014
Pd12 0.00008 0.00147 -0.00008
Pd13 0.00022 -0.00137 -0.00029
Pd14 -0.00005 -0.00161 -0.00001
Pd15 0.00009 0.00065 -0.00003
Pd16 0.00028 0.00240 -0.00003
Pd17 0.00053 -0.00069 0.00013
Pd18 -0.00009 -0.00074 -0.00003
Pd19 0.00042 0.00510 -0.00017
Pd20 -0.00025 -0.00112 0.00003
Pd21 0.00002 0.00153 0.00006
Pd22 -0.00014 -0.00177 0.00000
Pd23 -0.00002 0.00365 0.00022
Pd24 0.00005 -0.00326 0.00012
Os1 0.04282 0.00083 0.03753
Os2 -0.00131 -0.00070 -0.00318
Os3 -0.04911 -0.00024 0.02424
Os4 -0.00596 -0.00091 0.04799
Os5 0.00025 0.00405 -0.00005
Os6 0.00378 -0.00175 -0.00224
Os7 0.00098 0.00057 -0.00113
Os8 0.00100 0.00002 0.00032
Os9 -0.00070 0.00054 0.00060
Os10 -0.00022 0.00197 -0.00051
Os11 -0.04230 -0.00232 0.02600
Os12 0.00331 -0.00140 0.00512
Os13 0.03418 0.00064 0.03330
Os14 0.03542 0.00114 -0.30599
Os15 -0.00018 0.00270 -0.00039
Os16 -0.00628 0.00062 0.00409
Os17 0.00116 -0.00143 -0.00181
Os18 -0.00113 -0.00298 0.00056
Os19 0.00070 0.00103 0.00032
Os20 -0.00082 -0.00179 0.00018
Os21 -0.00098 0.00121 0.00016
Os22 -0.00918 -0.00162 0.00947
Os23 -0.00042 0.00409 -0.00351
Os24 0.00706 0.00367 0.01102
Os25 -0.00362 0.00255 0.04226
Os26 -0.00127 -0.00166 -0.00051
Os27 -0.00028 -0.00036 -0.00351
Os28 -0.00081 -0.00039 -0.00082
Os29 -0.00004 -0.00645 0.00098
Os30 -0.00021 -0.00011 0.00104
Os31 -0.00050 -0.00150 -0.00087
Os32 0.00143 0.00326 0.00461
Os33 -0.00115 -0.00393 0.00255
Os34 -0.00189 0.00219 0.00548
Os35 -0.00822 0.00049 0.06653
Os36 0.00014 -0.00055 0.00060
Os37 0.00090 0.00257 0.00132
Os38 0.00007 0.00020 -0.00023
Os39 0.00063 -0.00044 -0.00068
Os40 0.00075 -0.00215 -0.00065

Os14 moved by 0.00167 0.00000 -0.01491; energy -623409.057614
Pd1 0.00007 0.00103 -0.00016
Pd2 -0.00024 -0.00334 -0.00010
Pd3 -0.00007 -0.00059 0.00012
Pd4 0.00003 -0.00443 -0.00022
Pd5 -0.00004 -0.00332 0.00015
Pd6 -0.00027 0.00190 -0.00029
Pd7 -0.00011 0.00236 0.00000
Pd8 -0.00018 0.00140 0.00007
Pd9 0.00001 -0.00074 -0.00003
Pd10 0.00001 0.00306 0.00010
Pd11 -0.00003 -0.00344 -0.00010
Pd12 -0.00010 0.00154 0.00021
Pd13 0.00013 -0.00141 -0.00006
Pd14 0.00011 -0.00173 0.00002
Pd15 -0.00021 0.00056 0.00002
Pd16 0.00000 0.00245 0.00000
Pd17 -0.00004 -0.00061 0.00029
Pd18 0.00016 -0.00072 0.00001
Pd19 -0.00021 0.00502 -0.00017
Pd20 0.00013 -0.00096 0.00018
Pd21 -0.00004 0.00166 -0.00002
Pd22 0.00007 -0.00174 0.00003
Pd23 -0.00013 0.00369 0.00004
Pd24 -0.00019 -0.00327 -0.00014
Os1 -0.04060 0.00068 -0.03664
Os2 0.00164 -0.00062 0.00360
Os3 0.04718 -0.00005 -0.02405
Os4 0.00542 -0.00077 -0.04186
Os5 0.00018 0.00407 0.00006
Os6 -0.00356 -0.00162 0.00240
Os7 -0.00114 0.00067 0.00132
Os8 -0.00106 -0.00002 -0.00009
Os9 0.00036 0.00056 -0.00098
Os10 -0.00016 0.00200 0.00046
Os11 0.04475 -0.00221 -0.02614
Os12 -0.00267 -0.00161 -0.00551
Os13 -0.03658 0.00070 -0.03395
Os14 -0.03554 0.00079 0.30487
Os15 0.00037 0.00272 0.00071
Os16 0.00643 0.00058 -0.00390
Os17 -0.00064 -0.00139 0.00184
Os18 0.00197 -0.00311 -0.00074
Os19 0.00000 0.00108 -0.00027
Os20 0.00053 -0.00200 -0.00049
Os21 0.00026 0.00121 0.00034
Os22 0.00945 -0.00175 -0.00981
Os23 0.00073 0.00397 0.00403
Os24 -0.00736 0.00379 -0.01181
Os25 0.00420 0.00243 -0.04811
Os26 0.00068 -0.00161 0.00051
Os27 -0.00013 -0.00025 0.00349
Os28 0.00022 -0.00036 0.00073
Os29 0.00020 -0.00627 -0.00092
Os30 -0.00031 -0.00023 -0.00039
Os31 0.00041 -0.00154 0.00058
Os32 -0.00124 0.00343 -0.00421
Os33 0.00154 -0.00375 -0.00244
Os34 0.00144 0.00225 -0.00499
Os35 0.00779 0.00039 -0.06667
Os36 -0.00008 -0.00055 -0.00102
Os37 -0.00155 0.00240 -0.00140
Os38 -0.00019 0.00012 0.00019
Os39 -0.00088 -0.00045 0.00047
Os40 -0.00092 -0.00204 0.00084

Os15 moved by 0.01499 -0.00058 0.00000; energy -623409.057052
Pd1 0.00018 0.00100 0.00017
Pd2 -0.00042 -0.00335 -0.00083
Pd3 0.00140 -0.00052 0.00084
Pd4 -0.00013 -0.00444 -0.00042
Pd5 0.00002 -0.00329 -0.00010
Pd6 0.00041 0.00191 -0.00012
Pd7 0.00021 0.00237 -0.00010
Pd8 0.01395 0.00119 0.00599
Pd9 -0.00102 -0.00082 0.00046
Pd10 0.00020 0.00303 0.00015
Pd11 -0.00007 -0.00344 -0.00016
Pd12 -0.00022 0.00155 -0.00023
Pd13 0.00555 -0.00142 -0.00066
Pd14 -0.00090 -0.00164 -0.00050
Pd15 -0.00018 0.00063 0.00019
Pd16 0.00009 0.00237 -0.00020
Pd17 0.00007 -0.00060 0.00005
Pd18 0.00058 -0.00072 0.00028
Pd19 0.00116 0.00512 -0.00138
Pd20 0.00554 -0.00113 -0.00300
Pd21 0.00156 0.00166 -0.00101
Pd22 -0.00010 -0.00173 0.00001
Pd23 -0.00001 0.00371 0.00027
Pd24 -0.00016 -0.00325 0.00007
Os1 -0.00220 0.00078 -0.00075
Os2 -0.00004 -0.00073 0.00009
Os3 0.00056 -0.00011 -0.00011
Os4 0.00152 -0.00091 0.00001
Os5 -0.00210 0.00295 -0.00094
Os6 0.00511 -0.00172 0.00114
Os7 0.00200 0.00070 -0.00140
Os8 0.00876 0.00025 -0.00906
Os9 0.00754 0.00048 0.00816
Os10 -0.00020 0.00207 -0.00012
Os11 0.00108 -0.00225 0.00047
Os12 -0.00051 -0.00152 -0.00110
Os13 0.00375 0.00067 0.00030
Os14 -0.00396 0.00098 -0.00063
Os15 -0.35782 0.01229 -0.01235
Os16 0.00161 0.00065 -0.00127
Os17 0.01371 -0.00151 0.00533
Os18 0.08573 -0.00588 -0.03769
Os19 0.09054 -0.00150 0.04752
Os20 0.00102 -0.00198 0.00007
Os21 -0.00069 0.00116 0.00047
Os22 -0.00498 -0.00158 0.00037
Os23 0.00070 0.00404 0.00069
Os24 0.00015 0.00377 0.00049
Os25 -0.00098 0.00246 -0.00024
Os26 -0.00142 -0.00260 -0.00811
Os27 0.01266 -0.00027 0.00261
Os28 0.00015 -0.00034 0.00020
Os29 0.03356 -0.00687 0.05083
Os30 0.07421 -0.00083 -0.03624
Os31 -0.00068 -0.00160 0.00006
Os32 -0.00008 0.00339 -0.00074
Os33 -0.00080 -0.00384 -0.00023
Os34 -0.00063 0.00220 -0.00024
Os35 -0.00028 0.00044 -0.00007
Os36 0.00369 -0.00151 -0.00708
Os37 -0.00058 0.00251 0.00018
Os38 0.00264 0.00013 -0.00173
Os39 -0.00006 -0.00052 0.00121
Os40 -0.00037 -0.00203 0.00009

Os15 moved by -0.01499 0.00058 0.00000; energy -623409.057166
Pd1 -0.00017 0.00108 -0.00028
Pd2 0.00025 -0.00329 0.00082
Pd3 -0.00150 -0.00055 -0.00082
Pd4 0.00016 -0.00442 0.00028
Pd5 0.00041 -0.00328 0.00013
Pd6 -0.00012 0.00189 -0.00002
Pd7 -0.00021 0.00245 0.00008
Pd8 -0.01420 0.00165 -0.00614
Pd9 0.00108 -0.00067 -0.00042
Pd10 -0.00039 0.00297 0.00001
Pd11 -0.00003 -0.00344 -0.00008
Pd12 0.00022 0.00146 0.00035
Pd13 -0.00478 -0.00137 0.00024
Pd14 0.00096 -0.00169 0.00054
Pd15 0.00006 0.00057 -0.00020
Pd16 0.00018 0.00247 0.00017
Pd17 0.00042 -0.00071 0.00036
Pd18 -0.00051 -0.00074 -0.00029
Pd19 -0.00094 0.00500 0.00099
Pd20 -0.00557 -0.00095 0.00317
Pd21 -0.00157 0.00152 0.00106
Pd22 0.00003 -0.00178 0.00001
Pd23 -0.00012 0.00364 -0.00001
Pd24 0.00006 -0.00329 -0.00007
Os1 0.00255 0.00073 0.00095
Os2 0.00032 -0.00060 0.00030
Os3 -0.00066 -0.00018 0.00015
Os4 -0.00127 -0.00077 0.00026
Os5 0.00265 0.00520 -0.00047
Os6 -0.00501 -0.00164 -0.00102
Os7 -0.00178 0.00055 0.00169
Os8 -0.00932 -0.00025 0.00925
Os9 -0.00769 0.00061 -0.00845
Os10 -0.00010 0.00189 0.00009
Os11 -0.00109 -0.00228 -0.00066
Os12 0.00063 -0.00148 0.00039
Os13 -0.00387 0.00069 -0.00049
Os14 0.00380 0.00094 0.00080
Os15 0.35711 -0.00688 0.01211
Os16 -0.00100 0.00054 0.00133
Os17 -0.01315 -0.00132 -0.00534
Os18 -0.09401 0.00003 0.03974
Os19 -0.08227 0.00336 -0.04340
Os20 -0.00127 -0.00181 -0.00035
Os21 -0.00004 0.00125 0.00002
Os22 0.00465 -0.00178 -0.00030
Os23 -0.00090 0.00403 -0.00032
Os24 -0.00004 0.00370 -0.00071
Os25 0.00110 0.00251 -0.00022
Os26 0.00098 -0.00069 0.00850
Os27 -0.01264 -0.00033 -0.00263
Os28 -0.00057 -0.00042 -0.00032
Os29 -0.03669 -0.00582 -0.05332
Os30 -0.06972 0.00047 0.03440
Os31 0.00058 -0.00144 -0.00035
Os32 0.00005 0.00330 0.00072
Os33 0.00108 -0.00384 0.00026
Os34 0.00046 0.00225 0.00036
Os35 -0.00012 0.00044 -0.00006
Os36 -0.00367 0.00041 0.00687
Os37 -0.00001 0.00244 -0.00023
Os38 -0.00288 0.00019 0.00164
Os39 -0.00021 -0.00037 -0.00118
Os40 0.00032 -0.00217 0.00014

Os15 moved by -0.00167 0.00000 0.01491; energy -623409.057438
Pd1 0.00028 0.00101 -0.00006
Pd2 0.00034 -0.00323 -0.00258
Pd3 0.00045 -0.00050 0.00032
Pd4 0.00007 -0.00432 -0.00025
Pd5 0.00022 -0.00323 0.00005
Pd6 0.00002 0.00183 -0.00019
Pd7 -0.00032 0.00244 0.00013
Pd8 0.00563 0.00136 0.00168
Pd9 0.00072 -0.00073 0.00002
Pd10 0.00004 0.00290 0.00015
Pd11 -0.00005 -0.00345 0.00000
Pd12 0.00019 0.00156 -0.00001
Pd13 0.00103 -0.00141 0.00340
Pd14 -0.00042 -0.00176 0.00051
Pd15 0.00008 0.00070 -0.00009
Pd16 0.00014 0.00237 0.00000
Pd17 0.00016 -0.00071 0.00027
Pd18 -0.00017 -0.00080 0.00000
Pd19 -0.00116 0.00508 0.00181
Pd20 -0.00463 -0.00096 0.00201
Pd21 -0.00088 0.00155 0.00047
Pd22 -0.00008 -0.00174 0.00010
Pd23 -0.00020 0.00361 0.00005
Pd24 -0.00035 -0.00314 0.00020
Os1 -0.00083 0.00071 -0.00133
Os2 0.00003 -0.00056 0.00030
Os3 -0.00038 -0.00015 0.00064
Os4 0.00013 -0.00073 0.00041
Os5 -0.00368 0.00393 0.05798
Os6 0.00174 -0.00155 -0.00074
Os7 0.00010 0.00052 -0.00278
Os8 -0.00809 0.00001 0.00898
Os9 0.00710 0.00053 0.01745
Os10 0.00006 0.00182 -0.00010
Os11 -0.00033 -0.00220 -0.00028
Os12 -0.00049 -0.00161 0.00017
Os13 0.00030 0.00074 -0.00027
Os14 -0.00013 0.00090 -0.00045
Os15 0.02788 0.00279 -0.33103
Os16 0.00076 0.00048 0.00096
Os17 -0.00524 -0.00131 0.00383
Os18 -0.04923 -0.00306 0.02935
Os19 0.04338 0.00113 0.03410
Os20 -0.00028 -0.00193 -0.00008
Os21 -0.00036 0.00136 0.00016
Os22 0.00100 -0.00183 0.00014
Os23 0.00003 0.00414 0.00046
Os24 -0.00013 0.00365 0.00017
Os25 0.00030 0.00250 -0.00029
Os26 -0.00275 -0.00162 0.04875
Os27 -0.00250 -0.00025 -0.00245
Os28 0.00320 -0.00049 -0.00250
Os29 0.04840 -0.00641 0.04610
Os30 -0.06053 -0.00026 0.02308
Os31 0.00019 -0.00152 -0.00031
Os32 0.00069 0.00332 -0.00052
Os33 0.00045 -0.00377 -0.00009
Os34 -0.00028 0.00219 -0.00047
Os35 -0.00029 0.00042 0.00010
Os36 -0.00438 -0.00043 0.05694
Os37 0.00014 0.00249 0.00049
Os38 0.00075 0.00018 0.00294
Os39 0.00169 -0.00040 0.00208
Os40 0.00050 -0.00217 0.00010

Os15 moved by 0.00167 0.00000 -0.01491; energy -623409.057158
Pd1 -0.00025 0.00108 -0.00005
Pd2 -0.00051 -0.00340 0.00251
Pd3 -0.00057 -0.00058 -0.00031
Pd4 -0.00001 -0.00454 0.00010
Pd5 0.00021 -0.00334 -0.00003
Pd6 0.00025 0.00197 0.00004
Pd7 0.00031 0.00238 -0.00014
Pd8 -0.00599 0.00148 -0.00191
Pd9 -0.00063 -0.00076 0.00000
Pd10 -0.00022 0.00311 0.00001
Pd11 -0.00006 -0.00343 -0.00024
Pd12 -0.00022 0.00145 0.00013
Pd13 -0.00087 -0.00137 -0.00378
Pd14 0.00049 -0.00158 -0.00047
Pd15 -0.00020 0.00050 0.00009
Pd16 0.00012 0.00247 -0.00004
Pd17 0.00033 -0.00059 0.00013
Pd18 0.00022 -0.00066 -0.00003
Pd19 0.00153 0.00503 -0.00246
Pd20 0.00453 -0.00112 -0.00180
Pd21 0.00087 0.00164 -0.00044
Pd22 0.00001 -0.00178 -0.00006
Pd23 0.00007 0.00373 0.00021
Pd24 0.00023 -0.00340 -0.00020
Os1 0.00101 0.00079 0.00155
Os2 0.00024 -0.00077 0.00009
Os3 0.00026 -0.00014 -0.00055
Os4 0.00018 -0.00095 -0.00013
Os5 0.00371 0.00419 -0.05273
Os6 -0.00153 -0.00182 0.00086
Os7 0.00054 0.00073 0.00297
Os8 0.00737 -0.00002 -0.00832
Os9 -0.00716 0.00057 -0.01726
Os10 -0.00038 0.00215 0.00007
Os11 0.00027 -0.00233 0.00002
Os12 0.00058 -0.00140 -0.00089
Os13 -0.00043 0.00061 0.00009
Os14 0.00004 0.00102 0.00061
Os15 -0.02745 0.00264 0.33209
Os16 -0.00024 0.00072 -0.00101
Os17 0.00672 -0.00152 -0.00388
Os18 0.04669 -0.00304 -0.02943
Os19 -0.04064 0.00098 -0.03374
Os20 0.00000 -0.00186 -0.00022
Os21 -0.00033 0.00105 0.00033
Os22 -0.00140 -0.00154 -0.00006
Os23 -0.00026 0.00392 -0.00008
Os24 0.00023 0.00383 -0.00040
Os25 -0.00007 0.00246 -0.00015
Os26 0.00309 -0.00165 -0.05447
Os27 0.00249 -0.00036 0.00245
Os28 -0.00357 -0.00026 0.00245
Os29 -0.05046 -0.00632 -0.04655
Os30 0.06184 -0.00008 -0.02248
Os31 -0.00028 -0.00152 0.00006
Os32 -0.00072 0.00337 0.00044
Os33 -0.00015 -0.00392 0.00014
Os34 0.00010 0.00226 0.00058
Os35 -0.00011 0.00046 -0.00023
Os36 0.00439 -0.00066 -0.05744
Os37 -0.00072 0.00247 -0.00050
Os38 -0.00082 0.00015 -0.00304
Os39 -0.00216 -0.00049 -0.00263
Os40 -0.00050 -0.00201 0.00011

Os16 moved by 0.01499 -0.00058 0.00000; energy -623409.057329
Pd1 0.00003 0.00103 0.00003
Pd2 0.00006 -0.00334 -0.00008
Pd3 -0.00033 -0.00054 -0.00012
Pd4 0.00015 -0.00441 -0.00003
Pd5 0.00014 -0.00329 0.00024
Pd6 0.00029 0.00191 -0.00043
Pd7 0.00009 0.00245 -0.00001
Pd8 -0.00042 0.00140 -0.00075
Pd9 0.00017 -0.00074 -0.00002
Pd10 -0.00020 0.00297 0.00002
Pd11 0.00014 -0.00345 -0.00037
Pd12 0.00006 0.00149 0.00020
Pd13 -0.00007 -0.00137 0.00075
Pd14 -0.00014 -0.00170 0.00006
Pd15 0.00019 0.00064 0.00012
Pd16 0.00028 0.00240 -0.00012
Pd17 0.00012 -0.00062 0.00043
Pd18 0.00010 -0.00072 -0.00006
Pd19 0.00089 0.00501 -0.00019
Pd20 -0.00020 -0.00102 0.00018
Pd21 0.00024 0.00163 0.00015
Pd22 -0.00005 -0.00177 -0.00005
Pd23 -0.00004 0.00367 0.00038
Pd24 0.00094 -0.00322 0.00009
Os1 0.05546 0.00009 -0.04563
Os2 -0.00367 -0.00074 -0.00226
Os3 0.01211 -0.00005 0.00113
Os4 0.00091 -0.00086 0.00026
Os5 0.01308 0.00405 0.00001
Os6 0.00537 -0.00245 -0.00553
Os7 0.03283 0.00008 0.04633
Os8 0.00069 0.00001 0.00151
Os9 -0.00393 0.00063 -0.00111
Os10 0.00172 0.00201 0.00118
Os11 0.05855 -0.00463 0.04560
Os12 0.00141 -0.00147 -0.00042
Os13 -0.00001 0.00062 0.00102
Os14 0.01330 0.00094 -0.00480
Os15 0.00143 0.00278 0.00081
Os16 -0.31314 0.00944 0.00100
Os17 0.08059 -0.00409 -0.03489
Os18 0.01177 -0.00318 0.00511
Os19 0.00062 0.00103 0.00186
Os20 -0.00094 -0.00193 -0.00013
Os21 -0.00019 0.00118 0.00000
Os22 0.00419 -0.00142 0.00904
Os23 -0.00479 0.00401 -0.00001
Os24 0.00678 0.00377 0.00109
Os25 0.00072 0.00247 0.00374
Os26 0.00616 -0.00156 0.00277
Os27 0.00469 -0.00131 -0.00640
Os28 0.00999 -0.00021 -0.00813
Os29 0.00100 -0.00637 -0.00399
Os30 -0.00389 -0.00024 -0.00367
Os31 -0.00171 -0.00148 0.00105
Os32 -0.00057 0.00330 -0.00213
Os33 0.00033 -0.00386 0.00033
Os34 0.00130 0.00219 -0.00029
Os35 0.00214 0.00046 0.00031
Os36 0.00050 -0.00057 0.00057
Os37 0.00372 0.00145 -0.00582
Os38 -0.00085 0.00005 0.00166
Os39 0.00236 -0.00039 -0.00084
Os40 -0.00246 -0.00218 -0.00074

Os16 moved by -0.01499 0.00058 0.00000; energy -623409.057552
Pd1 0.00002 0.00106 -0.00014
Pd2 -0.00020 -0.00330 0.00004
Pd3 0.00024 -0.00054 0.00015
Pd4 -0.00011 -0.00445 -0.00013
Pd5 0.00030 -0.00329 -0.00022
Pd6 0.00000 0.00189 0.00028
Pd7 -0.00012 0.00237 -0.00001
Pd8 0.00020 0.00144 0.00060
Pd9 -0.00013 -0.00076 0.00007
Pd10 0.00002 0.00304 0.00015
Pd11 -0.00022 -0.00343 0.00014
Pd12 -0.00007 0.00152 -0.00008
Pd13 0.00044 -0.00141 -0.00109
Pd14 0.00019 -0.00164 -0.00004
Pd15 -0.00031 0.00057 -0.00012
Pd16 -0.00001 0.00244 0.00007
Pd17 0.00037 -0.00068 -0.00001
Pd18 -0.00004 -0.00073 0.00004
Pd19 -0.00067 0.00511 -0.00013
Pd20 0.00008 -0.00106 0.00003
Pd21 -0.00027 0.00156 -0.00010
Pd22 -0.00002 -0.00174 0.00008
Pd23 -0.00011 0.00367 -0.00011
Pd24 -0.00105 -0.00331 -0.00008
Os1 -0.05971 0.00145 0.04817
Os2 0.00383 -0.00059 0.00258
Os3 -0.01210 -0.00023 -0.00112
Os4 -0.00088 -0.00083 0.00005
Os5 -0.01273 0.00407 -0.00011
Os6 -0.00498 -0.00089 0.00514
Os7 -0.03023 0.00114 -0.04384
Os8 -0.00063 -0.00001 -0.00121
Os9 0.00362 0.00047 0.00083
Os10 -0.00200 0.00196 -0.00116
Os11 -0.06509 0.00034 -0.04888
Os12 -0.00131 -0.00154 -0.00031
Os13 0.00000 0.00073 -0.00113
Os14 -0.01375 0.00098 0.00494
Os15 -0.00118 0.00264 -0.00049
Os16 0.31423 -0.00824 -0.00091
Os17 -0.07211 0.00102 0.03285
Os18 -0.01066 -0.00291 -0.00518
Os19 0.00006 0.00107 -0.00180
Os20 0.00064 -0.00186 -0.00016
Os21 -0.00054 0.00123 0.00047
Os22 -0.00476 -0.00195 -0.00891
Os23 0.00461 0.00405 0.00034
Os24 -0.00674 0.00369 -0.00131
Os25 -0.00059 0.00249 -0.00426
Os26 -0.00662 -0.00170 -0.00278
Os27 -0.00483 0.00069 0.00771
Os28 -0.01023 -0.00055 0.00797
Os29 -0.00107 -0.00636 0.00404
Os30 0.00336 -0.00010 0.00428
Os31 0.00164 -0.00155 -0.00129
Os32 0.00045 0.00338 0.00208
Os33 0.00000 -0.00383 -0.00028
Os34 -0.00144 0.00225 0.00043
Os35 -0.00261 0.00041 -0.00051
Os36 -0.00042 -0.00052 -0.00096
Os37 -0.00423 0.00352 0.00561
Os38 0.00069 0.00026 -0.00191
Os39 -0.00261 -0.00050 0.00066
Os40 0.00239 -0.00201 0.00097

Os16 moved by -0.00167 0.00000 0.01491; energy -623409.057406
Pd1 0.00002 0.00108 0.00000
Pd2 0.00015 -0.00331 0.00001
Pd3 0.00004 -0.00044 -0.00007
Pd4 0.00002 -0.00437 0.00009
Pd5 0.00036 -0.00325 -0.00008
Pd6 0.00034 0.00190 -0.00004
Pd7 0.00001 0.00239 0.00003
Pd8 -0.00008 0.00139 -0.00014
Pd9 -0.00003 -0.00076 -0.00002
Pd10 -0.00019 0.00294 0.00009
Pd11 -0.00008 -0.00347 -0.00002
Pd12 0.00000 0.00146 0.00005
Pd13 0.00010 -0.00133 -0.00010
Pd14 -0.00007 -0.00158 0.00001
Pd15 0.00005 0.00066 -0.00008
Pd16 0.00019 0.00245 -0.00003
Pd17 0.00057 -0.00071 0.00009
Pd18 0.00005 -0.00074 -0.00007
Pd19 0.00028 0.00509 -0.00021
Pd20 0.00005 -0.00110 -0.00018
Pd21 -0.00005 0.00149 0.00012
Pd22 -0.00012 -0.00179 0.00006
Pd23 -0.00012 0.00360 0.00006
Pd24 0.00013 -0.00331 0.00012
Os1 -0.05412 0.00076 0.03050
Os2 -0.00003 -0.00069 0.00011
Os3 0.00100 -0.00018 -0.00132
Os4 -0.00378 -0.00093 -0.00366
Os5 0.00118 0.00402 -0.00130
Os6 -0.00741 -0.00158 0.04790
Os7 0.04368 0.00059 0.03650
Os8 0.00381 -0.00001 -0.00164
Os9 -0.00025 0.00057 0.00079
Os10 0.00014 0.00198 -0.00021
Os11 0.03955 -0.00236 0.03633
Os12 0.00028 -0.00148 -0.00009
Os13 0.00035 0.00065 0.00127
Os14 0.00360 0.00107 0.00526
Os15 -0.00131 0.00265 0.00102
Os16 0.03646 0.00067 -0.31251
Os17 -0.04230 -0.00152 0.02545
Os18 -0.00375 -0.00293 0.00063
Os19 0.00026 0.00102 -0.00008
Os20 -0.00055 -0.00189 0.00037
Os21 -0.00100 0.00122 0.00017
Os22 0.00769 -0.00173 0.01106
Os23 0.00117 0.00412 -0.00035
Os24 -0.00115 0.00369 -0.00150
Os25 0.00068 0.00249 -0.00358
Os26 -0.00032 -0.00156 -0.00147
Os27 -0.00351 -0.00021 0.04417
Os28 -0.00926 -0.00037 0.00923
Os29 -0.00118 -0.00640 -0.00171
Os30 -0.00044 -0.00022 0.00049
Os31 -0.00045 -0.00146 -0.00042
Os32 -0.00265 0.00338 0.00409
Os33 -0.00030 -0.00384 -0.00064
Os34 -0.00014 0.00225 0.00143
Os35 -0.00186 0.00045 0.00132
Os36 0.00074 -0.00057 0.00114
Os37 -0.00776 0.00243 0.06515
Os38 0.00073 0.00015 0.00439
Os39 0.00091 -0.00039 0.00140
Os40 -0.00034 -0.00213 0.00059

Os16 moved by 0.00167 0.00000 -0.01491; energy -623409.057483
Pd1 0.00002 0.00101 -0.00011
Pd2 -0.00030 -0.00332 -0.00006
Pd3 -0.00012 -0.00064 0.00010
Pd4 0.00002 -0.00449 -0.00024
Pd5 0.00007 -0.00332 0.00010
Pd6 -0.00006 0.00190 -0.00012
Pd7 -0.00003 0.00243 -0.00004
Pd8 -0.00016 0.00146 -0.00001
Pd9 0.00007 -0.00074 0.00006
Pd10 0.00002 0.00306 0.00007
Pd11 -0.00002 -0.00341 -0.00019
Pd12 -0.00002 0.00155 0.00008
Pd13 0.00023 -0.00145 -0.00022
Pd14 0.00013 -0.00176 0.00001
Pd15 -0.00017 0.00054 0.00007
Pd16 0.00008 0.00239 -0.00001
Pd17 -0.00009 -0.00060 0.00031
Pd18 0.00002 -0.00072 0.00005
Pd19 -0.00003 0.00503 -0.00011
Pd20 -0.00018 -0.00098 0.00038
Pd21 0.00001 0.00169 -0.00007
Pd22 0.00005 -0.00172 -0.00003
Pd23 -0.00001 0.00374 0.00020
Pd24 -0.00025 -0.00322 -0.00013
Os1 0.05253 0.00074 -0.03012
Os2 0.00025 -0.00063 0.00032
Os3 -0.00114 -0.00012 0.00129
Os4 0.00410 -0.00074 0.00401
Os5 -0.00065 0.00410 0.00120
Os6 0.00688 -0.00179 -0.04200
Os7 -0.04204 0.00065 -0.03578
Os8 -0.00403 0.00001 0.00186
Os9 -0.00011 0.00053 -0.00116
Os10 -0.00040 0.00198 0.00015
Os11 -0.04196 -0.00218 -0.03716
Os12 -0.00027 -0.00152 -0.00061
Os13 -0.00055 0.00071 -0.00136
Os14 -0.00306 0.00085 -0.00490
Os15 0.00156 0.00276 -0.00050
Os16 -0.03533 0.00052 0.31154
Os17 0.04516 -0.00131 -0.02535
Os18 0.00395 -0.00316 -0.00085
Os19 0.00057 0.00108 0.00006
Os20 0.00030 -0.00190 -0.00065
Os21 0.00026 0.00119 0.00029
Os22 -0.00841 -0.00164 -0.01154
Os23 -0.00151 0.00394 0.00068
Os24 0.00122 0.00378 0.00123
Os25 -0.00010 0.00248 0.00337
Os26 -0.00016 -0.00170 0.00150
Os27 0.00404 -0.00039 -0.04950
Os28 0.00923 -0.00038 -0.00974
Os29 0.00071 -0.00633 0.00185
Os30 -0.00004 -0.00012 0.00011
Os31 0.00046 -0.00158 0.00016
Os32 0.00229 0.00330 -0.00374
Os33 0.00061 -0.00384 0.00066
Os34 -0.00007 0.00221 -0.00123
Os35 0.00154 0.00043 -0.00144
Os36 -0.00066 -0.00052 -0.00156
Os37 0.00725 0.00254 -0.06525
Os38 -0.00069 0.00017 -0.00401
Os39 -0.00137 -0.00050 -0.00157
Os40 0.00036 -0.00207 -0.00037

Os17 moved by 0.01499 -0.00058 0.00000; energy -623409.057677
Pd1 0.00011 0.00108 -0.00007
Pd2 -0.00029 -0.00331 -0.00077
Pd3 -0.00004 -0.00058 0.00021
Pd4 -0.00019 -0.00447 -0.00002
Pd5 0.00041 -0.00325 -0.00007
Pd6 0.00038 0.00186 0.00009
Pd7 -0.00013 0.00244 -0.00006
Pd8 -0.00004 0.00142 0.00016
Pd9 0.00014 -0.00072 -0.00029
Pd10 0.00008 0.00304 0.00015
Pd11 -0.00007 -0.00346 0.00005
Pd12 0.00007 0.00150 0.00016
Pd13 -0.00087 -0.00143 -0.00011
Pd14 0.00018 -0.00165 0.00003
Pd15 -0.00013 0.00055 -0.00011
Pd16 0.00008 0.00239 -0.00009
Pd17 0.00047 -0.00063 0.00022
Pd18 -0.00027 -0.00073 -0.00010
Pd19 0.00034 0.00504 -0.00014
Pd20 -0.00113 -0.00098 -0.00032
Pd21 -0.00066 0.00153 0.00025
Pd22 0.00000 -0.00171 0.00009
Pd23 -0.00008 0.00367 0.00021
Pd24 -0.00010 -0.00321 -0.00014
Os1 0.00053 0.00076 -0.00306
Os2 0.00128 -0.00061 0.00062
Os3 -0.00400 -0.00022 -0.00098
Os4 0.00717 -0.00076 0.00074
Os5 -0.00067 0.00398 0.00340
Os6 0.00943 -0.00157 -0.00690
Os7 0.00606 -0.00040 -0.00440
Os8 0.00485 0.00033 0.01082
Os9 0.00466 0.00055 0.00284
Os10 -0.00033 0.00204 -0.00053
Os11 0.01286 -0.00236 0.00482
Os12 -0.00383 -0.00146 -0.00088
Os13 0.00234 0.00068 0.00080
Os14 0.00025 0.00099 0.00100
Os15 0.01374 0.00246 -0.00440
Os16 0.07258 -0.00188 -0.03445
Os17 -0.29529 0.00705 0.00001
Os18 0.05350 -0.00532 0.04128
Os19 0.00139 0.00113 0.00026
Os20 0.00001 -0.00187 -0.00042
Os21 -0.00065 0.00113 0.00013
Os22 0.00062 -0.00165 0.00095
Os23 -0.00182 0.00404 0.00071
Os24 -0.00425 0.00373 -0.00036
Os25 0.01163 0.00264 0.00138
Os26 -0.00070 -0.00161 -0.00105
Os27 0.02959 -0.00077 0.04653
Os28 0.00446 -0.00135 -0.00613
Os29 0.05212 -0.00681 -0.04340
Os30 0.00951 -0.00011 0.00136
Os31 0.00070 -0.00155 -0.00048
Os32 0.00296 0.00341 -0.00138
Os33 -0.00005 -0.00390 -0.00012
Os34 -0.00041 0.00221 -0.00032
Os35 0.00086 0.00045 0.00044
Os36 0.00327 -0.00051 0.00095
Os37 0.00029 0.00235 -0.00089
Os38 0.00340 -0.00091 -0.00674
Os39 0.00029 -0.00056 -0.00212
Os40 0.00337 -0.00219 0.00063

Os17 moved by -0.01499 0.00058 0.00000; energy -623409.057465
Pd1 -0.00007 0.00101 -0.00003
Pd2 0.00012 -0.00332 0.00073
Pd3 -0.00004 -0.00050 -0.00019
Pd4 0.00023 -0.00439 -0.00013
Pd5 0.00002 -0.00333 0.00008
Pd6 -0.00011 0.00194 -0.00024
Pd7 0.00011 0.00238 0.00005
Pd8 -0.00016 0.00142 -0.00030
Pd9 -0.00009 -0.00077 0.00034
Pd10 -0.00026 0.00296 0.00001
Pd11 -0.00003 -0.00342 -0.00027
Pd12 -0.00009 0.00151 -0.00004
Pd13 0.00122 -0.00135 -0.00022
Pd14 -0.00013 -0.00169 -0.00001
Pd15 0.00000 0.00066 0.00011
Pd16 0.00018 0.00246 0.00005
Pd17 0.00001 -0.00068 0.00019
Pd18 0.00033 -0.00072 0.00008
Pd19 -0.00013 0.00508 -0.00019
Pd20 0.00101 -0.00110 0.00052
Pd21 0.00063 0.00166 -0.00020
Pd22 -0.00007 -0.00180 -0.00005
Pd23 -0.00006 0.00367 0.00005
Pd24 -0.00003 -0.00333 0.00013
Os1 -0.00018 0.00074 0.00337
Os2 -0.00101 -0.00071 -0.00021
Os3 0.00385 -0.00008 0.00109
Os4 -0.00692 -0.00092 -0.00050
Os5 0.00105 0.00413 -0.00334
Os6 -0.00951 -0.00178 0.00708
Os7 -0.00597 0.00167 0.00328
Os8 -0.00473 -0.00034 -0.01054
Os9 -0.00488 0.00055 -0.00316
Os10 0.00003 0.00192 0.00050
Os11 -0.01312 -0.00218 -0.00516
Os12 0.00396 -0.00154 0.00015
Os13 -0.00250 0.00068 -0.00099
Os14 -0.00039 0.00093 -0.00088
Os15 -0.01310 0.00296 0.00461
Os16 -0.08012 0.00332 0.03645
Os17 0.29702 -0.00991 -0.00001
Os18 -0.04724 -0.00098 -0.03864
Os19 -0.00067 0.00097 -0.00013
Os20 -0.00026 -0.00191 0.00013
Os21 -0.00007 0.00128 0.00036
Os22 -0.00115 -0.00173 -0.00093
Os23 0.00171 0.00402 -0.00035
Os24 0.00430 0.00373 0.00012
Os25 -0.01137 0.00233 -0.00182
Os26 0.00040 -0.00164 0.00098
Os27 -0.03231 0.00020 -0.04884
Os28 -0.00511 0.00057 0.00662
Os29 -0.04811 -0.00595 0.04124
Os30 -0.01007 -0.00024 -0.00074
Os31 -0.00078 -0.00149 0.00017
Os32 -0.00307 0.00328 0.00133
Os33 0.00031 -0.00378 0.00017
Os34 0.00028 0.00224 0.00044
Os35 -0.00134 0.00042 -0.00062
Os36 -0.00323 -0.00058 -0.00127
Os37 -0.00080 0.00262 0.00109
Os38 -0.00353 0.00122 0.00690
Os39 -0.00054 -0.00033 0.00195
Os40 -0.00341 -0.00201 -0.00037

Os17 moved by -0.00167 0.00000 0.01491; energy -623409.057613
Pd1 0.00009 0.00101 -0.00017
Pd2 -0.00022 -0.00323 0.00002
Pd3 -0.00009 -0.00053 0.00020
Pd4 0.00008 -0.00436 -0.00009
Pd5 0.00003 -0.00323 0.00006
Pd6 0.00005 0.00193 -0.00015
Pd7 0.00003 0.00247 -0.00006
Pd8 -0.00020 0.00135 0.00007
Pd9 0.00000 -0.00077 0.00021
Pd10 -0.00014 0.00295 0.00016
Pd11 -0.00006 -0.00346 -0.00008
Pd12 -0.00002 0.00145 0.00006
Pd13 0.00055 -0.00139 -0.00042
Pd14 0.00000 -0.00173 -0.00010
Pd15 -0.00002 0.00065 0.00003
Pd16 0.00014 0.00249 -0.00013
Pd17 0.00013 -0.00068 0.00030
Pd18 0.00007 -0.00071 -0.00004
Pd19 0.00008 0.00504 -0.00075
Pd20 -0.00013 -0.00093 0.00061
Pd21 -0.00007 0.00154 -0.00010
Pd22 -0.00006 -0.00182 -0.00008
Pd23 -0.00007 0.00366 0.00017
Pd24 -0.00040 -0.00327 0.00006
Os1 0.00050 0.00066 -0.00376
Os2 -0.00022 -0.00063 -0.00002
Os3 -0.00046 -0.00008 0.00040
Os4 0.00020 -0.00084 -0.00022
Os5 -0.00024 0.00407 -0.00467
Os6 -0.00987 -0.00166 0.00995
Os7 -0.00465 0.00062 0.04576
Os8 0.00818 0.00007 0.01249
Os9 -0.00010 0.00042 0.00035
Os10 -0.00009 0.00192 0.00085
Os11 -0.00651 -0.00217 0.00302
Os12 -0.00044 -0.00158 -0.00080
Os13 -0.00127 0.00082 0.00053
Os14 0.00064 0.00089 -0.00179
Os15 0.00370 0.00270 0.00500
Os16 -0.04299 0.00046 0.02560
Os17 0.03325 -0.00119 -0.29948
Os18 0.03663 -0.00293 0.03218
Os19 0.00054 0.00115 -0.00149
Os20 0.00018 -0.00183 -0.00110
Os21 0.00010 0.00116 0.00026
Os22 0.00383 -0.00180 -0.00211
Os23 -0.00071 0.00401 0.00024
Os24 0.00115 0.00372 0.00039
Os25 0.00094 0.00240 -0.00156
Os26 -0.00189 -0.00171 -0.00300
Os27 0.03899 -0.00031 0.03468
Os28 -0.00339 -0.00042 0.04399
Os29 -0.04625 -0.00651 0.02411
Os30 -0.00094 -0.00023 -0.00047
Os31 -0.00020 -0.00153 0.00103
Os32 0.00141 0.00343 0.00112
Os33 -0.00002 -0.00381 0.00048
Os34 0.00034 0.00219 -0.00062
Os35 0.00027 0.00048 0.00034
Os36 -0.00104 -0.00050 0.00188
Os37 0.00015 0.00250 0.00476
Os38 -0.00853 0.00011 0.06752
Os39 -0.00187 -0.00037 0.00397
Os40 0.00095 -0.00208 0.00040

Os17 moved by 0.00167 0.00000 -0.01491; energy -623409.057452
Pd1 -0.00004 0.00108 0.00006
Pd2 0.00009 -0.00340 -0.00006
Pd3 0.00001 -0.00055 -0.00017
Pd4 -0.00004 -0.00450 -0.00007
Pd5 0.00040 -0.00335 -0.00004
Pd6 0.00022 0.00187 0.00002
Pd7 -0.00006 0.00234 0.00004
Pd8 -0.00006 0.00150 -0.00022
Pd9 0.00004 -0.00073 -0.00016
Pd10 -0.00004 0.00306 0.00000
Pd11 -0.00003 -0.00342 -0.00015
Pd12 0.00000 0.00156 0.00007
Pd13 -0.00018 -0.00139 0.00006
Pd14 0.00006 -0.00161 0.00013
Pd15 -0.00011 0.00055 -0.00004
Pd16 0.00012 0.00236 0.00010
Pd17 0.00037 -0.00062 0.00011
Pd18 0.00000 -0.00075 0.00001
Pd19 0.00011 0.00508 0.00040
Pd20 0.00002 -0.00115 -0.00039
Pd21 0.00004 0.00165 0.00015
Pd22 -0.00001 -0.00170 0.00011
Pd23 -0.00007 0.00369 0.00008
Pd24 0.00027 -0.00326 -0.00008
Os1 0.00022 0.00084 0.00380
Os2 0.00052 -0.00070 0.00045
Os3 0.00019 -0.00021 -0.00030
Os4 0.00004 -0.00084 0.00050
Os5 0.00027 0.00404 0.00454
Os6 0.00963 -0.00169 -0.00941
Os7 0.00396 0.00061 -0.04004
Os8 -0.00795 -0.00007 -0.01176
Os9 -0.00021 0.00069 -0.00075
Os10 -0.00025 0.00204 -0.00093
Os11 0.00708 -0.00236 -0.00335
Os12 0.00064 -0.00143 0.00015
Os13 0.00107 0.00053 -0.00074
Os14 -0.00081 0.00104 0.00191
Os15 -0.00393 0.00272 -0.00491
Os16 0.04134 0.00073 -0.02555
Os17 -0.03276 -0.00164 0.30072
Os18 -0.03358 -0.00314 -0.03186
Os19 0.00028 0.00096 0.00158
Os20 -0.00042 -0.00197 0.00083
Os21 -0.00083 0.00125 0.00023
Os22 -0.00410 -0.00157 0.00210
Os23 0.00059 0.00405 0.00014
Os24 -0.00111 0.00374 -0.00067
Os25 -0.00081 0.00257 0.00124
Os26 0.00132 -0.00155 0.00299
Os27 -0.04082 -0.00030 -0.03534
Os28 0.00354 -0.00033 -0.04998
Os29 0.04797 -0.00621 -0.02412
Os30 0.00048 -0.00010 0.00115
Os31 0.00015 -0.00151 -0.00134
Os32 -0.00134 0.00325 -0.00108
Os33 0.00034 -0.00387 -0.00045
Os34 -0.00055 0.00226 0.00078
Os35 -0.00070 0.00040 -0.00053
Os36 0.00098 -0.00060 -0.00241
Os37 -0.00084 0.00247 -0.00520
Os38 0.00842 0.00020 -0.06767
Os39 0.00186 -0.00052 -0.00450
Os40 -0.00100 -0.00212 -0.00019

Os18 moved by 0.01499 -0.00058 0.00000; energy -623409.057571
Pd1 -0.00010 0.00098 0.00007
Pd2 0.00092 -0.00331 0.00117
Pd3 0.00005 -0.00048 -0.00009
Pd4 -0.00001 -0.00438 -0.00010
Pd5 0.00021 -0.00334 0.00009
Pd6 0.00010 0.00186 0.00002
Pd7 -0.00005 0.00240 0.00018
Pd8 -0.00057 0.00140 -0.00045
Pd9 -0.00029 -0.00077 -0.00001
Pd10 -0.00019 0.00301 0.00001
Pd11 -0.00012 -0.00340 0.00013
Pd12 -0.00002 0.00147 0.00011
Pd13 0.00143 -0.00139 0.00006
Pd14 0.00029 -0.00168 0.00010
Pd15 -0.00014 0.00062 -0.00003
Pd16 0.00016 0.00246 -0.00004
Pd17 0.00026 -0.00069 0.00038
Pd18 0.00020 -0.00069 -0.00022
Pd19 0.00046 0.00507 -0.00099
Pd20 0.00153 -0.00104 -0.00057
Pd21 -0.00008 0.00160 0.00003
Pd22 -0.00005 -0.00181 0.00007
Pd23 -0.00003 0.00369 -0.00008
Pd24 -0.00023 -0.00331 0.00005
Os1 0.01114 0.00074 0.00202
Os2 0.00088 -0.00066 0.00008
Os3 -0.00255 -0.00014 0.00065
Os4 -0.00379 -0.00086 -0.00081
Os5 0.03493 0.00360 0.05353
Os6 0.00127 -0.00163 -0.00027
Os7 0.04933 0.00005 -0.04160
Os8 0.00476 -0.00088 -0.00679
Os9 0.00423 0.00062 0.00065
Os10 -0.00045 0.00195 0.00015
Os11 0.00010 -0.00227 0.00033
Os12 0.00437 -0.00152 0.00031
Os13 -0.00457 0.00067 -0.00073
Os14 0.00293 0.00096 -0.00111
Os15 0.09455 -0.00021 -0.03906
Os16 0.01134 0.00052 -0.00250
Os17 0.04806 -0.00355 0.03950
Os18 -0.31214 0.00571 -0.00075
Os19 0.01445 0.00099 0.00594
Os20 -0.00115 -0.00188 -0.00062
Os21 -0.00009 0.00128 -0.00019
Os22 0.00720 -0.00173 0.00005
Os23 -0.00011 0.00407 -0.00047
Os24 0.00185 0.00375 -0.00002
Os25 -0.00435 0.00246 0.00049
Os26 0.01007 -0.00148 -0.00582
Os27 -0.00010 -0.00035 0.00375
Os28 0.00483 -0.00006 0.00868
Os29 0.00509 -0.00733 0.00036
Os30 0.00525 -0.00019 -0.00623
Os31 0.00031 -0.00150 0.00055
Os32 0.00081 0.00334 -0.00005
Os33 0.00015 -0.00382 0.00048
Os34 0.00050 0.00223 -0.00027
Os35 -0.00069 0.00048 0.00033
Os36 0.00133 -0.00061 -0.00083
Os37 0.00326 0.00248 0.00087
Os38 0.00062 0.00004 -0.00268
Os39 0.00333 -0.00143 -0.00745
Os40 -0.00070 -0.00212 -0.00038

Os18 moved by -0.01499 0.00058 0.00000; energy -623409.057343
Pd1 0.00014 0.00110 -0.00018
Pd2 -0.00113 -0.00332 -0.00124
Pd3 -0.00014 -0.00060 0.00011
Pd4 0.00005 -0.00448 -0.00005
Pd5 0.00022 -0.00324 -0.00008
Pd6 0.00019 0.00194 -0.00018
Pd7 0.00003 0.00242 -0.00019
Pd8 0.00031 0.00144 0.00025
Pd9 0.00034 -0.00073 0.00005
Pd10 0.00000 0.00299 0.00014
Pd11 0.00002 -0.00348 -0.00035
Pd12 0.00001 0.00153 0.00001
Pd13 -0.00113 -0.00139 -0.00037
Pd14 -0.00024 -0.00166 -0.00007
Pd15 0.00002 0.00059 0.00002
Pd16 0.00010 0.00239 0.00000
Pd17 0.00024 -0.00061 0.00003
Pd18 -0.00012 -0.00076 0.00020
Pd19 -0.00021 0.00504 0.00064
Pd20 -0.00167 -0.00105 0.00078
Pd21 0.00005 0.00159 0.00002
Pd22 -0.00003 -0.00170 -0.00003
Pd23 -0.00010 0.00366 0.00034
Pd24 0.00014 -0.00323 -0.00005
Os1 -0.01092 0.00076 -0.00187
Os2 -0.00063 -0.00067 0.00031
Os3 0.00249 -0.00015 -0.00057
Os4 0.00403 -0.00081 0.00110
Os5 -0.03151 0.00448 -0.05128
Os6 -0.00119 -0.00174 0.00042
Os7 -0.05336 0.00123 0.04409
Os8 -0.00484 0.00091 0.00651
Os9 -0.00426 0.00048 -0.00082
Os10 0.00011 0.00202 -0.00021
Os11 0.00003 -0.00226 -0.00060
Os12 -0.00427 -0.00149 -0.00096
Os13 0.00450 0.00069 0.00055
Os14 -0.00314 0.00096 0.00133
Os15 -0.08520 0.00537 0.03730
Os16 -0.01110 0.00066 0.00272
Os17 -0.05268 0.00095 -0.04242
Os18 0.31007 -0.01175 0.00060
Os19 -0.01339 0.00113 -0.00583
Os20 0.00089 -0.00191 0.00034
Os21 -0.00063 0.00113 0.00069
Os22 -0.00758 -0.00164 0.00002
Os23 -0.00003 0.00399 0.00084
Os24 -0.00178 0.00372 -0.00020
Os25 0.00448 0.00251 -0.00095
Os26 -0.01035 -0.00179 0.00583
Os27 0.00016 -0.00025 -0.00386
Os28 -0.00556 -0.00069 -0.00879
Os29 -0.00509 -0.00542 0.00090
Os30 -0.00578 -0.00015 0.00683
Os31 -0.00039 -0.00154 -0.00083
Os32 -0.00088 0.00334 0.00004
Os33 0.00012 -0.00387 -0.00046
Os34 -0.00065 0.00222 0.00040
Os35 0.00027 0.00039 -0.00046
Os36 -0.00131 -0.00050 0.00024
Os37 -0.00384 0.00248 -0.00097
Os38 -0.00087 0.00028 0.00254
Os39 -0.00364 0.00054 0.00710
Os40 0.00064 -0.00207 0.00056

Os18 moved by -0.00167 0.00000 0.01491; energy -623409.057386
Pd1 0.00004 0.00099 -0.00004
Pd2 -0.00003 -0.00325 0.00024
Pd3 0.00000 -0.00048 -0.00008
Pd4 0.00000 -0.00436 -0.00012
Pd5 0.00033 -0.00334 -0.00020
Pd6 0.00030 0.00198 -0.00010
Pd7 0.00003 0.00244 -0.00004
Pd8 0.00024 0.00146 -0.00062
Pd9 0.00026 -0.00079 0.00000
Pd10 -0.00007 0.00299 0.00006
Pd11 -0.00004 -0.00354 -0.00021
Pd12 -0.00016 0.00150 0.00008
Pd13 -0.00076 -0.00144 0.00000
Pd14 -0.00007 -0.00158 0.00021
Pd15 -0.00001 0.00061 -0.00001
Pd16 0.00012 0.00248 0.00006
Pd17 0.00043 -0.00060 0.00006
Pd18 0.00013 -0.00069 0.00009
Pd19 0.00123 0.00512 -0.00112
Pd20 0.00028 -0.00116 -0.00002
Pd21 0.00021 0.00152 -0.00016
Pd22 -0.00014 -0.00183 0.00005
Pd23 -0.00013 0.00363 0.00010
Pd24 0.00004 -0.00335 0.00006
Os1 0.00011 0.00073 -0.00081
Os2 0.00044 -0.00076 0.00143
Os3 0.00053 -0.00016 0.00026
Os4 -0.00032 -0.00091 0.00046
Os5 0.04681 0.00415 0.04294
Os6 -0.00335 -0.00174 -0.00304
Os7 -0.04951 0.00060 0.02468
Os8 -0.00254 0.00004 0.04527
Os9 0.00221 0.00048 -0.00022
Os10 -0.00005 0.00201 -0.00013
Os11 0.00146 -0.00236 0.00075
Os12 -0.00045 -0.00143 -0.00028
Os13 -0.00039 0.00062 -0.00048
Os14 0.00074 0.00104 0.00095
Os15 -0.04712 0.00264 0.02947
Os16 0.00447 0.00075 0.00172
Os17 0.03327 -0.00148 0.03171
Os18 0.03410 -0.00297 -0.30344
Os19 -0.00456 0.00102 -0.00113
Os20 0.00016 -0.00183 -0.00017
Os21 -0.00079 0.00120 0.00047
Os22 0.00068 -0.00172 -0.00118
Os23 0.00082 0.00408 0.00095
Os24 -0.00076 0.00372 -0.00087
Os25 0.00009 0.00259 0.00010
Os26 -0.00881 -0.00163 0.00808
Os27 -0.00065 -0.00034 -0.00249
Os28 0.00838 -0.00043 0.01136
Os29 -0.00528 -0.00635 0.04019
Os30 -0.00058 -0.00010 0.00071
Os31 0.00001 -0.00148 -0.00073
Os32 -0.00090 0.00339 0.00127
Os33 -0.00048 -0.00384 -0.00047
Os34 -0.00015 0.00218 0.00055
Os35 -0.00057 0.00043 -0.00042
Os36 0.00105 -0.00059 0.00516
Os37 -0.00216 0.00252 0.00168
Os38 -0.00144 0.00017 0.00399
Os39 -0.00649 -0.00045 0.06369
Os40 -0.00015 -0.00211 -0.00026

Os18 moved by 0.00167 0.00000 -0.01491; energy -623409.057637
Pd1 0.00000 0.00110 -0.00005
Pd2 -0.00010 -0.00338 -0.00026
Pd3 -0.00007 -0.00059 0.00011
Pd4 0.00005 -0.00450 -0.00003
Pd5 0.00010 -0.00323 0.00022
Pd6 -0.00003 0.00182 -0.00006
Pd7 -0.00004 0.00238 0.00002
Pd8 -0.00037 0.00138 0.00047
Pd9 -0.00022 -0.00071 0.00006
Pd10 -0.00011 0.00301 0.00010
Pd11 -0.00005 -0.00333 -0.00002
Pd12 0.00015 0.00151 0.00004
Pd13 0.00117 -0.00135 -0.00038
Pd14 0.00012 -0.00176 -0.00018
Pd15 -0.00011 0.00059 0.00001
Pd16 0.00014 0.00237 -0.00011
Pd17 0.00005 -0.00071 0.00036
Pd18 -0.00005 -0.00077 -0.00011
Pd19 -0.00105 0.00500 0.00080
Pd20 -0.00039 -0.00093 0.00024
Pd21 -0.00023 0.00167 0.00019
Pd22 0.00006 -0.00168 -0.00001
Pd23 -0.00002 0.00371 0.00016
Pd24 -0.00015 -0.00319 -0.00006
Os1 0.00017 0.00077 0.00093
Os2 -0.00023 -0.00057 -0.00111
Os3 -0.00056 -0.00013 -0.00016
Os4 0.00058 -0.00076 -0.00019
Os5 -0.04431 0.00396 -0.04228
Os6 0.00356 -0.00161 0.00309
Os7 0.04801 0.00064 -0.02430
Os8 0.00147 -0.00005 -0.03915
Os9 -0.00255 0.00062 -0.00018
Os10 -0.00026 0.00195 0.00012
Os11 -0.00151 -0.00218 -0.00084
Os12 0.00061 -0.00157 -0.00042
Os13 0.00028 0.00073 0.00035
Os14 -0.00091 0.00088 -0.00088
Os15 0.04985 0.00277 -0.02920
Os16 -0.00329 0.00045 -0.00149
Os17 -0.03493 -0.00136 -0.03211
Os18 -0.03386 -0.00310 0.30202
Os19 0.00457 0.00108 0.00126
Os20 -0.00042 -0.00196 -0.00015
Os21 0.00007 0.00121 0.00002
Os22 -0.00100 -0.00165 0.00128
Os23 -0.00097 0.00399 -0.00062
Os24 0.00091 0.00375 0.00064
Os25 -0.00012 0.00237 -0.00058
Os26 0.00882 -0.00164 -0.00848
Os27 0.00103 -0.00026 0.00254
Os28 -0.00916 -0.00032 -0.01194
Os29 0.00587 -0.00637 -0.04526
Os30 -0.00034 -0.00024 0.00005
Os31 -0.00013 -0.00156 0.00049
Os32 0.00085 0.00330 -0.00129
Os33 0.00079 -0.00384 0.00054
Os34 -0.00003 0.00227 -0.00046
Os35 0.00014 0.00044 0.00028
Os36 -0.00084 -0.00050 -0.00519
Os37 0.00168 0.00245 -0.00157
Os38 0.00103 0.00015 -0.00369
Os39 0.00620 -0.00043 -0.06403
Os40 0.00009 -0.00208 0.00049

Os19 moved by 0.01499 -0.00058 0.00000; energy -623409.057984
Pd1 0.00013 0.00111 0.00004
Pd2 0.00179 -0.00324 0.00362
Pd3 0.00054 -0.00052 -0.00003
Pd4 0.00032 -0.00447 0.00045
Pd5 0.00012 -0.00333 -0.00017
Pd6 -0.00016 0.00191 -0.00013
Pd7 -0.00015 0.00243 0.00011
Pd8 0.04159 0.00095 0.01786
Pd9 0.00423 -0.00072 -0.00053
Pd10 -0.00007 0.00298 0.00002
Pd11 0.00008 -0.00340 0.00014
Pd12 -0.00107 0.00138 0.00019
Pd13 0.02626 -0.00149 -0.01302
Pd14 -0.00105 -0.00166 0.00085
Pd15 0.00014 0.00065 -0.00015
Pd16 -0.00001 0.00244 -0.00014
Pd17 0.00026 -0.00062 -0.00002
Pd18 0.00036 -0.00069 -0.00050
Pd19 -0.00139 0.00453 -0.00322
Pd20 0.00221 -0.00103 -0.00323
Pd21 -0.00064 0.00153 0.00074
Pd22 0.00009 -0.00184 0.00019
Pd23 0.00017 0.00371 0.00012
Pd24 0.00031 -0.00330 -0.00009
Os1 -0.00313 0.00069 -0.00040
Os2 -0.00014 -0.00076 0.00003
Os3 0.00067 -0.00011 -0.00032
Os4 0.00077 -0.00082 -0.00036
Os5 0.06733 0.00344 -0.05361
Os6 -0.00317 -0.00168 -0.00098
Os7 0.01065 0.00066 0.00077
Os8 0.00505 0.00003 0.00020
Os9 -0.00199 -0.00016 0.00668
Os10 -0.00037 0.00190 0.00057
Os11 -0.00369 -0.00222 -0.00060
Os12 -0.00110 -0.00145 0.00022
Os13 -0.00090 0.00068 -0.00003
Os14 0.00495 0.00093 0.00099
Os15 0.08225 0.00017 0.05013
Os16 0.00060 0.00049 -0.00006
Os17 0.00136 -0.00146 0.00023
Os18 0.01397 -0.00301 -0.00303
Os19 -0.26548 0.00626 0.00976
Os20 -0.00069 -0.00194 0.00018
Os21 0.00051 0.00128 0.00053
Os22 0.00119 -0.00180 0.00063
Os23 -0.00116 0.00410 -0.00039
Os24 0.00073 0.00372 0.00010
Os25 0.00026 0.00250 -0.00091
Os26 0.00864 -0.00158 0.01058
Os27 -0.00386 -0.00029 -0.00068
Os28 0.00501 -0.00028 0.00141
Os29 0.00162 -0.00635 0.00499
Os30 0.00057 -0.00065 -0.02962
Os31 0.00031 -0.00145 0.00008
Os32 0.00034 0.00340 0.00008
Os33 0.00061 -0.00389 -0.00029
Os34 -0.00052 0.00226 0.00057
Os35 -0.00079 0.00041 0.00002
Os36 0.00274 -0.00042 -0.00075
Os37 0.00027 0.00248 0.00101
Os38 0.00100 0.00021 -0.00050
Os39 0.00118 -0.00053 0.00025
Os40 0.00035 -0.00204 -0.00061

Os19 moved by -0.01499 0.00058 0.00000; energy -623409.057510
Pd1 -0.00009 0.00098 -0.00013
Pd2 -0.00182 -0.00340 -0.00342
Pd3 -0.00058 -0.00055 0.00004
Pd4 -0.00026 -0.00439 -0.00061
Pd5 0.00029 -0.00325 0.00020
Pd6 0.00044 0.00190 -0.00003
Pd7 0.00011 0.00239 -0.00016
Pd8 -0.04010 0.00180 -0.01701
Pd9 -0.00394 -0.00077 0.00059
Pd10 -0.00010 0.00302 0.00015
Pd11 -0.00018 -0.00348 -0.00037
Pd12 0.00105 0.00162 -0.00005
Pd13 -0.02461 -0.00130 0.01200
Pd14 0.00103 -0.00167 -0.00078
Pd15 -0.00026 0.00056 0.00015
Pd16 0.00029 0.00241 0.00009
Pd17 0.00022 -0.00068 0.00043
Pd18 -0.00031 -0.00076 0.00049
Pd19 0.00159 0.00558 0.00279
Pd20 -0.00211 -0.00106 0.00321
Pd21 0.00059 0.00166 -0.00072
Pd22 -0.00015 -0.00167 -0.00017
Pd23 -0.00032 0.00364 0.00015
Pd24 -0.00043 -0.00324 0.00010
Os1 0.00346 0.00081 0.00057
Os2 0.00041 -0.00057 0.00037
Os3 -0.00078 -0.00018 0.00041
Os4 -0.00052 -0.00085 0.00064
Os5 -0.07302 0.00470 0.05720
Os6 0.00313 -0.00168 0.00107
Os7 -0.01005 0.00058 -0.00052
Os8 -0.00565 -0.00003 -0.00007
Os9 0.00096 0.00129 -0.00841
Os10 0.00007 0.00207 -0.00064
Os11 0.00363 -0.00231 0.00034
Os12 0.00120 -0.00155 -0.00092
Os13 0.00071 0.00067 -0.00013
Os14 -0.00496 0.00099 -0.00083
Os15 -0.09054 0.00549 -0.05379
Os16 0.00005 0.00070 0.00019
Os17 -0.00069 -0.00136 -0.00026
Os18 -0.01387 -0.00308 0.00302
Os19 0.28024 -0.00438 -0.00991
Os20 0.00037 -0.00186 -0.00046
Os21 -0.00118 0.00114 -0.00008
Os22 -0.00134 -0.00157 -0.00053
Os23 0.00100 0.00397 0.00078
Os24 -0.00064 0.00375 -0.00034
Os25 -0.00018 0.00247 0.00048
Os26 -0.00909 -0.00168 -0.01068
Os27 0.00367 -0.00031 0.00054
Os28 -0.00529 -0.00047 -0.00147
Os29 -0.00196 -0.00637 -0.00505
Os30 -0.00263 0.00034 0.03188
Os31 -0.00038 -0.00159 -0.00031
Os32 -0.00039 0.00328 -0.00015
Os33 -0.00028 -0.00378 0.00029
Os34 0.00030 0.00218 -0.00043
Os35 0.00039 0.00046 -0.00018
Os36 -0.00292 -0.00067 0.00060
Os37 -0.00086 0.00249 -0.00101
Os38 -0.00100 0.00011 0.00045
Os39 -0.00134 -0.00037 -0.00045
Os40 -0.00038 -0.00215 0.00082

Os19 moved by -0.00167 0.00000 0.01491; energy -623409.057951
Pd1 0.00056 0.00095 0.00018
Pd2 0.00072 -0.00337 0.00677
Pd3 0.00005 -0.00051 -0.00046
Pd4 0.00017 -0.00440 0.00037
Pd5 0.00017 -0.00331 0.00030
Pd6 0.00038 0.00188 0.00005
Pd7 0.00003 0.00240 -0.00028
Pd8 0.00830 0.00138 -0.00007
Pd9 -0.00111 -0.00064 0.00020
Pd10 -0.00036 0.00306 0.00017
Pd11 0.00000 -0.00342 -0.00032
Pd12 0.00008 0.00146 -0.00011
Pd13 -0.01184 -0.00144 0.00439
Pd14 0.00094 -0.00173 -0.00044
Pd15 -0.00016 0.00054 -0.00011
Pd16 0.00033 0.00243 0.00002
Pd17 0.00032 -0.00062 0.00021
Pd18 -0.00064 -0.00066 0.00021
Pd19 -0.00472 0.00493 0.03340
Pd20 0.00000 -0.00104 0.00239
Pd21 0.00052 0.00159 -0.00087
Pd22 0.00029 -0.00172 -0.00027
Pd23 -0.00018 0.00365 0.00021
Pd24 0.00005 -0.00323 0.00001
Os1 0.00187 0.00074 0.00092
Os2 0.00058 -0.00068 0.00052
Os3 0.00014 -0.00018 -0.00030
Os4 0.00017 -0.00088 0.00101
Os5 -0.04555 0.00409 0.02814
Os6 -0.00217 -0.00164 0.00006
Os7 -0.00320 0.00057 -0.00119
Os8 -0.00203 -0.00010 0.00317
Os9 -0.01456 0.00062 0.06575
Os10 -0.00017 0.00190 -0.00050
Os11 -0.00049 -0.00232 0.00074
Os12 0.00021 -0.00147 -0.00046
Os13 -0.00010 0.00074 -0.00038
Os14 -0.00038 0.00105 0.00025
Os15 0.03551 0.00269 0.03371
Os16 0.00209 0.00065 0.00018
Os17 0.00045 -0.00140 -0.00151
Os18 0.00455 -0.00299 -0.00028
Os19 0.04254 0.00094 -0.24907
Os20 -0.00003 -0.00173 0.00050
Os21 -0.00057 0.00105 -0.00005
Os22 -0.00026 -0.00148 -0.00060
Os23 -0.00006 0.00404 -0.00008
Os24 -0.00005 0.00369 -0.00038
Os25 -0.00006 0.00244 0.00013
Os26 0.01336 -0.00160 0.01103
Os27 0.00040 -0.00028 0.00168
Os28 0.00274 -0.00029 0.00040
Os29 -0.00282 -0.00639 -0.00262
Os30 -0.01187 0.00015 0.05833
Os31 -0.00027 -0.00158 -0.00092
Os32 -0.00048 0.00333 0.00068
Os33 0.00016 -0.00383 -0.00029
Os34 -0.00048 0.00225 0.00055
Os35 -0.00005 0.00039 -0.00059
Os36 -0.01146 -0.00064 0.00580
Os37 -0.00094 0.00235 -0.00010
Os38 0.00032 0.00019 -0.00052
Os39 -0.00040 -0.00049 -0.00023
Os40 -0.00050 -0.00207 0.00055

Os19 moved by 0.00167 0.00000 -0.01491; energy -623409.057879
Pd1 -0.00053 0.00113 -0.00030
Pd2 -0.00075 -0.00327 -0.00656
Pd3 -0.00006 -0.00056 0.00049
Pd4 -0.00011 -0.00445 -0.00054
Pd5 0.00027 -0.00326 -0.00027
Pd6 -0.00009 0.00192 -0.00019
Pd7 -0.00005 0.00242 0.00024
Pd8 -0.00929 0.00146 -0.00023
Pd9 0.00123 -0.00086 -0.00015
Pd10 0.00017 0.00294 0.00001
Pd11 -0.00009 -0.00345 0.00008
Pd12 -0.00009 0.00155 0.00024
Pd13 0.01264 -0.00135 -0.00490
Pd14 -0.00093 -0.00161 0.00048
Pd15 0.00005 0.00066 0.00010
Pd16 -0.00007 0.00241 -0.00005
Pd17 0.00014 -0.00069 0.00021
Pd18 0.00069 -0.00080 -0.00021
Pd19 0.00497 0.00518 -0.03386
Pd20 -0.00007 -0.00104 -0.00229
Pd21 -0.00054 0.00160 0.00088
Pd22 -0.00035 -0.00179 0.00028
Pd23 0.00003 0.00369 0.00005
Pd24 -0.00018 -0.00330 -0.00001
Os1 -0.00156 0.00076 -0.00074
Os2 -0.00035 -0.00064 -0.00016
Os3 -0.00031 -0.00011 0.00038
Os4 0.00017 -0.00079 -0.00077
Os5 0.04368 0.00402 -0.02713
Os6 0.00238 -0.00172 0.00002
Os7 0.00336 0.00067 0.00157
Os8 0.00146 0.00009 -0.00310
Os9 0.01306 0.00049 -0.05789
Os10 -0.00009 0.00207 0.00046
Os11 0.00044 -0.00221 -0.00091
Os12 -0.00008 -0.00154 -0.00034
Os13 -0.00004 0.00062 0.00028
Os14 0.00033 0.00087 -0.00019
Os15 -0.03556 0.00273 -0.03272
Os16 -0.00149 0.00055 -0.00011
Os17 0.00029 -0.00141 0.00157
Os18 -0.00407 -0.00310 0.00011
Os19 -0.03788 0.00117 0.24659
Os20 -0.00024 -0.00207 -0.00082
Os21 -0.00015 0.00137 0.00053
Os22 0.00004 -0.00189 0.00067
Os23 -0.00015 0.00402 0.00044
Os24 0.00019 0.00378 0.00014
Os25 0.00010 0.00253 -0.00060
Os26 -0.01422 -0.00167 -0.01166
Os27 -0.00053 -0.00033 -0.00174
Os28 -0.00316 -0.00046 -0.00045
Os29 0.00277 -0.00634 0.00277
Os30 0.01223 -0.00050 -0.06480
Os31 0.00019 -0.00146 0.00069
Os32 0.00046 0.00336 -0.00074
Os33 0.00014 -0.00385 0.00034
Os34 0.00030 0.00220 -0.00044
Os35 -0.00038 0.00049 0.00045
Os36 0.01106 -0.00045 -0.00561
Os37 0.00039 0.00262 0.00006
Os38 -0.00042 0.00013 0.00052
Os39 0.00017 -0.00041 0.00003
Os40 0.00048 -0.00212 -0.00024

Os20 moved by 0.01499 -0.00058 0.00000; energy -623409.057426
Pd1 0.00058 0.00099 0.00000
Pd2 0.00003 -0.00330 0.00010
Pd3 -0.00001 -0.00055 -0.00002
Pd4 0.00032 -0.00441 -0.00021
Pd5 0.01677 -0.00359 -0.00346
Pd6 0.00597 0.00198 -0.00459
Pd7 0.00031 0.00236 -0.00021
Pd8 0.00001 0.00142 -0.00015
Pd9 -0.00007 -0.00075 0.00007
Pd10 -0.00038 0.00304 0.00102
Pd11 0.00475 -0.00338 -0.00298
Pd12 0.00004 0.00147 -0.00012
Pd13 0.00024 -0.00138 -0.00055
Pd14 0.00004 -0.00151 0.00021
Pd15 -0.00088 0.00059 -0.00018
Pd16 0.00046 0.00246 -0.00008
Pd17 0.04037 -0.00088 0.03791
Pd18 0.00012 -0.00070 0.00025
Pd19 0.00010 0.00506 -0.00017
Pd20 -0.00032 -0.00116 0.00035
Pd21 0.00001 0.00150 -0.00029
Pd22 0.00019 -0.00173 -0.00048
Pd23 -0.00081 0.00372 0.00131
Pd24 -0.00005 -0.00337 0.00232
Os1 -0.00419 0.00076 -0.00107
Os2 0.05730 -0.00114 -0.04872
Os3 0.00018 -0.00029 -0.00028
Os4 0.01287 -0.00084 0.00043
Os5 -0.00043 0.00415 -0.00034
Os6 -0.00191 -0.00161 -0.00003
Os7 0.00059 0.00071 0.00036
Os8 0.00041 0.00003 -0.00082
Os9 0.00063 0.00042 -0.00001
Os10 -0.00779 0.00113 -0.01306
Os11 -0.00039 -0.00223 0.00072
Os12 0.00105 -0.00159 -0.00262
Os13 0.00222 0.00083 0.00105
Os14 0.00124 0.00089 -0.00048
Os15 0.00123 0.00259 0.00016
Os16 -0.00052 0.00047 -0.00048
Os17 0.00041 -0.00137 0.00030
Os18 -0.00062 -0.00293 0.00008
Os19 -0.00015 0.00116 0.00007
Os20 -0.31123 0.00584 0.00425
Os21 0.08865 -0.00078 -0.01742
Os22 -0.00528 -0.00164 0.00014
Os23 0.00580 0.00426 0.00906
Os24 0.00165 0.00375 0.00238
Os25 0.00725 0.00238 0.00066
Os26 -0.00070 -0.00147 -0.00017
Os27 0.00227 -0.00038 0.00074
Os28 0.00043 -0.00027 0.00021
Os29 -0.00020 -0.00652 -0.00028
Os30 -0.00030 -0.00018 0.00067
Os31 0.00324 -0.00244 -0.00381
Os32 0.00167 0.00323 -0.00068
Os33 0.06481 -0.00608 0.04846
Os34 0.01245 0.00219 -0.00279
Os35 0.00016 0.00042 0.00121
Os36 -0.00019 -0.00064 -0.00004
Os37 -0.00437 0.00250 -0.00068
Os38 0.00522 0.00016 0.00027
Os39 -0.00198 -0.00048 0.00076
Os40 0.00070 -0.00286 -0.00827

Os20 moved by -0.01499 0.00058 0.00000; energy -623409.057508
Pd1 -0.00053 0.00110 -0.00011
Pd2 -0.00015 -0.00333 -0.00015
Pd3 -0.00008 -0.00053 0.00005
Pd4 -0.00027 -0.00445 0.00008
Pd5 -0.01650 -0.00299 0.00341
Pd6 -0.00593 0.00183 0.00485
Pd7 -0.00032 0.00246 0.00019
Pd8 -0.00025 0.00142 0.00000
Pd9 0.00013 -0.00075 -0.00003
Pd10 0.00023 0.00296 -0.00086
Pd11 -0.00516 -0.00350 0.00271
Pd12 -0.00005 0.00153 0.00025
Pd13 0.00013 -0.00139 0.00022
Pd14 0.00000 -0.00183 -0.00020
Pd15 0.00075 0.00062 0.00017
Pd16 -0.00024 0.00239 0.00005
Pd17 -0.04223 -0.00042 -0.03991
Pd18 -0.00006 -0.00076 -0.00027
Pd19 0.00011 0.00505 -0.00015
Pd20 0.00021 -0.00093 -0.00014
Pd21 -0.00004 0.00169 0.00033
Pd22 -0.00030 -0.00178 0.00051
Pd23 0.00069 0.00362 -0.00107
Pd24 -0.00004 -0.00316 -0.00249
Os1 0.00459 0.00074 0.00124
Os2 -0.05229 -0.00022 0.04688
Os3 -0.00026 -0.00001 0.00030
Os4 -0.01276 -0.00083 0.00000
Os5 0.00089 0.00396 0.00028
Os6 0.00220 -0.00176 0.00015
Os7 -0.00067 0.00053 -0.00012
Os8 -0.00055 -0.00003 0.00107
Os9 -0.00103 0.00069 -0.00031
Os10 0.00758 0.00285 0.01080
Os11 0.00060 -0.00231 -0.00090
Os12 -0.00092 -0.00140 0.00182
Os13 -0.00232 0.00052 -0.00126
Os14 -0.00144 0.00103 0.00059
Os15 -0.00106 0.00284 0.00018
Os16 0.00106 0.00073 0.00055
Os17 0.00014 -0.00146 -0.00033
Os18 0.00141 -0.00316 -0.00027
Os19 0.00089 0.00094 -0.00001
Os20 0.31021 -0.00959 -0.00382
Os21 -0.09756 0.00340 0.02008
Os22 0.00501 -0.00172 -0.00010
Os23 -0.00566 0.00379 -0.00866
Os24 -0.00163 0.00371 -0.00253
Os25 -0.00712 0.00259 -0.00101
Os26 0.00023 -0.00179 0.00014
Os27 -0.00233 -0.00022 -0.00085
Os28 -0.00097 -0.00047 -0.00034
Os29 0.00021 -0.00620 0.00035
Os30 -0.00028 -0.00015 -0.00002
Os31 -0.00366 -0.00064 0.00393
Os32 -0.00170 0.00346 0.00065
Os33 -0.05754 -0.00182 -0.04543
Os34 -0.01237 0.00226 0.00293
Os35 -0.00067 0.00046 -0.00138
Os36 0.00026 -0.00045 -0.00035
Os37 0.00385 0.00246 0.00073
Os38 -0.00539 0.00016 -0.00036
Os39 0.00167 -0.00041 -0.00096
Os40 -0.00068 -0.00131 0.00891

Os20 moved by -0.00167 0.00000 0.01491; energy -623409.057653
Pd1 -0.00021 0.00099 -0.00019
Pd2 -0.00016 -0.00323 0.00002
Pd3 -0.00003 -0.00047 0.00007
Pd4 0.00018 -0.00435 0.00017
Pd5 -0.00588 -0.00318 0.00235
Pd6 -0.00817 0.00187 0.00702
Pd7 0.00022 0.00243 0.00029
Pd8 -0.00009 0.00135 -0.00012
Pd9 0.00003 -0.00081 0.00006
Pd10 0.00022 0.00292 -0.00058
Pd11 0.00276 -0.00351 0.00240
Pd12 -0.00044 0.00144 -0.00030
Pd13 0.00006 -0.00132 -0.00003
Pd14 0.00023 -0.00172 0.00006
Pd15 -0.00034 0.00077 -0.00014
Pd16 0.00056 0.00251 0.00059
Pd17 0.04757 -0.00050 0.02939
Pd18 0.00024 -0.00063 0.00039
Pd19 0.00006 0.00501 0.00008
Pd20 0.00012 -0.00108 0.00023
Pd21 -0.00020 0.00152 -0.00015
Pd22 0.00078 -0.00188 -0.00003
Pd23 -0.00028 0.00359 -0.00216
Pd24 -0.00033 -0.00340 0.00215
Os1 -0.00101 0.00080 0.00011
Os2 -0.05058 -0.00056 0.04036
Os3 -0.00364 -0.00013 -0.00134
Os4 0.00233 -0.00086 -0.00050
Os5 0.00015 0.00398 -0.00041
Os6 -0.00092 -0.00163 -0.00040
Os7 0.00040 0.00065 0.00050
Os8 0.00022 0.00005 0.00057
Os9 0.00002 0.00061 -0.00040
Os10 0.00792 0.00202 0.03682
Os11 0.00038 -0.00229 -0.00109
Os12 -0.00638 -0.00151 0.00282
Os13 -0.00138 0.00063 -0.00117
Os14 -0.00005 0.00102 0.00046
Os15 0.00017 0.00278 0.00029
Os16 0.00038 0.00066 0.00059
Os17 -0.00003 -0.00143 -0.00101
Os18 0.00004 -0.00309 -0.00020
Os19 0.00074 0.00106 0.00069
Os20 0.03765 -0.00196 -0.28135
Os21 -0.05494 0.00116 0.02075
Os22 0.00099 -0.00164 0.00012
Os23 0.00321 0.00406 0.01327
Os24 0.00383 0.00373 -0.00206
Os25 -0.00259 0.00237 -0.00112
Os26 -0.00015 -0.00160 -0.00049
Os27 0.00057 -0.00030 0.00018
Os28 0.00014 -0.00031 0.00040
Os29 -0.00077 -0.00643 0.00031
Os30 -0.00047 -0.00023 -0.00020
Os31 -0.01886 -0.00158 0.01860
Os32 -0.00008 0.00328 0.00005
Os33 0.05182 -0.00383 0.04209
Os34 -0.00175 0.00222 0.00350
Os35 0.00085 0.00045 -0.00037
Os36 -0.00048 -0.00052 0.00007
Os37 -0.00039 0.00247 0.00010
Os38 0.00036 0.00010 -0.00013
Os39 0.00028 -0.00043 -0.00017
Os40 -0.00490 -0.00209 0.06819

Os20 moved by 0.00167 0.00000 -0.01491; energy -623409.057671
Pd1 0.00025 0.00110 0.00009
Pd2 0.00002 -0.00340 -0.00005
Pd3 -0.00007 -0.00061 -0.00004
Pd4 -0.00012 -0.00451 -0.00029
Pd5 0.00627 -0.00340 -0.00239
Pd6 0.00823 0.00193 -0.00684
Pd7 -0.00025 0.00239 -0.00031
Pd8 -0.00014 0.00149 -0.00003
Pd9 0.00001 -0.00068 -0.00002
Pd10 -0.00036 0.00308 0.00079
Pd11 -0.00290 -0.00337 -0.00256
Pd12 0.00045 0.00156 0.00044
Pd13 0.00031 -0.00147 -0.00032
Pd14 -0.00019 -0.00161 -0.00004
Pd15 0.00023 0.00043 0.00011
Pd16 -0.00032 0.00234 -0.00066
Pd17 -0.04836 -0.00080 -0.02934
Pd18 -0.00017 -0.00083 -0.00042
Pd19 0.00014 0.00511 -0.00043
Pd20 -0.00023 -0.00100 -0.00002
Pd21 0.00017 0.00167 0.00020
Pd22 -0.00089 -0.00163 0.00003
Pd23 0.00011 0.00375 0.00241
Pd24 0.00020 -0.00315 -0.00225
Os1 0.00146 0.00070 0.00009
Os2 0.05241 -0.00076 -0.04014
Os3 0.00355 -0.00016 0.00143
Os4 -0.00223 -0.00081 0.00084
Os5 0.00030 0.00414 0.00041
Os6 0.00109 -0.00173 0.00051
Os7 -0.00043 0.00059 -0.00022
Os8 -0.00035 -0.00004 -0.00036
Os9 -0.00039 0.00048 0.00001
Os10 -0.00867 0.00194 -0.03261
Os11 -0.00020 -0.00224 0.00095
Os12 0.00684 -0.00149 -0.00387
Os13 0.00124 0.00073 0.00094
Os14 -0.00020 0.00091 -0.00038
Os15 0.00001 0.00264 0.00010
Os16 0.00017 0.00054 -0.00055
Os17 0.00055 -0.00140 0.00105
Os18 0.00078 -0.00300 -0.00003
Os19 -0.00001 0.00104 -0.00069
Os20 -0.03959 -0.00184 0.28229
Os21 0.05269 0.00127 -0.02022
Os22 -0.00103 -0.00173 -0.00001
Os23 -0.00293 0.00400 -0.01249
Os24 -0.00414 0.00374 0.00162
Os25 0.00259 0.00259 0.00067
Os26 -0.00035 -0.00166 0.00050
Os27 -0.00068 -0.00030 -0.00029
Os28 -0.00073 -0.00044 -0.00052
Os29 0.00080 -0.00629 -0.00024
Os30 -0.00008 -0.00010 0.00084
Os31 0.01995 -0.00147 -0.02461
Os32 0.00017 0.00341 -0.00003
Os33 -0.04882 -0.00384 -0.04130
Os34 0.00115 0.00222 -0.00353
Os35 -0.00131 0.00043 0.00012
Os36 0.00052 -0.00057 -0.00049
Os37 -0.00014 0.00249 -0.00012
Os38 -0.00055 0.00023 0.00010
Os39 -0.00054 -0.00047 0.00000
Os40 0.00472 -0.00210 -0.06784

Os21 moved by 0.01499 -0.00058 0.00000; energy -623409.057903
Pd1 -0.00047 0.00103 -0.00009
Pd2 -0.00016 -0.00339 -0.00029
Pd3 -0.00010 -0.00061 0.00000
Pd4 0.00008 -0.00439 -0.00073
Pd5 0.04216 -0.00345 -0.00931
Pd6 0.00546 0.00070 -0.01599
Pd7 0.00014 0.00246 0.00062
Pd8 -0.00025 0.00142 -0.00006
Pd9 0.00016 -0.00077 0.00017
Pd10 0.00391 0.00298 -0.00036
Pd11 0.01350 -0.00363 0.01291
Pd12 0.00029 0.00147 -0.00022
Pd13 0.00014 -0.00136 -0.00006
Pd14 0.00036 -0.00166 -0.00005
Pd15 -0.00149 0.00070 0.00029
Pd16 0.00075 0.00239 0.00117
Pd17 0.00410 -0.00171 0.00591
Pd18 -0.00020 -0.00073 -0.00005
Pd19 0.00028 0.00513 0.00000
Pd20 -0.00013 -0.00107 0.00014
Pd21 0.00006 0.00167 0.00009
Pd22 -0.00041 -0.00174 0.00059
Pd23 0.00122 0.00364 -0.00359
Pd24 -0.00149 -0.00313 -0.00105
Os1 0.00205 0.00072 0.00022
Os2 0.00614 -0.00059 0.00047
Os3 0.00485 -0.00006 0.00086
Os4 -0.00350 -0.00087 0.00017
Os5 -0.00026 0.00409 0.00021
Os6 0.00008 -0.00171 0.00031
Os7 0.00027 0.00062 -0.00019
Os8 -0.00051 0.00000 0.00048
Os9 0.00017 0.00058 -0.00029
Os10 0.02745 0.00132 0.04962
Os11 0.00060 -0.00233 0.00014
Os12 0.00017 -0.00145 -0.00194
Os13 -0.00047 0.00062 -0.00002
Os14 -0.00020 0.00100 -0.00058
Os15 -0.00022 0.00272 0.00013
Os16 0.00045 0.00068 -0.00057
Os17 -0.00002 -0.00146 0.00044
Os18 0.00067 -0.00308 -0.00051
Os19 0.00121 0.00112 -0.00009
Os20 0.09730 -0.00423 -0.04526
Os21 -0.24138 0.00635 0.00788
Os22 -0.00088 -0.00169 0.00039
Os23 0.00616 0.00417 0.00200
Os24 0.00716 0.00368 0.00277
Os25 -0.00261 0.00260 -0.00033
Os26 0.00013 -0.00179 0.00032
Os27 -0.00015 -0.00032 -0.00019
Os28 -0.00029 -0.00040 0.00022
Os29 -0.00031 -0.00635 0.00011
Os30 -0.00027 -0.00016 0.00023
Os31 0.00531 -0.00143 -0.00761
Os32 -0.00214 0.00339 -0.00074
Os33 0.02448 -0.00392 0.00265
Os34 -0.00132 0.00227 -0.00075
Os35 -0.00107 0.00046 0.00001
Os36 -0.00017 -0.00049 -0.00037
Os37 0.00214 0.00246 0.00027
Os38 -0.00078 0.00007 -0.00031
Os39 0.00008 -0.00040 -0.00040
Os40 0.00181 -0.00211 0.00022

Os21 moved by -0.01499 0.00058 0.00000; energy -623409.058127
Pd1 0.00051 0.00105 -0.00003
Pd2 0.00001 -0.00324 0.00026
Pd3 0.00001 -0.00046 0.00003
Pd4 0.00001 -0.00447 0.00060
Pd5 -0.04483 -0.00304 0.00998
Pd6 -0.00521 0.00313 0.01577
Pd7 -0.00019 0.00236 -0.00065
Pd8 0.00000 0.00142 -0.00009
Pd9 -0.00010 -0.00073 -0.00012
Pd10 -0.00423 0.00302 0.00051
Pd11 -0.01450 -0.00325 -0.01377
Pd12 -0.00030 0.00154 0.00035
Pd13 0.00024 -0.00143 -0.00029
Pd14 -0.00031 -0.00167 0.00008
Pd15 0.00143 0.00051 -0.00031
Pd16 -0.00054 0.00245 -0.00119
Pd17 -0.00342 0.00039 -0.00554
Pd18 0.00027 -0.00073 0.00002
Pd19 -0.00007 0.00498 -0.00034
Pd20 0.00001 -0.00101 0.00005
Pd21 -0.00008 0.00151 -0.00004
Pd22 0.00037 -0.00177 -0.00054
Pd23 -0.00139 0.00371 0.00389
Pd24 0.00147 -0.00340 0.00102
Os1 -0.00170 0.00078 -0.00001
Os2 -0.00581 -0.00073 -0.00011
Os3 -0.00509 -0.00023 -0.00074
Os4 0.00378 -0.00081 0.00014
Os5 0.00072 0.00403 -0.00023
Os6 0.00015 -0.00166 -0.00020
Os7 -0.00033 0.00062 0.00045
Os8 0.00035 0.00000 -0.00027
Os9 -0.00051 0.00052 -0.00007
Os10 -0.02575 0.00264 -0.04719
Os11 -0.00045 -0.00221 -0.00035
Os12 -0.00003 -0.00155 0.00128
Os13 0.00037 0.00073 -0.00016
Os14 -0.00002 0.00093 0.00069
Os15 0.00042 0.00270 0.00024
Os16 0.00009 0.00052 0.00066
Os17 0.00056 -0.00137 -0.00043
Os18 0.00014 -0.00302 0.00030
Os19 -0.00047 0.00098 0.00013
Os20 -0.08885 0.00019 0.04218
Os21 0.23310 -0.00377 -0.00699
Os22 0.00065 -0.00168 -0.00029
Os23 -0.00590 0.00389 -0.00164
Os24 -0.00732 0.00380 -0.00295
Os25 0.00273 0.00237 -0.00011
Os26 -0.00063 -0.00147 -0.00033
Os27 0.00011 -0.00028 0.00009
Os28 -0.00029 -0.00035 -0.00034
Os29 0.00037 -0.00637 -0.00005
Os30 -0.00029 -0.00017 0.00043
Os31 -0.00531 -0.00162 0.00727
Os32 0.00220 0.00331 0.00074
Os33 -0.02382 -0.00377 -0.00258
Os34 0.00112 0.00219 0.00083
Os35 0.00061 0.00042 -0.00013
Os36 0.00023 -0.00060 -0.00004
Os37 -0.00272 0.00250 -0.00031
Os38 0.00066 0.00025 0.00028
Os39 -0.00041 -0.00049 0.00022
Os40 -0.00183 -0.00208 -0.00004

Os21 moved by -0.00167 0.00000 0.01491; energy -623409.058184
Pd1 0.00019 0.00107 -0.00023
Pd2 -0.00007 -0.00336 -0.00019
Pd3 -0.00003 -0.00063 -0.00003
Pd4 -0.00127 -0.00443 -0.00018
Pd5 -0.00297 -0.00332 -0.00609
Pd6 -0.01280 0.00184 0.07968
Pd7 -0.00085 0.00243 -0.00045
Pd8 -0.00030 0.00152 0.00004
Pd9 -0.00008 -0.00075 -0.00031
Pd10 -0.00036 0.00298 0.00055
Pd11 0.00159 -0.00348 -0.00085
Pd12 0.00051 0.00149 0.00048
Pd13 0.00020 -0.00137 -0.00020
Pd14 0.00007 -0.00161 0.00043
Pd15 0.00071 0.00063 0.00053
Pd16 0.00197 0.00241 0.00522
Pd17 -0.00420 -0.00071 0.06278
Pd18 0.00025 -0.00070 -0.00025
Pd19 -0.00021 0.00500 -0.00044
Pd20 0.00008 -0.00113 -0.00001
Pd21 0.00009 0.00159 0.00014
Pd22 0.00029 -0.00175 -0.00055
Pd23 -0.00250 0.00372 0.00514
Pd24 0.00072 -0.00323 0.00130
Os1 -0.00116 0.00077 -0.00036
Os2 0.00351 -0.00078 -0.00348
Os3 -0.00195 -0.00018 -0.00029
Os4 -0.00035 -0.00085 0.00027
Os5 0.00017 0.00399 -0.00005
Os6 0.00106 -0.00166 0.00058
Os7 0.00002 0.00060 0.00020
Os8 0.00042 -0.00004 -0.00014
Os9 -0.00023 0.00063 -0.00001
Os10 0.02341 0.00199 0.02435
Os11 0.00062 -0.00230 0.00056
Os12 0.00096 -0.00140 -0.00106
Os13 -0.00152 0.00070 -0.00079
Os14 0.00032 0.00101 0.00008
Os15 0.00036 0.00266 0.00014
Os16 0.00002 0.00061 0.00002
Os17 0.00018 -0.00140 -0.00002
Os18 -0.00006 -0.00300 0.00011
Os19 0.00058 0.00101 -0.00023
Os20 -0.02888 -0.00197 0.02336
Os21 0.03223 0.00130 -0.20662
Os22 -0.00067 -0.00160 0.00033
Os23 0.00862 0.00398 0.00403
Os24 0.00041 0.00380 -0.00177
Os25 0.00199 0.00245 0.00035
Os26 -0.00054 -0.00171 -0.00017
Os27 -0.00007 -0.00036 -0.00002
Os28 -0.00049 -0.00036 0.00001
Os29 0.00047 -0.00633 -0.00012
Os30 -0.00048 -0.00012 0.00093
Os31 -0.01589 -0.00144 0.01150
Os32 0.00094 0.00334 0.00062
Os33 -0.01240 -0.00372 -0.00627
Os34 0.00321 0.00222 0.00096
Os35 -0.00240 0.00045 -0.00037
Os36 0.00040 -0.00044 -0.00013
Os37 -0.00052 0.00238 -0.00020
Os38 0.00006 0.00020 0.00016
Os39 -0.00075 -0.00046 -0.00019
Os40 0.00740 -0.00215 0.00722

Os21 moved by 0.00167 0.00000 -0.01491; energy -623409.058301
Pd1 -0.00016 0.00102 0.00013
Pd2 -0.00008 -0.00328 0.00016
Pd3 -0.00006 -0.00045 0.00005
Pd4 0.00126 -0.00442 0.00006
Pd5 0.00367 -0.00326 0.00616
Pd6 0.01220 0.00197 -0.07380
Pd7 0.00083 0.00239 0.00043
Pd8 0.00006 0.00132 -0.00018
Pd9 0.00011 -0.00075 0.00036
Pd10 0.00032 0.00302 -0.00034
Pd11 -0.00188 -0.00340 0.00065
Pd12 -0.00051 0.00152 -0.00036
Pd13 0.00016 -0.00141 -0.00015
Pd14 -0.00002 -0.00172 -0.00040
Pd15 -0.00080 0.00059 -0.00055
Pd16 -0.00168 0.00244 -0.00539
Pd17 0.00502 -0.00059 -0.06730
Pd18 -0.00019 -0.00075 0.00022
Pd19 0.00041 0.00511 0.00011
Pd20 -0.00019 -0.00096 0.00022
Pd21 -0.00013 0.00160 -0.00010
Pd22 -0.00035 -0.00177 0.00056
Pd23 0.00237 0.00361 -0.00487
Pd24 -0.00087 -0.00331 -0.00140
Os1 0.00156 0.00073 0.00056
Os2 -0.00340 -0.00055 0.00399
Os3 0.00177 -0.00011 0.00037
Os4 0.00059 -0.00082 0.00001
Os5 0.00027 0.00413 0.00004
Os6 -0.00087 -0.00171 -0.00047
Os7 -0.00007 0.00065 0.00007
Os8 -0.00056 0.00004 0.00034
Os9 -0.00010 0.00048 -0.00038
Os10 -0.02220 0.00197 -0.02342
Os11 -0.00045 -0.00223 -0.00073
Os12 -0.00078 -0.00161 0.00028
Os13 0.00134 0.00065 0.00060
Os14 -0.00053 0.00091 0.00003
Os15 -0.00016 0.00276 0.00025
Os16 0.00053 0.00058 0.00005
Os17 0.00034 -0.00142 0.00007
Os18 0.00087 -0.00310 -0.00034
Os19 0.00016 0.00110 0.00026
Os20 0.02910 -0.00181 -0.02320
Os21 -0.03538 0.00111 0.20446
Os22 0.00044 -0.00177 -0.00025
Os23 -0.00850 0.00409 -0.00350
Os24 -0.00038 0.00367 0.00149
Os25 -0.00194 0.00252 -0.00077
Os26 0.00005 -0.00155 0.00016
Os27 0.00002 -0.00025 -0.00010
Os28 -0.00006 -0.00039 -0.00012
Os29 -0.00044 -0.00640 0.00020
Os30 -0.00007 -0.00022 -0.00028
Os31 0.01633 -0.00161 -0.01216
Os32 -0.00094 0.00335 -0.00067
Os33 0.01287 -0.00396 0.00636
Os34 -0.00343 0.00224 -0.00084
Os35 0.00198 0.00043 0.00022
Os36 -0.00035 -0.00065 -0.00029
Os37 -0.00004 0.00258 0.00019
Os38 -0.00015 0.00012 -0.00021
Os39 0.00042 -0.00043 0.00003
Os40 -0.00736 -0.00203 -0.00653

Os22 moved by 0.01499 -0.00058 0.00000; energy -623409.057411
Pd1 0.00001 0.00101 -0.00003
Pd2 -0.00014 -0.00335 0.00042
Pd3 -0.00005 -0.00047 -0.00022
Pd4 0.00006 -0.00441 -0.00011
Pd5 0.00021 -0.00327 0.00019
Pd6 -0.00115 0.00189 -0.00069
Pd7 -0.00002 0.00243 0.00004
Pd8 -0.00046 0.00137 0.00018
Pd9 0.00023 -0.00075 0.00008
Pd10 -0.00015 0.00297 0.00003
Pd11 0.00007 -0.00349 0.00001
Pd12 0.00007 0.00149 0.00016
Pd13 0.00071 -0.00138 -0.00017
Pd14 -0.00017 -0.00169 0.00015
Pd15 0.00016 0.00059 0.00005
Pd16 0.00025 0.00249 0.00005
Pd17 0.00055 -0.00069 0.00023
Pd18 -0.00002 -0.00070 -0.00003
Pd19 -0.00138 0.00505 -0.00009
Pd20 0.00032 -0.00100 0.00014
Pd21 0.00003 0.00159 0.00008
Pd22 -0.00009 -0.00177 0.00007
Pd23 -0.00013 0.00365 0.00030
Pd24 0.00056 -0.00326 -0.00028
Os1 0.00445 -0.00023 -0.00655
Os2 0.00151 -0.00060 0.00106
Os3 0.00283 -0.00027 -0.00150
Os4 -0.00125 -0.00091 0.00170
Os5 0.00087 0.00394 0.00057
Os6 0.00038 -0.00180 -0.00100
Os7 0.00245 0.00062 0.00101
Os8 0.00062 0.00009 -0.00073
Os9 0.00011 0.00056 -0.00134
Os10 0.00011 0.00200 -0.00044
Os11 0.00583 -0.00323 -0.00515
Os12 0.00571 -0.00152 0.00229
Os13 0.00022 0.00083 -0.00336
Os14 0.01004 0.00114 -0.00814
Os15 -0.00470 0.00276 0.00086
Os16 0.00487 0.00085 0.00862
Os17 0.00113 -0.00137 0.00416
Os18 0.00777 -0.00310 0.00154
Os19 0.00162 0.00117 0.00000
Os20 -0.00529 -0.00193 0.00031
Os21 -0.00113 0.00119 -0.00041
Os22 -0.31413 0.00722 -0.00149
Os23 0.00067 0.00417 0.00046
Os24 0.01375 0.00357 0.00532
Os25 0.07362 0.00011 -0.03670
Os26 0.00138 -0.00152 -0.00147
Os27 0.06643 -0.00312 0.04451
Os28 0.01168 -0.00043 -0.00445
Os29 0.00093 -0.00637 -0.00130
Os30 -0.00300 -0.00035 -0.00114
Os31 0.00017 -0.00160 -0.00051
Os32 0.00508 0.00256 -0.00382
Os33 0.01194 -0.00376 0.00033
Os34 0.00000 0.00229 0.00157
Os35 0.03250 -0.00020 0.04605
Os36 -0.00275 -0.00052 0.00091
Os37 0.05453 0.00177 -0.04570
Os38 0.00081 0.00024 0.00317
Os39 0.01112 -0.00046 0.00151
Os40 -0.00231 -0.00210 -0.00132

Os22 moved by -0.01499 0.00058 0.00000; energy -623409.057464
Pd1 0.00004 0.00108 -0.00008
Pd2 0.00000 -0.00328 -0.00043
Pd3 -0.00003 -0.00061 0.00024
Pd4 -0.00002 -0.00445 -0.00004
Pd5 0.00022 -0.00330 -0.00017
Pd6 0.00144 0.00191 0.00054
Pd7 0.00000 0.00239 -0.00006
Pd8 0.00022 0.00147 -0.00034
Pd9 -0.00019 -0.00075 -0.00002
Pd10 -0.00003 0.00303 0.00014
Pd11 -0.00015 -0.00339 -0.00022
Pd12 -0.00007 0.00151 -0.00004
Pd13 -0.00034 -0.00140 -0.00017
Pd14 0.00021 -0.00165 -0.00013
Pd15 -0.00029 0.00061 -0.00005
Pd16 0.00002 0.00236 -0.00009
Pd17 -0.00007 -0.00062 0.00018
Pd18 0.00009 -0.00075 0.00001
Pd19 0.00157 0.00506 -0.00026
Pd20 -0.00045 -0.00108 0.00008
Pd21 -0.00006 0.00159 -0.00004
Pd22 0.00002 -0.00174 -0.00004
Pd23 -0.00001 0.00369 -0.00005
Pd24 -0.00067 -0.00328 0.00028
Os1 -0.00402 0.00173 0.00699
Os2 -0.00123 -0.00072 -0.00071
Os3 -0.00308 -0.00003 0.00165
Os4 0.00153 -0.00076 -0.00130
Os5 -0.00046 0.00418 -0.00060
Os6 -0.00015 -0.00156 0.00116
Os7 -0.00241 0.00062 -0.00065
Os8 -0.00071 -0.00010 0.00092
Os9 -0.00044 0.00053 0.00094
Os10 -0.00048 0.00197 0.00039
Os11 -0.00551 -0.00129 0.00355
Os12 -0.00560 -0.00148 -0.00303
Os13 -0.00025 0.00053 0.00319
Os14 -0.01060 0.00079 0.00829
Os15 0.00494 0.00266 -0.00048
Os16 -0.00408 0.00033 -0.00857
Os17 -0.00065 -0.00145 -0.00402
Os18 -0.00701 -0.00298 -0.00180
Os19 -0.00092 0.00093 0.00004
Os20 0.00501 -0.00187 -0.00057
Os21 0.00040 0.00123 0.00088
Os22 0.31360 -0.01059 0.00139
Os23 -0.00074 0.00389 -0.00013
Os24 -0.01408 0.00389 -0.00569
Os25 -0.08140 0.00509 0.03826
Os26 -0.00185 -0.00174 0.00145
Os27 -0.05968 0.00228 -0.04138
Os28 -0.01212 -0.00031 0.00430
Os29 -0.00094 -0.00635 0.00140
Os30 0.00247 0.00001 0.00174
Os31 -0.00028 -0.00144 0.00022
Os32 -0.00515 0.00411 0.00438
Os33 -0.01155 -0.00393 -0.00023
Os34 -0.00026 0.00216 -0.00151
Os35 -0.03583 0.00111 -0.04853
Os36 0.00287 -0.00057 -0.00131
Os37 -0.05080 0.00315 0.04341
Os38 -0.00066 0.00010 -0.00328
Os39 -0.01153 -0.00044 -0.00163
Os40 0.00222 -0.00209 0.00160

Os22 moved by -0.00167 0.00000 0.01491; energy -623409.057493
Pd1 0.00007 0.00112 -0.00008
Pd2 -0.00008 -0.00338 -0.00014
Pd3 -0.00018 -0.00060 0.00006
Pd4 0.00003 -0.00451 -0.00015
Pd5 0.00028 -0.00327 0.00017
Pd6 0.00004 0.00188 0.00013
Pd7 -0.00008 0.00236 0.00005
Pd8 0.00000 0.00149 -0.00009
Pd9 0.00016 -0.00071 -0.00006
Pd10 -0.00015 0.00302 0.00005
Pd11 -0.00021 -0.00341 -0.00026
Pd12 0.00000 0.00149 0.00012
Pd13 0.00002 -0.00146 -0.00027
Pd14 -0.00008 -0.00168 0.00001
Pd15 0.00004 0.00059 0.00002
Pd16 0.00023 0.00242 -0.00001
Pd17 0.00028 -0.00072 0.00037
Pd18 -0.00003 -0.00075 -0.00005
Pd19 0.00025 0.00512 -0.00023
Pd20 -0.00010 -0.00106 0.00008
Pd21 0.00005 0.00165 -0.00001
Pd22 -0.00005 -0.00172 0.00014
Pd23 -0.00010 0.00370 0.00012
Pd24 -0.00011 -0.00328 -0.00001
Os1 -0.00689 0.00066 0.06480
Os2 0.00008 -0.00068 0.00038
Os3 0.00135 -0.00004 0.00218
Os4 0.00048 -0.00094 0.00478
Os5 -0.00075 0.00399 -0.00072
Os6 -0.00133 -0.00163 0.00379
Os7 -0.00163 0.00062 0.00144
Os8 -0.00067 0.00003 0.00129
Os9 -0.00031 0.00068 0.00079
Os10 -0.00110 0.00200 0.00084
Os11 -0.00631 -0.00217 0.05019
Os12 0.00054 -0.00150 -0.00212
Os13 -0.00004 0.00059 -0.00369
Os14 -0.00945 0.00101 0.00993
Os15 0.00102 0.00260 0.00024
Os16 0.00888 0.00057 0.01164
Os17 0.00084 -0.00154 -0.00257
Os18 -0.00038 -0.00310 -0.00150
Os19 0.00078 0.00106 -0.00052
Os20 0.00054 -0.00187 -0.00012
Os21 0.00008 0.00119 0.00063
Os22 0.03339 -0.00159 -0.31483
Os23 -0.00057 0.00395 0.00062
Os24 -0.00438 0.00384 0.00256
Os25 -0.04649 0.00238 0.02698
Os26 0.00062 -0.00156 -0.00060
Os27 0.03810 -0.00024 0.03507
Os28 0.00392 -0.00029 0.00418
Os29 0.00051 -0.00633 0.00065
Os30 -0.00058 -0.00014 0.00094
Os31 0.00024 -0.00144 0.00064
Os32 -0.00441 0.00333 0.04363
Os33 0.00045 -0.00389 -0.00141
Os34 0.00440 0.00220 -0.00278
Os35 0.04241 0.00051 0.03872
Os36 -0.00046 -0.00063 0.00018
Os37 -0.05061 0.00254 0.02874
Os38 -0.00259 0.00012 -0.00424
Os39 0.00036 -0.00050 -0.00041
Os40 -0.00030 -0.00208 -0.00031

Os22 moved by 0.00167 0.00000 -0.01491; energy -623409.057345
Pd1 -0.00003 0.00097 -0.00002
Pd2 -0.00008 -0.00325 0.00013
Pd3 0.00011 -0.00047 -0.00004
Pd4 0.00001 -0.00435 -0.00001
Pd5 0.00015 -0.00331 -0.00015
Pd6 0.00027 0.00192 -0.00026
Pd7 0.00006 0.00246 -0.00007
Pd8 -0.00024 0.00135 -0.00007
Pd9 -0.00012 -0.00078 0.00011
Pd10 -0.00002 0.00298 0.00010
Pd11 0.00012 -0.00347 0.00005
Pd12 -0.00002 0.00152 0.00000
Pd13 0.00034 -0.00132 -0.00009
Pd14 0.00012 -0.00166 0.00001
Pd15 -0.00016 0.00061 -0.00002
Pd16 0.00005 0.00242 -0.00003
Pd17 0.00020 -0.00059 0.00003
Pd18 0.00011 -0.00071 0.00003
Pd19 -0.00011 0.00500 -0.00010
Pd20 -0.00001 -0.00102 0.00013
Pd21 -0.00008 0.00154 0.00005
Pd22 -0.00002 -0.00180 -0.00010
Pd23 -0.00003 0.00364 0.00014
Pd24 0.00000 -0.00325 0.00002
Os1 0.00726 0.00084 -0.06451
Os2 0.00020 -0.00064 -0.00004
Os3 -0.00140 -0.00025 -0.00209
Os4 -0.00048 -0.00073 -0.00496
Os5 0.00119 0.00412 0.00075
Os6 0.00179 -0.00173 -0.00403
Os7 0.00150 0.00063 -0.00117
Os8 0.00054 -0.00004 -0.00107
Os9 0.00000 0.00042 -0.00119
Os10 0.00070 0.00197 -0.00083
Os11 0.00591 -0.00238 -0.04518
Os12 -0.00036 -0.00150 0.00138
Os13 0.00035 0.00076 0.00346
Os14 0.00876 0.00091 -0.00940
Os15 -0.00070 0.00283 0.00011
Os16 -0.00798 0.00063 -0.01104
Os17 -0.00082 -0.00129 0.00235
Os18 0.00123 -0.00299 0.00132
Os19 -0.00009 0.00104 0.00062
Os20 -0.00085 -0.00192 -0.00017
Os21 -0.00076 0.00122 -0.00016
Os22 -0.03367 -0.00178 0.31615
Os23 0.00038 0.00411 -0.00041
Os24 0.00514 0.00363 -0.00288
Os25 0.04412 0.00260 -0.02740
Os26 -0.00103 -0.00171 0.00059
Os27 -0.03561 -0.00036 -0.03465
Os28 -0.00513 -0.00045 -0.00446
Os29 -0.00040 -0.00640 -0.00063
Os30 -0.00002 -0.00020 -0.00031
Os31 -0.00038 -0.00160 -0.00089
Os32 0.00503 0.00336 -0.04953
Os33 -0.00017 -0.00380 0.00156
Os34 -0.00448 0.00225 0.00290
Os35 -0.04473 0.00037 -0.03947
Os36 0.00052 -0.00046 -0.00065
Os37 0.05193 0.00243 -0.02898
Os38 0.00239 0.00020 0.00419
Os39 -0.00060 -0.00039 0.00030
Os40 0.00011 -0.00211 0.00057

Os23 moved by 0.01499 -0.00058 0.00000; energy -623409.057214
Pd1 -0.00043 0.00089 0.00001
Pd2 -0.00045 -0.00323 0.00037
Pd3 0.00014 -0.00036 -0.00012
Pd4 0.00009 -0.00445 -0.00035
Pd5 -0.00035 -0.00326 -0.00167
Pd6 0.00700 0.00199 -0.00128
Pd7 0.00039 0.00248 -0.00004
Pd8 0.00013 0.00134 0.00011
Pd9 -0.00018 -0.00086 0.00019
Pd10 -0.00007 0.00299 0.00030
Pd11 0.00064 -0.00349 0.00089
Pd12 -0.00045 0.00158 -0.00011
Pd13 0.00013 -0.00140 -0.00061
Pd14 -0.00003 -0.00170 0.00020
Pd15 0.00001 0.00055 0.00001
Pd16 0.00069 0.00253 0.00022
Pd17 0.00030 -0.00073 0.00107
Pd18 0.00025 -0.00069 -0.00002
Pd19 -0.00034 0.00513 0.00000
Pd20 0.00021 -0.00099 0.00014
Pd21 0.00004 0.00153 -0.00031
Pd22 0.00029 -0.00175 0.00010
Pd23 0.00071 0.00364 -0.00037
Pd24 0.00218 -0.00327 0.00167
Os1 0.00018 0.00079 0.00074
Os2 0.00291 -0.00168 -0.00447
Os3 0.00099 -0.00021 0.00309
Os4 0.00357 -0.00082 -0.00036
Os5 -0.00030 0.00417 -0.00006
Os6 0.00085 -0.00166 -0.00070
Os7 0.00022 0.00070 0.00044
Os8 -0.00096 0.00004 -0.00050
Os9 0.00071 0.00048 -0.00010
Os10 0.08065 -0.00133 0.03594
Os11 0.01284 -0.00227 0.00142
Os12 -0.00093 -0.00241 -0.00600
Os13 0.03180 0.00013 0.04780
Os14 -0.00107 0.00099 -0.00058
Os15 0.00092 0.00272 0.00043
Os16 -0.00437 0.00062 0.00088
Os17 -0.00153 -0.00143 -0.00084
Os18 0.00036 -0.00309 0.00077
Os19 -0.00074 0.00108 -0.00007
Os20 0.00550 -0.00170 0.00359
Os21 0.00563 0.00141 0.00945
Os22 0.00056 -0.00159 -0.00034
Os23 -0.32672 0.01346 0.00411
Os24 0.07396 0.00104 -0.03515
Os25 0.01399 0.00226 0.00514
Os26 -0.00113 -0.00155 -0.00008
Os27 0.00112 -0.00026 0.00027
Os28 -0.00454 -0.00033 -0.00075
Os29 0.00477 -0.00647 0.00019
Os30 -0.00029 -0.00016 0.00076
Os31 0.00208 -0.00147 -0.00503
Os32 0.00477 0.00338 0.00037
Os33 -0.00045 -0.00491 -0.00374
Os34 0.01015 0.00253 -0.01026
Os35 0.00165 0.00046 -0.00255
Os36 0.00008 -0.00072 -0.00090
Os37 -0.00336 0.00248 -0.00032
Os38 0.00163 0.00011 -0.00001
Os39 0.00031 -0.00053 -0.00011
Os40 0.07327 -0.00274 -0.04284

Os23 moved by -0.01499 0.00058 0.00000; energy -623409.057443
Pd1 0.00046 0.00119 -0.00011
Pd2 0.00030 -0.00340 -0.00039
Pd3 -0.00021 -0.00071 0.00014
Pd4 -0.00005 -0.00440 0.00021
Pd5 0.00076 -0.00332 0.00166
Pd6 -0.00680 0.00180 0.00116
Pd7 -0.00040 0.00234 0.00003
Pd8 -0.00035 0.00150 -0.00027
Pd9 0.00022 -0.00064 -0.00014
Pd10 -0.00010 0.00301 -0.00015
Pd11 -0.00072 -0.00339 -0.00108
Pd12 0.00044 0.00143 0.00023
Pd13 0.00023 -0.00138 0.00027
Pd14 0.00009 -0.00164 -0.00018
Pd15 -0.00013 0.00066 0.00000
Pd16 -0.00045 0.00232 -0.00024
Pd17 0.00017 -0.00058 -0.00070
Pd18 -0.00018 -0.00077 -0.00001
Pd19 0.00055 0.00499 -0.00033
Pd20 -0.00032 -0.00110 0.00006
Pd21 -0.00007 0.00165 0.00036
Pd22 -0.00035 -0.00176 -0.00006
Pd23 -0.00086 0.00371 0.00061
Pd24 -0.00243 -0.00327 -0.00163
Os1 0.00027 0.00071 -0.00048
Os2 -0.00266 0.00035 0.00468
Os3 -0.00112 -0.00009 -0.00309
Os4 -0.00331 -0.00086 0.00059
Os5 0.00076 0.00394 0.00005
Os6 -0.00066 -0.00171 0.00077
Os7 -0.00027 0.00055 -0.00018
Os8 0.00081 -0.00004 0.00073
Os9 -0.00106 0.00062 -0.00024
Os10 -0.08876 0.00557 -0.03973
Os11 -0.01275 -0.00226 -0.00168
Os12 0.00116 -0.00058 0.00472
Os13 -0.02901 0.00119 -0.04576
Os14 0.00073 0.00095 0.00077
Os15 -0.00068 0.00270 -0.00003
Os16 0.00502 0.00057 -0.00076
Os17 0.00200 -0.00140 0.00085
Os18 0.00044 -0.00301 -0.00102
Os19 0.00143 0.00103 0.00009
Os20 -0.00595 -0.00208 -0.00385
Os21 -0.00644 0.00100 -0.00911
Os22 -0.00084 -0.00178 0.00046
Os23 0.32958 -0.00542 -0.00353
Os24 -0.06655 0.00619 0.03308
Os25 -0.01373 0.00270 -0.00553
Os26 0.00068 -0.00171 0.00007
Os27 -0.00099 -0.00035 -0.00041
Os28 0.00389 -0.00042 0.00060
Os29 -0.00475 -0.00625 -0.00007
Os30 -0.00025 -0.00018 -0.00012
Os31 -0.00210 -0.00157 0.00468
Os32 -0.00456 0.00332 -0.00039
Os33 0.00042 -0.00279 0.00519
Os34 -0.00984 0.00191 0.01030
Os35 -0.00233 0.00041 0.00237
Os36 -0.00006 -0.00037 0.00047
Os37 0.00277 0.00248 0.00026
Os38 -0.00176 0.00021 -0.00003
Os39 -0.00066 -0.00037 -0.00006
Os40 -0.07864 -0.00141 0.04590

Os23 moved by -0.00167 0.00000 0.01491; energy -623409.057334
Pd1 0.00001 0.00104 -0.00004
Pd2 -0.00003 -0.00343 -0.00021
Pd3 0.00003 -0.00053 0.00001
Pd4 -0.00014 -0.00443 -0.00003
Pd5 0.00069 -0.00330 0.00034
Pd6 -0.00116 0.00198 -0.00099
Pd7 -0.00013 0.00242 0.00024
Pd8 0.00006 0.00149 -0.00020
Pd9 0.00004 -0.00070 -0.00007
Pd10 0.00024 0.00299 0.00003
Pd11 -0.00115 -0.00343 -0.00111
Pd12 0.00017 0.00152 0.00007
Pd13 0.00004 -0.00136 -0.00001
Pd14 0.00029 -0.00170 -0.00005
Pd15 -0.00054 0.00057 -0.00015
Pd16 -0.00037 0.00234 0.00047
Pd17 -0.00190 -0.00060 -0.00059
Pd18 -0.00005 -0.00079 -0.00010
Pd19 0.00014 0.00499 -0.00003
Pd20 -0.00019 -0.00099 0.00014
Pd21 -0.00017 0.00167 0.00008
Pd22 0.00037 -0.00173 0.00003
Pd23 0.00051 0.00366 0.00037
Pd24 0.00018 -0.00329 -0.00239
Os1 0.00063 0.00082 0.00136
Os2 -0.00859 -0.00069 0.05528
Os3 0.00085 -0.00015 0.00372
Os4 0.00092 -0.00081 0.00136
Os5 0.00027 0.00419 -0.00032
Os6 0.00093 -0.00169 -0.00100
Os7 0.00012 0.00066 0.00092
Os8 0.00055 0.00008 -0.00059
Os9 -0.00033 0.00044 0.00035
Os10 0.04246 0.00220 0.02205
Os11 -0.00168 -0.00222 -0.00147
Os12 -0.00224 -0.00154 0.06044
Os13 0.04322 0.00078 0.03795
Os14 0.00410 0.00083 -0.00314
Os15 0.00055 0.00283 0.00049
Os16 0.00072 0.00047 -0.00057
Os17 0.00090 -0.00140 0.00020
Os18 -0.00022 -0.00300 0.00049
Os19 -0.00011 0.00100 -0.00029
Os20 0.00791 -0.00197 0.01304
Os21 0.00099 0.00115 0.00326
Os22 0.00012 -0.00174 0.00071
Os23 0.04042 0.00397 -0.32548
Os24 -0.04266 0.00377 0.02280
Os25 -0.00335 0.00253 0.00376
Os26 -0.00115 -0.00160 0.00037
Os27 -0.00139 -0.00034 0.00026
Os28 0.00056 -0.00040 -0.00079
Os29 0.00025 -0.00644 0.00027
Os30 0.00085 -0.00021 0.00049
Os31 -0.00144 -0.00149 0.00755
Os32 0.00151 0.00332 -0.00121
Os33 -0.00663 -0.00376 0.05615
Os34 -0.01031 0.00225 0.01065
Os35 -0.00066 0.00047 -0.00280
Os36 -0.00044 -0.00060 -0.00057
Os37 -0.00134 0.00249 -0.00027
Os38 -0.00028 0.00019 -0.00023
Os39 -0.00064 -0.00050 0.00025
Os40 -0.06232 -0.00230 0.03874

Os23 moved by 0.00167 0.00000 -0.01491; energy -623409.057333
Pd1 0.00003 0.00105 -0.00006
Pd2 -0.00012 -0.00320 0.00018
Pd3 -0.00011 -0.00055 0.00003
Pd4 0.00019 -0.00443 -0.00013
Pd5 -0.00030 -0.00328 -0.00030
Pd6 0.00165 0.00182 0.00103
Pd7 0.00010 0.00240 -0.00025
Pd8 -0.00030 0.00136 0.00003
Pd9 0.00000 -0.00079 0.00012
Pd10 -0.00040 0.00301 0.00012
Pd11 0.00108 -0.00345 0.00089
Pd12 -0.00017 0.00149 0.00004
Pd13 0.00033 -0.00143 -0.00034
Pd14 -0.00024 -0.00164 0.00007
Pd15 0.00040 0.00064 0.00015
Pd16 0.00062 0.00250 -0.00053
Pd17 0.00238 -0.00071 0.00102
Pd18 0.00011 -0.00067 0.00008
Pd19 0.00005 0.00513 -0.00032
Pd20 0.00008 -0.00109 0.00007
Pd21 0.00014 0.00152 -0.00004
Pd22 -0.00043 -0.00177 0.00002
Pd23 -0.00067 0.00368 -0.00013
Pd24 -0.00029 -0.00325 0.00238
Os1 -0.00017 0.00068 -0.00115
Os2 0.00888 -0.00064 -0.05508
Os3 -0.00085 -0.00015 -0.00312
Os4 -0.00081 -0.00086 -0.00103
Os5 0.00013 0.00393 0.00031
Os6 -0.00074 -0.00168 0.00111
Os7 -0.00020 0.00058 -0.00063
Os8 -0.00067 -0.00009 0.00081
Os9 0.00003 0.00066 -0.00069
Os10 -0.04477 0.00177 -0.02237
Os11 0.00177 -0.00231 0.00116
Os12 0.00170 -0.00146 -0.05524
Os13 -0.04123 0.00058 -0.03776
Os14 -0.00456 0.00109 0.00330
Os15 -0.00029 0.00259 -0.00012
Os16 0.00003 0.00073 0.00068
Os17 -0.00055 -0.00143 -0.00020
Os18 0.00107 -0.00309 -0.00073
Os19 0.00081 0.00110 0.00035
Os20 -0.00844 -0.00182 -0.01386
Os21 -0.00128 0.00126 -0.00260
Os22 -0.00030 -0.00163 -0.00048
Os23 -0.04029 0.00409 0.32448
Os24 0.04565 0.00369 -0.02291
Os25 0.00248 0.00244 -0.00423
Os26 0.00077 -0.00167 -0.00036
Os27 0.00160 -0.00027 -0.00039
Os28 -0.00125 -0.00035 0.00069
Os29 -0.00031 -0.00628 -0.00017
Os30 -0.00142 -0.00013 0.00011
Os31 0.00093 -0.00155 -0.00734
Os32 -0.00145 0.00337 0.00117
Os33 0.00740 -0.00392 -0.06157
Os34 0.01065 0.00220 -0.01097
Os35 -0.00034 0.00041 0.00269
Os36 0.00046 -0.00049 0.00016
Os37 0.00091 0.00247 0.00021
Os38 0.00010 0.00013 0.00016
Os39 0.00033 -0.00040 -0.00043
Os40 0.06008 -0.00189 -0.03807

Os24 moved by 0.01499 -0.00058 0.00000; energy -623409.057628
Pd1 0.00013 0.00109 -0.00015
Pd2 -0.00001 -0.00335 -0.00013
Pd3 -0.00024 -0.00060 0.00020
Pd4 0.00025 -0.00443 0.00005
Pd5 -0.00056 -0.00329 0.00071
Pd6 0.00042 0.00194 0.00001
Pd7 -0.00024 0.00243 0.00010
Pd8 -0.00017 0.00148 -0.00044
Pd9 0.00002 -0.00071 0.00008
Pd10 -0.00007 0.00299 -0.00017
Pd11 -0.00015 -0.00341 -0.00015
Pd12 -0.00006 0.00149 -0.00012
Pd13 0.00051 -0.00143 -0.00010
Pd14 0.00008 -0.00170 -0.00025
Pd15 -0.00003 0.00067 0.00000
Pd16 0.00057 0.00240 -0.00009
Pd17 -0.00021 -0.00060 0.00038
Pd18 0.00000 -0.00075 0.00007
Pd19 0.00050 0.00507 -0.00004
Pd20 -0.00032 -0.00103 0.00035
Pd21 0.00008 0.00163 0.00009
Pd22 -0.00014 -0.00179 0.00008
Pd23 -0.00048 0.00366 -0.00021
Pd24 0.00220 -0.00328 -0.00014
Os1 0.00248 0.00080 0.00183
Os2 0.00008 -0.00071 -0.00093
Os3 0.00262 -0.00118 -0.00752
Os4 0.00242 -0.00093 -0.00146
Os5 -0.00065 0.00404 0.00053
Os6 0.00115 -0.00165 -0.00020
Os7 -0.00044 0.00062 0.00117
Os8 0.00074 0.00001 -0.00030
Os9 -0.00049 0.00048 -0.00040
Os10 0.01065 0.00186 0.00370
Os11 -0.00003 -0.00228 0.00443
Os12 0.00973 -0.00137 -0.00690
Os13 0.00498 -0.00012 -0.00370
Os14 0.00663 0.00133 0.00801
Os15 0.00019 0.00282 0.00002
Os16 0.00706 0.00057 -0.00041
Os17 -0.00404 -0.00146 0.00066
Os18 0.00222 -0.00303 -0.00075
Os19 0.00106 0.00107 -0.00002
Os20 0.00140 -0.00184 0.00398
Os21 0.00691 0.00124 0.00143
Os22 0.01396 -0.00166 -0.00317
Os23 0.06645 0.00169 -0.03540
Os24 -0.29530 0.01232 -0.00108
Os25 0.06018 -0.00016 0.04444
Os26 0.00505 -0.00164 0.00042
Os27 0.00020 -0.00031 0.00063
Os28 0.00210 -0.00029 -0.00031
Os29 -0.00515 -0.00644 -0.00026
Os30 -0.00159 -0.00016 -0.00022
Os31 0.00047 -0.00160 -0.00105
Os32 0.00214 0.00337 0.00060
Os33 0.02832 -0.00436 0.04329
Os34 0.00446 0.00132 -0.00277
Os35 0.05260 -0.00018 -0.04470
Os36 -0.00084 -0.00059 0.00052
Os37 0.01166 0.00240 0.00083
Os38 -0.00439 0.00007 -0.00048
Os39 -0.00156 -0.00043 -0.00077
Os40 0.00451 -0.00210 -0.00385

Os24 moved by -0.01499 0.00058 0.00000; energy -623409.057523
Pd1 -0.00009 0.00100 0.00004
Pd2 -0.00014 -0.00328 0.00010
Pd3 0.00016 -0.00048 -0.00017
Pd4 -0.00021 -0.00443 -0.00019
Pd5 0.00098 -0.00329 -0.00068
Pd6 -0.00009 0.00186 -0.00013
Pd7 0.00023 0.00239 -0.00011
Pd8 -0.00007 0.00136 0.00029
Pd9 0.00002 -0.00078 -0.00003
Pd10 -0.00012 0.00302 0.00034
Pd11 0.00005 -0.00347 -0.00007
Pd12 0.00005 0.00151 0.00024
Pd13 -0.00015 -0.00136 -0.00024
Pd14 -0.00003 -0.00164 0.00026
Pd15 -0.00010 0.00054 -0.00001
Pd16 -0.00031 0.00245 0.00005
Pd17 0.00067 -0.00071 0.00002
Pd18 0.00007 -0.00070 -0.00009
Pd19 -0.00029 0.00504 -0.00029
Pd20 0.00021 -0.00105 -0.00014
Pd21 -0.00011 0.00156 -0.00005
Pd22 0.00006 -0.00172 -0.00005
Pd23 0.00034 0.00368 0.00046
Pd24 -0.00234 -0.00325 0.00014
Os1 -0.00198 0.00070 -0.00155
Os2 0.00017 -0.00062 0.00149
Os3 -0.00281 0.00089 0.00785
Os4 -0.00217 -0.00075 0.00179
Os5 0.00109 0.00407 -0.00055
Os6 -0.00096 -0.00171 0.00028
Os7 0.00039 0.00063 -0.00089
Os8 -0.00089 -0.00002 0.00052
Os9 0.00016 0.00062 0.00001
Os10 -0.01140 0.00211 -0.00391
Os11 0.00018 -0.00226 -0.00458
Os12 -0.00982 -0.00163 0.00620
Os13 -0.00498 0.00150 0.00214
Os14 -0.00666 0.00059 -0.00798
Os15 0.00000 0.00260 0.00034
Os16 -0.00644 0.00063 0.00047
Os17 0.00451 -0.00137 -0.00065
Os18 -0.00141 -0.00305 0.00052
Os19 -0.00031 0.00103 0.00007
Os20 -0.00189 -0.00196 -0.00440
Os21 -0.00756 0.00117 -0.00098
Os22 -0.01388 -0.00170 0.00328
Os23 -0.07408 0.00661 0.03772
Os24 0.29493 -0.00485 0.00066
Os25 -0.05378 0.00488 -0.04181
Os26 -0.00554 -0.00163 -0.00044
Os27 -0.00023 -0.00029 -0.00073
Os28 -0.00269 -0.00045 0.00020
Os29 0.00515 -0.00629 0.00032
Os30 0.00107 -0.00017 0.00086
Os31 -0.00061 -0.00144 0.00087
Os32 -0.00180 0.00334 -0.00066
Os33 -0.03058 -0.00329 -0.04534
Os34 -0.00475 0.00311 0.00355
Os35 -0.04884 0.00103 0.04228
Os36 0.00088 -0.00050 -0.00092
Os37 -0.01235 0.00256 -0.00082
Os38 0.00438 0.00024 0.00041
Os39 0.00123 -0.00046 0.00060
Os40 -0.00452 -0.00210 0.00407

Os24 moved by -0.00167 0.00000 0.01491; energy -623409.057641
Pd1 0.00007 0.00111 -0.00014
Pd2 -0.00009 -0.00331 -0.00027
Pd3 -0.00006 -0.00063 0.00009
Pd4 -0.00014 -0.00451 -0.00006
Pd5 0.00002 -0.00325 0.00007
Pd6 -0.00004 0.00186 -0.00056
Pd7 0.00002 0.00240 0.00004
Pd8 0.00003 0.00146 0.00000
Pd9 0.00003 -0.00072 0.00004
Pd10 0.00005 0.00304 0.00019
Pd11 0.00009 -0.00340 0.00013
Pd12 -0.00014 0.00151 -0.00001
Pd13 0.00009 -0.00146 -0.00022
Pd14 0.00002 -0.00169 0.00005
Pd15 0.00012 0.00061 -0.00001
Pd16 0.00035 0.00240 0.00024
Pd17 0.00045 -0.00070 0.00019
Pd18 0.00005 -0.00076 0.00014
Pd19 0.00011 0.00510 -0.00049
Pd20 -0.00011 -0.00109 0.00020
Pd21 -0.00009 0.00165 0.00002
Pd22 -0.00019 -0.00173 0.00002
Pd23 -0.00034 0.00372 -0.00002
Pd24 0.00004 -0.00326 0.00011
Os1 -0.00059 0.00075 0.00129
Os2 0.00110 -0.00072 0.00497
Os3 -0.00599 -0.00036 0.06672
Os4 -0.00260 -0.00081 0.00441
Os5 -0.00042 0.00405 -0.00029
Os6 -0.00048 -0.00168 0.00098
Os7 -0.00040 0.00056 -0.00028
Os8 -0.00043 0.00000 0.00068
Os9 -0.00017 0.00069 -0.00014
Os10 -0.00406 0.00200 0.00356
Os11 -0.00078 -0.00226 -0.00356
Os12 -0.01091 -0.00142 0.00839
Os13 -0.00548 0.00071 0.04312
Os14 0.00918 0.00087 0.01196
Os15 0.00068 0.00264 0.00056
Os16 0.00075 0.00058 -0.00116
Os17 0.00055 -0.00140 0.00047
Os18 0.00028 -0.00309 -0.00077
Os19 0.00049 0.00088 -0.00022
Os20 0.00217 -0.00199 -0.00220
Os21 0.00161 0.00116 -0.00121
Os22 0.00355 -0.00165 0.00363
Os23 -0.04296 0.00401 0.02328
Os24 0.03197 0.00379 -0.30025
Os25 0.03964 0.00261 0.03727
Os26 -0.00061 -0.00153 0.00010
Os27 0.00020 -0.00037 0.00031
Os28 0.00117 -0.00022 0.00042
Os29 -0.00022 -0.00630 0.00052
Os30 -0.00029 -0.00004 0.00025
Os31 0.00111 -0.00143 0.00060
Os32 -0.00424 0.00332 -0.00477
Os33 0.03878 -0.00363 0.03340
Os34 -0.00435 0.00210 0.04317
Os35 -0.04763 0.00035 0.02685
Os36 0.00049 -0.00063 0.00006
Os37 -0.00085 0.00253 -0.00046
Os38 -0.00031 0.00019 -0.00054
Os39 -0.00008 -0.00055 0.00062
Os40 -0.00015 -0.00209 -0.00146

Os24 moved by 0.00167 0.00000 -0.01491; energy -623409.057411
Pd1 -0.00002 0.00098 0.00003
Pd2 -0.00005 -0.00333 0.00025
Pd3 -0.00003 -0.00045 -0.00006
Pd4 0.00018 -0.00435 -0.00008
Pd5 0.00044 -0.00333 -0.00005
Pd6 0.00028 0.00194 0.00039
Pd7 -0.00003 0.00242 -0.00006
Pd8 -0.00025 0.00139 -0.00015
Pd9 0.00001 -0.00077 0.00000
Pd10 -0.00023 0.00296 -0.00003
Pd11 -0.00018 -0.00347 -0.00035
Pd12 0.00014 0.00150 0.00013
Pd13 0.00026 -0.00132 -0.00012
Pd14 0.00003 -0.00165 -0.00002
Pd15 -0.00024 0.00059 0.00001
Pd16 -0.00009 0.00245 -0.00029
Pd17 0.00004 -0.00061 0.00023
Pd18 0.00002 -0.00070 -0.00015
Pd19 0.00013 0.00501 0.00017
Pd20 0.00000 -0.00099 0.00001
Pd21 0.00006 0.00154 0.00002
Pd22 0.00011 -0.00178 0.00002
Pd23 0.00020 0.00362 0.00029
Pd24 -0.00017 -0.00328 -0.00013
Os1 0.00094 0.00075 -0.00109
Os2 -0.00112 -0.00060 -0.00498
Os3 0.00585 0.00007 -0.06661
Os4 0.00309 -0.00087 -0.00448
Os5 0.00084 0.00406 0.00031
Os6 0.00067 -0.00170 -0.00090
Os7 0.00038 0.00069 0.00058
Os8 0.00028 -0.00001 -0.00048
Os9 -0.00017 0.00042 -0.00023
Os10 0.00410 0.00197 -0.00352
Os11 0.00041 -0.00227 0.00323
Os12 0.01065 -0.00158 -0.00864
Os13 0.00487 0.00063 -0.03802
Os14 -0.00900 0.00106 -0.01129
Os15 -0.00048 0.00278 -0.00018
Os16 -0.00014 0.00062 0.00121
Os17 0.00007 -0.00142 -0.00039
Os18 0.00051 -0.00300 0.00057
Os19 0.00023 0.00123 0.00024
Os20 -0.00234 -0.00180 0.00186
Os21 -0.00246 0.00125 0.00168
Os22 -0.00431 -0.00171 -0.00375
Os23 0.04049 0.00405 -0.02298
Os24 -0.03204 0.00368 0.30136
Os25 -0.03743 0.00237 -0.03721
Os26 0.00011 -0.00173 -0.00006
Os27 -0.00014 -0.00025 -0.00049
Os28 -0.00167 -0.00053 -0.00050
Os29 0.00019 -0.00643 -0.00048
Os30 -0.00022 -0.00030 0.00037
Os31 -0.00107 -0.00161 -0.00088
Os32 0.00429 0.00338 0.00464
Os33 -0.04006 -0.00407 -0.03373
Os34 0.00483 0.00234 -0.04900
Os35 0.04893 0.00052 -0.02725
Os36 -0.00044 -0.00045 -0.00053
Os37 0.00030 0.00243 0.00048
Os38 0.00022 0.00013 0.00049
Os39 -0.00032 -0.00035 -0.00079
Os40 0.00056 -0.00210 0.00139

Os25 moved by 0.01499 -0.00058 0.00000; energy -623409.057469
Pd1 0.00006 0.00105 0.00002
Pd2 -0.00009 -0.00331 -0.00032
Pd3 0.00001 -0.00059 0.00004
Pd4 -0.00008 -0.00448 -0.00012
Pd5 0.00053 -0.00329 -0.00053
Pd6 0.00044 0.00189 -0.00006
Pd7 0.00011 0.00239 -0.00013
Pd8 0.00005 0.00136 0.00012
Pd9 -0.00006 -0.00071 -0.00009
Pd10 -0.00019 0.00303 0.00010
Pd11 -0.00029 -0.00349 -0.00033
Pd12 0.00002 0.00149 0.00009
Pd13 -0.00018 -0.00137 0.00007
Pd14 0.00017 -0.00166 0.00010
Pd15 -0.00029 0.00060 0.00006
Pd16 -0.00010 0.00237 -0.00017
Pd17 0.00036 -0.00068 0.00056
Pd18 0.00004 -0.00073 -0.00007
Pd19 0.00054 0.00502 -0.00021
Pd20 -0.00016 -0.00101 -0.00031
Pd21 -0.00020 0.00159 0.00009
Pd22 -0.00009 -0.00168 0.00005
Pd23 0.00009 0.00371 0.00052
Pd24 -0.00173 -0.00321 -0.00050
Os1 -0.00018 0.00061 0.00073
Os2 0.00253 -0.00057 0.00255
Os3 0.00084 -0.00022 -0.00050
Os4 0.00245 -0.00188 -0.00665
Os5 -0.00012 0.00404 -0.00076
Os6 0.00226 -0.00159 -0.00129
Os7 0.00128 0.00065 0.00000
Os8 -0.00056 -0.00003 -0.00010
Os9 -0.00048 0.00065 0.00037
Os10 -0.00037 0.00202 0.00193
Os11 0.03280 -0.00278 0.04735
Os12 0.00144 -0.00143 -0.00114
Os13 0.05028 0.00000 -0.04459
Os14 0.00570 0.00010 -0.00354
Os15 -0.00094 0.00263 0.00026
Os16 0.00108 0.00057 0.00052
Os17 0.01167 -0.00131 0.00217
Os18 -0.00398 -0.00298 -0.00051
Os19 0.00059 0.00104 -0.00003
Os20 0.00708 -0.00195 -0.00193
Os21 -0.00304 0.00123 0.00191
Os22 0.08133 -0.00433 -0.03784
Os23 0.01366 0.00401 -0.00117
Os24 0.05386 0.00133 0.04344
Os25 -0.30710 0.01111 0.00087
Os26 -0.00451 -0.00167 -0.00039
Os27 0.01330 -0.00036 0.00684
Os28 -0.00036 -0.00041 -0.00024
Os29 0.00280 -0.00631 0.00128
Os30 0.00299 -0.00024 0.00134
Os31 0.00187 -0.00145 0.00082
Os32 0.00926 0.00344 -0.00998
Os33 0.00012 -0.00388 0.00345
Os34 0.00593 0.00247 0.00705
Os35 0.00388 -0.00041 -0.00431
Os36 0.00190 -0.00051 -0.00055
Os37 0.00073 0.00246 -0.00280
Os38 0.00765 0.00024 -0.00037
Os39 -0.00451 -0.00043 -0.00090
Os40 0.00793 -0.00215 -0.00226

Os25 moved by -0.01499 0.00058 0.00000; energy -623409.057511
Pd1 -0.00003 0.00104 -0.00012
Pd2 -0.00006 -0.00332 0.00030
Pd3 -0.00008 -0.00049 -0.00001
Pd4 0.00013 -0.00438 -0.00002
Pd5 -0.00009 -0.00328 0.00055
Pd6 -0.00019 0.00191 -0.00009
Pd7 -0.00013 0.00243 0.00011
Pd8 -0.00029 0.00148 -0.00027
Pd9 0.00011 -0.00079 0.00014
Pd10 0.00001 0.00297 0.00006
Pd11 0.00019 -0.00339 0.00010
Pd12 -0.00002 0.00151 0.00003
Pd13 0.00055 -0.00141 -0.00040
Pd14 -0.00012 -0.00167 -0.00008
Pd15 0.00016 0.00060 -0.00007
Pd16 0.00036 0.00248 0.00012
Pd17 0.00011 -0.00062 -0.00016
Pd18 0.00003 -0.00073 0.00004
Pd19 -0.00034 0.00509 -0.00011
Pd20 0.00005 -0.00107 0.00052
Pd21 0.00018 0.00159 -0.00004
Pd22 0.00001 -0.00183 -0.00002
Pd23 -0.00024 0.00364 -0.00026
Pd24 0.00159 -0.00332 0.00050
Os1 0.00051 0.00088 -0.00068
Os2 -0.00237 -0.00075 -0.00220
Os3 -0.00100 -0.00008 0.00048
Os4 -0.00220 0.00021 0.00680
Os5 0.00059 0.00408 0.00074
Os6 -0.00200 -0.00177 0.00141
Os7 -0.00131 0.00060 0.00028
Os8 0.00038 0.00003 0.00033
Os9 0.00014 0.00045 -0.00075
Os10 0.00009 0.00194 -0.00193
Os11 -0.03003 -0.00179 -0.04531
Os12 -0.00150 -0.00159 0.00043
Os13 -0.05456 0.00139 0.04673
Os14 -0.00583 0.00186 0.00303
Os15 0.00114 0.00280 0.00012
Os16 -0.00023 0.00063 -0.00041
Os17 -0.01133 -0.00152 -0.00216
Os18 0.00484 -0.00311 0.00027
Os19 0.00015 0.00106 0.00008
Os20 -0.00729 -0.00184 0.00167
Os21 0.00230 0.00118 -0.00144
Os22 -0.07370 0.00072 0.03596
Os23 -0.01406 0.00405 0.00157
Os24 -0.06010 0.00637 -0.04686
Os25 0.30708 -0.00613 -0.00110
Os26 0.00407 -0.00159 0.00036
Os27 -0.01280 -0.00024 -0.00681
Os28 -0.00027 -0.00033 0.00014
Os29 -0.00281 -0.00642 -0.00119
Os30 -0.00356 -0.00010 -0.00072
Os31 -0.00198 -0.00160 -0.00110
Os32 -0.00889 0.00323 0.00990
Os33 0.00020 -0.00380 -0.00349
Os34 -0.00628 0.00198 -0.00689
Os35 -0.00456 0.00127 0.00549
Os36 -0.00190 -0.00059 0.00016
Os37 -0.00137 0.00249 0.00272
Os38 -0.00764 0.00008 0.00034
Os39 0.00417 -0.00046 0.00068
Os40 -0.00797 -0.00203 0.00253

Os25 moved by -0.00167 0.00000 0.01491; energy -623409.057433
Pd1 -0.00007 0.00108 -0.00002
Pd2 -0.00002 -0.00342 -0.00003
Pd3 0.00004 -0.00058 -0.00003
Pd4 -0.00005 -0.00445 -0.00015
Pd5 0.00016 -0.00336 0.00009
Pd6 0.00034 0.00190 -0.00032
Pd7 -0.00002 0.00240 0.00003
Pd8 -0.00007 0.00147 0.00003
Pd9 -0.00001 -0.00072 -0.00003
Pd10 0.00000 0.00305 0.00010
Pd11 -0.00015 -0.00339 -0.00003
Pd12 0.00001 0.00152 0.00008
Pd13 0.00022 -0.00138 -0.00029
Pd14 0.00013 -0.00167 -0.00002
Pd15 -0.00023 0.00053 0.00000
Pd16 0.00000 0.00237 -0.00006
Pd17 0.00015 -0.00061 0.00029
Pd18 0.00009 -0.00079 -0.00006
Pd19 -0.00025 0.00508 0.00019
Pd20 0.00011 -0.00109 0.00019
Pd21 -0.00003 0.00170 0.00000
Pd22 0.00004 -0.00171 -0.00004
Pd23 -0.00001 0.00368 0.00013
Pd24 -0.00003 -0.00327 -0.00029
Os1 0.00239 0.00074 0.00578
Os2 -0.00129 -0.00072 0.00255
Os3 -0.00177 -0.00022 0.00467
Os4 -0.00732 -0.00090 0.06700
Os5 0.00074 0.00409 0.00027
Os6 0.00075 -0.00158 0.00155
Os7 0.00009 0.00068 0.00017
Os8 0.00095 0.00000 -0.00022
Os9 -0.00009 0.00054 -0.00016
Os10 0.00056 0.00204 0.00013
Os11 0.04355 -0.00225 0.03842
Os12 -0.00125 -0.00137 -0.00268
Os13 -0.05058 0.00061 0.02457
Os14 -0.00540 0.00096 0.04813
Os15 0.00019 0.00273 0.00010
Os16 0.00419 0.00051 -0.00301
Os17 0.00053 -0.00146 -0.00150
Os18 0.00166 -0.00303 0.00037
Os19 -0.00035 0.00104 0.00031
Os20 -0.00015 -0.00193 -0.00073
Os21 -0.00019 0.00123 0.00059
Os22 -0.04485 -0.00180 0.02718
Os23 0.00396 0.00396 0.00504
Os24 0.03536 0.00387 0.03660
Os25 0.03523 0.00251 -0.31117
Os26 -0.00028 -0.00166 -0.00024
Os27 -0.00479 -0.00026 0.00431
Os28 0.00005 -0.00039 -0.00134
Os29 -0.00146 -0.00631 0.00028
Os30 -0.00006 -0.00015 0.00114
Os31 0.00023 -0.00149 -0.00065
Os32 -0.00947 0.00342 0.01013
Os33 0.00013 -0.00390 -0.00335
Os34 0.00592 0.00229 0.01046
Os35 -0.00479 0.00050 0.04181
Os36 -0.00043 -0.00058 -0.00060
Os37 -0.00017 0.00242 -0.00375
Os38 0.00001 0.00013 0.00023
Os39 -0.00129 -0.00048 -0.00074
Os40 -0.00083 -0.00213 -0.00144

Os25 moved by 0.00167 0.00000 -0.01491; energy -623409.057475
Pd1 0.00011 0.00101 -0.00008
Pd2 -0.00013 -0.00322 0.00002
Pd3 -0.00012 -0.00049 0.00006
Pd4 0.00010 -0.00441 -0.00001
Pd5 0.00028 -0.00322 -0.00007
Pd6 -0.00009 0.00190 0.00016
Pd7 0.00001 0.00242 -0.00005
Pd8 -0.00016 0.00137 -0.00017
Pd9 0.00005 -0.00077 0.00008
Pd10 -0.00018 0.00296 0.00006
Pd11 0.00006 -0.00349 -0.00019
Pd12 -0.00002 0.00149 0.00004
Pd13 0.00013 -0.00141 -0.00006
Pd14 -0.00009 -0.00167 0.00005
Pd15 0.00011 0.00067 0.00000
Pd16 0.00026 0.00247 0.00000
Pd17 0.00035 -0.00070 0.00013
Pd18 -0.00002 -0.00067 0.00004
Pd19 0.00044 0.00504 -0.00052
Pd20 -0.00022 -0.00099 0.00002
Pd21 0.00001 0.00149 0.00003
Pd22 -0.00011 -0.00180 0.00007
Pd23 -0.00013 0.00366 0.00013
Pd24 -0.00008 -0.00326 0.00030
Os1 -0.00168 0.00076 -0.00510
Os2 0.00168 -0.00060 -0.00210
Os3 0.00133 -0.00008 -0.00430
Os4 0.00751 -0.00078 -0.06689
Os5 -0.00029 0.00403 -0.00023
Os6 -0.00068 -0.00178 -0.00148
Os7 -0.00014 0.00057 0.00015
Os8 -0.00111 -0.00001 0.00043
Os9 -0.00024 0.00057 -0.00025
Os10 -0.00095 0.00193 -0.00021
Os11 -0.04160 -0.00228 -0.03798
Os12 0.00149 -0.00164 0.00200
Os13 0.04861 0.00074 -0.02459
Os14 0.00461 0.00098 -0.04200
Os15 -0.00003 0.00270 0.00025
Os16 -0.00361 0.00068 0.00314
Os17 -0.00009 -0.00136 0.00143
Os18 -0.00076 -0.00306 -0.00056
Os19 0.00107 0.00107 -0.00027
Os20 -0.00021 -0.00187 0.00046
Os21 -0.00057 0.00118 -0.00014
Os22 0.04692 -0.00157 -0.02708
Os23 -0.00357 0.00410 -0.00445
Os24 -0.03768 0.00359 -0.03742
Os25 -0.03515 0.00246 0.30928
Os26 -0.00027 -0.00161 0.00023
Os27 0.00429 -0.00036 -0.00436
Os28 -0.00063 -0.00035 0.00132
Os29 0.00155 -0.00642 -0.00023
Os30 -0.00047 -0.00020 -0.00050
Os31 -0.00036 -0.00155 0.00037
Os32 0.00997 0.00327 -0.01061
Os33 0.00062 -0.00377 0.00355
Os34 -0.00646 0.00215 -0.01076
Os35 0.00497 0.00038 -0.04705
Os36 0.00044 -0.00052 0.00015
Os37 -0.00084 0.00255 0.00386
Os38 -0.00008 0.00019 -0.00028
Os39 0.00112 -0.00041 0.00056
Os40 0.00075 -0.00207 0.00167

Os26 moved by 0.01499 -0.00058 0.00000; energy -623409.057817
Pd1 -0.00008 0.00097 0.00026
Pd2 -0.00035 -0.00337 0.00043
Pd3 0.00050 -0.00053 -0.00015
Pd4 -0.00003 -0.00445 -0.00011
Pd5 -0.00007 -0.00330 0.00009
Pd6 0.00016 0.00195 -0.00013
Pd7 0.00054 0.00241 -0.00034
Pd8 -0.00116 0.00136 -0.00215
Pd9 0.00151 -0.00077 0.00159
Pd10 -0.00025 0.00297 -0.00016
Pd11 0.00006 -0.00355 0.00005
Pd12 -0.00007 0.00144 -0.00019
Pd13 0.01518 -0.00160 0.00545
Pd14 -0.00102 -0.00166 0.00007
Pd15 0.00025 0.00072 0.00015
Pd16 0.00008 0.00242 -0.00025
Pd17 -0.00004 -0.00053 0.00003
Pd18 0.00024 -0.00071 -0.00016
Pd19 0.05361 0.00478 -0.03035
Pd20 0.00496 -0.00107 0.00200
Pd21 -0.00089 0.00169 -0.00028
Pd22 0.00003 -0.00177 0.00031
Pd23 -0.00005 0.00376 0.00020
Pd24 -0.00023 -0.00331 0.00017
Os1 0.00035 0.00081 -0.00088
Os2 -0.00038 -0.00061 0.00044
Os3 -0.00077 -0.00023 -0.00013
Os4 -0.00021 -0.00089 0.00055
Os5 0.00151 0.00320 -0.00766
Os6 0.00148 -0.00179 0.00036
Os7 0.00274 0.00075 -0.00117
Os8 -0.00141 -0.00022 0.00107
Os9 0.00314 0.00061 -0.00967
Os10 -0.00032 0.00217 0.00009
Os11 -0.00397 -0.00232 -0.00073
Os12 0.00032 -0.00143 -0.00058
Os13 -0.00014 0.00053 0.00022
Os14 0.00219 0.00103 -0.00067
Os15 -0.00109 0.00176 -0.00385
Os16 0.00658 0.00066 0.00065
Os17 -0.00022 -0.00152 -0.00157
Os18 0.01035 -0.00283 -0.00776
Os19 0.00930 0.00100 0.01514
Os20 -0.00060 -0.00189 -0.00010
Os21 0.00004 0.00115 0.00000
Os22 0.00140 -0.00167 0.00102
Os23 -0.00097 0.00409 -0.00089
Os24 0.00532 0.00381 0.00011
Os25 -0.00424 0.00253 -0.00067
Os26 -0.28077 0.00564 0.00004
Os27 0.00109 -0.00033 -0.00073
Os28 0.01230 -0.00051 0.00405
Os29 0.07341 -0.00840 -0.03776
Os30 0.05618 -0.00197 0.02934
Os31 0.00030 -0.00179 -0.00042
Os32 -0.00448 0.00341 -0.00003
Os33 0.00127 -0.00392 0.00110
Os34 0.00045 0.00226 0.00025
Os35 -0.00267 0.00043 -0.00026
Os36 0.00029 -0.00103 -0.00171
Os37 0.01191 0.00258 0.00275
Os38 0.00158 -0.00001 0.00071
Os39 0.02673 -0.00087 0.04257
Os40 -0.00088 -0.00205 0.00029

Os26 moved by -0.01499 0.00058 0.00000; energy -623409.057563
Pd1 0.00013 0.00111 -0.00036
Pd2 0.00025 -0.00326 -0.00047
Pd3 -0.00057 -0.00055 0.00014
Pd4 0.00008 -0.00440 -0.00005
Pd5 0.00050 -0.00327 -0.00007
Pd6 0.00013 0.00185 -0.00001
Pd7 -0.00057 0.00241 0.00031
Pd8 0.00093 0.00148 0.00203
Pd9 -0.00148 -0.00074 -0.00154
Pd10 0.00007 0.00303 0.00032
Pd11 -0.00015 -0.00333 -0.00027
Pd12 0.00005 0.00157 0.00030
Pd13 -0.01480 -0.00118 -0.00575
Pd14 0.00107 -0.00168 -0.00008
Pd15 -0.00038 0.00048 -0.00014
Pd16 0.00019 0.00242 0.00020
Pd17 0.00051 -0.00078 0.00039
Pd18 -0.00018 -0.00075 0.00015
Pd19 -0.04987 0.00533 0.02791
Pd20 -0.00481 -0.00102 -0.00179
Pd21 0.00086 0.00150 0.00033
Pd22 -0.00010 -0.00173 -0.00026
Pd23 -0.00009 0.00358 0.00006
Pd24 0.00010 -0.00322 -0.00018
Os1 0.00010 0.00068 0.00113
Os2 0.00064 -0.00071 -0.00003
Os3 0.00060 -0.00006 0.00023
Os4 0.00043 -0.00078 -0.00031
Os5 -0.00110 0.00492 0.00796
Os6 -0.00139 -0.00158 -0.00029
Os7 -0.00286 0.00049 0.00147
Os8 0.00123 0.00023 -0.00085
Os9 -0.00336 0.00049 0.00892
Os10 -0.00004 0.00178 -0.00013
Os11 0.00412 -0.00222 0.00054
Os12 -0.00006 -0.00158 -0.00016
Os13 0.00002 0.00082 -0.00043
Os14 -0.00240 0.00089 0.00078
Os15 0.00129 0.00369 0.00229
Os16 -0.00620 0.00053 -0.00062
Os17 0.00089 -0.00130 0.00178
Os18 -0.01009 -0.00326 0.00767
Os19 -0.00843 0.00108 -0.01458
Os20 0.00034 -0.00189 -0.00019
Os21 -0.00074 0.00126 0.00049
Os22 -0.00181 -0.00169 -0.00099
Os23 0.00085 0.00397 0.00125
Os24 -0.00528 0.00365 -0.00034
Os25 0.00434 0.00244 0.00030
Os26 0.28180 -0.00897 -0.00008
Os27 -0.00095 -0.00028 0.00064
Os28 -0.01308 -0.00024 -0.00430
Os29 -0.08151 -0.00409 0.03968
Os30 -0.05060 0.00144 -0.02584
Os31 -0.00038 -0.00126 0.00016
Os32 0.00450 0.00328 -0.00001
Os33 -0.00100 -0.00375 -0.00106
Os34 -0.00058 0.00219 -0.00013
Os35 0.00221 0.00045 0.00011
Os36 -0.00025 -0.00008 0.00215
Os37 -0.01226 0.00238 -0.00265
Os38 -0.00169 0.00032 -0.00088
Os39 -0.03000 0.00001 -0.04476
Os40 0.00079 -0.00213 -0.00005

Os26 moved by -0.00167 0.00000 0.01491; energy -623409.057371
Pd1 0.00028 0.00106 -0.00018
Pd2 -0.00100 -0.00335 -0.00054
Pd3 -0.00079 -0.00056 0.00027
Pd4 0.00014 -0.00447 0.00023
Pd5 0.00024 -0.00329 0.00011
Pd6 -0.00007 0.00196 -0.00008
Pd7 -0.00001 0.00244 0.00013
Pd8 -0.00091 0.00145 -0.00201
Pd9 0.00063 -0.00076 0.00041
Pd10 -0.00025 0.00307 -0.00014
Pd11 -0.00008 -0.00335 -0.00030
Pd12 0.00012 0.00156 0.00052
Pd13 0.00605 -0.00136 0.00128
Pd14 -0.00025 -0.00168 -0.00023
Pd15 -0.00007 0.00044 0.00008
Pd16 0.00018 0.00243 0.00024
Pd17 0.00013 -0.00071 0.00042
Pd18 -0.00008 -0.00077 -0.00009
Pd19 -0.04496 0.00493 0.01994
Pd20 -0.00272 -0.00107 0.00153
Pd21 -0.00008 0.00162 0.00032
Pd22 -0.00021 -0.00167 -0.00026
Pd23 -0.00008 0.00365 0.00002
Pd24 -0.00001 -0.00330 -0.00008
Os1 0.00051 0.00073 -0.00026
Os2 -0.00001 -0.00072 -0.00052
Os3 0.00052 -0.00004 -0.00006
Os4 -0.00011 -0.00088 -0.00021
Os5 -0.00620 0.00411 0.05645
Os6 0.00124 -0.00172 0.00019
Os7 0.00102 0.00067 0.00249
Os8 0.00046 -0.00008 0.00528
Os9 -0.00247 0.00061 0.00741
Os10 0.00014 0.00191 -0.00007
Os11 -0.00177 -0.00230 0.00007
Os12 0.00014 -0.00148 -0.00063
Os13 -0.00041 0.00059 0.00077
Os14 0.00015 0.00097 -0.00031
Os15 -0.00827 0.00259 0.05369
Os16 0.00233 0.00065 -0.00122
Os17 -0.00044 -0.00146 -0.00298
Os18 -0.00684 -0.00305 0.00853
Os19 0.01024 0.00103 0.01110
Os20 -0.00022 -0.00190 -0.00065
Os21 -0.00009 0.00108 0.00013
Os22 -0.00184 -0.00153 -0.00084
Os23 -0.00008 0.00401 0.00065
Os24 -0.00007 0.00381 0.00000
Os25 0.00014 0.00238 -0.00043
Os26 0.03156 -0.00143 -0.31364
Os27 0.00056 -0.00039 0.00005
Os28 -0.00085 -0.00020 0.00271
Os29 -0.05471 -0.00633 0.03011
Os30 0.03318 -0.00012 0.03842
Os31 -0.00031 -0.00140 0.00076
Os32 0.00090 0.00323 0.00005
Os33 -0.00012 -0.00379 0.00031
Os34 0.00020 0.00220 0.00056
Os35 0.00024 0.00047 0.00006
Os36 0.00668 -0.00069 0.03661
Os37 -0.00126 0.00252 -0.00116
Os38 0.00347 0.00018 -0.00265
Os39 0.03599 -0.00045 0.04766
Os40 0.00020 -0.00205 0.00001

Os26 moved by 0.00167 0.00000 -0.01491; energy -623409.057474
Pd1 -0.00023 0.00102 0.00008
Pd2 0.00089 -0.00329 0.00050
Pd3 0.00074 -0.00051 -0.00025
Pd4 -0.00009 -0.00439 -0.00037
Pd5 0.00019 -0.00329 -0.00008
Pd6 0.00037 0.00185 -0.00006
Pd7 -0.00002 0.00238 -0.00016
Pd8 0.00065 0.00139 0.00186
Pd9 -0.00064 -0.00074 -0.00039
Pd10 0.00008 0.00294 0.00030
Pd11 -0.00002 -0.00353 0.00008
Pd12 -0.00014 0.00145 -0.00040
Pd13 -0.00580 -0.00142 -0.00163
Pd14 0.00035 -0.00166 0.00023
Pd15 -0.00006 0.00077 -0.00008
Pd16 0.00008 0.00242 -0.00028
Pd17 0.00037 -0.00060 -0.00002
Pd18 0.00014 -0.00069 0.00006
Pd19 0.04672 0.00518 -0.02042
Pd20 0.00259 -0.00101 -0.00133
Pd21 0.00001 0.00156 -0.00026
Pd22 0.00014 -0.00184 0.00030
Pd23 -0.00006 0.00369 0.00023
Pd24 -0.00011 -0.00324 0.00009
Os1 -0.00008 0.00077 0.00048
Os2 0.00031 -0.00060 0.00093
Os3 -0.00070 -0.00025 0.00014
Os4 0.00036 -0.00080 0.00048
Os5 0.00654 0.00401 -0.05638
Os6 -0.00104 -0.00165 -0.00013
Os7 -0.00114 0.00058 -0.00219
Os8 -0.00072 0.00008 -0.00548
Os9 0.00228 0.00049 -0.00811
Os10 -0.00044 0.00206 0.00004
Os11 0.00175 -0.00224 -0.00028
Os12 0.00005 -0.00153 -0.00008
Os13 0.00033 0.00076 -0.00093
Os14 -0.00028 0.00096 0.00044
Os15 0.00799 0.00283 -0.04836
Os16 -0.00177 0.00054 0.00127
Os17 0.00145 -0.00136 0.00287
Os18 0.00702 -0.00305 -0.00846
Os19 -0.00895 0.00107 -0.01063
Os20 -0.00002 -0.00189 0.00039
Os21 -0.00064 0.00134 0.00033
Os22 0.00141 -0.00183 0.00090
Os23 -0.00013 0.00405 -0.00031
Os24 0.00024 0.00366 -0.00021
Os25 -0.00007 0.00259 0.00001
Os26 -0.03122 -0.00184 0.31459
Os27 -0.00052 -0.00022 -0.00019
Os28 0.00080 -0.00055 -0.00282
Os29 0.05200 -0.00640 -0.02991
Os30 -0.03209 -0.00022 -0.03718
Os31 0.00017 -0.00164 -0.00104
Os32 -0.00093 0.00346 -0.00010
Os33 0.00036 -0.00390 -0.00028
Os34 -0.00038 0.00225 -0.00044
Os35 -0.00065 0.00041 -0.00018
Os36 -0.00655 -0.00040 -0.04284
Os37 0.00077 0.00245 0.00126
Os38 -0.00351 0.00014 0.00252
Os39 -0.03785 -0.00043 -0.04833
Os40 -0.00027 -0.00213 0.00023

Os27 moved by 0.01499 -0.00058 0.00000; energy -623409.057310
Pd1 -0.00007 0.00111 -0.00006
Pd2 -0.00013 -0.00329 0.00012
Pd3 0.00027 -0.00059 0.00005
Pd4 0.00002 -0.00444 -0.00004
Pd5 0.00014 -0.00330 0.00006
Pd6 0.00122 0.00189 0.00024
Pd7 0.00010 0.00237 0.00000
Pd8 0.00014 0.00144 -0.00035
Pd9 -0.00029 -0.00077 -0.00006
Pd10 0.00004 0.00302 0.00004
Pd11 0.00012 -0.00335 0.00017
Pd12 0.00003 0.00152 -0.00011
Pd13 0.00003 -0.00138 -0.00059
Pd14 0.00013 -0.00164 -0.00010
Pd15 -0.00024 0.00061 0.00011
Pd16 0.00020 0.00236 -0.00029
Pd17 0.00035 -0.00063 -0.00011
Pd18 0.00009 -0.00080 0.00011
Pd19 -0.00204 0.00507 -0.00063
Pd20 -0.00058 -0.00111 0.00060
Pd21 0.00001 0.00161 0.00006
Pd22 0.00002 -0.00173 0.00006
Pd23 -0.00003 0.00367 -0.00009
Pd24 -0.00038 -0.00328 0.00043
Os1 0.00047 0.00068 -0.00109
Os2 0.00037 -0.00077 0.00094
Os3 0.00029 -0.00005 -0.00131
Os4 0.00320 -0.00085 0.00151
Os5 0.00096 0.00418 0.00111
Os6 0.00286 -0.00274 -0.00699
Os7 0.00092 0.00057 0.00321
Os8 0.00265 0.00008 -0.00006
Os9 -0.00012 0.00051 -0.00047
Os10 -0.00227 0.00193 0.00005
Os11 0.05515 -0.00290 -0.04665
Os12 -0.00270 -0.00157 -0.00198
Os13 0.01169 0.00072 0.00173
Os14 0.00075 0.00090 0.00012
Os15 0.01274 0.00277 -0.00094
Os16 0.00510 -0.00020 -0.00348
Os17 0.03251 -0.00199 0.04469
Os18 0.00034 -0.00306 -0.00094
Os19 -0.00341 0.00096 0.00006
Os20 0.00218 -0.00187 0.00076
Os21 -0.00049 0.00120 0.00019
Os22 0.05946 -0.00428 0.04256
Os23 0.00095 0.00406 -0.00119
Os24 0.00032 0.00372 0.00011
Os25 0.01300 0.00251 -0.00330
Os26 0.00074 -0.00167 0.00067
Os27 -0.30776 0.00843 0.00221
Os28 0.07206 -0.00274 -0.03297
Os29 0.01276 -0.00657 0.00814
Os30 -0.00114 -0.00004 0.00242
Os31 -0.00096 -0.00151 -0.00099
Os32 0.00574 0.00360 0.00789
Os33 -0.00400 -0.00380 0.00048
Os34 0.00567 0.00216 0.00066
Os35 0.00137 0.00040 0.00484
Os36 0.00427 -0.00060 -0.00130
Os37 0.00523 0.00164 -0.00571
Os38 0.01028 0.00022 -0.01061
Os39 0.00164 -0.00037 -0.00471
Os40 -0.00198 -0.00201 0.00072

Os27 moved by -0.01499 0.00058 0.00000; energy -623409.057640
Pd1 0.00010 0.00098 -0.00004
Pd2 -0.00001 -0.00334 -0.00014
Pd3 -0.00035 -0.00049 -0.00002
Pd4 0.00002 -0.00442 -0.00011
Pd5 0.00030 -0.00328 -0.00004
Pd6 -0.00093 0.00191 -0.00037
Pd7 -0.00011 0.00245 -0.00001
Pd8 -0.00038 0.00140 0.00019
Pd9 0.00033 -0.00072 0.00011
Pd10 -0.00023 0.00298 0.00012
Pd11 -0.00021 -0.00353 -0.00039
Pd12 -0.00004 0.00149 0.00022
Pd13 0.00032 -0.00141 0.00024
Pd14 -0.00008 -0.00170 0.00012
Pd15 0.00011 0.00060 -0.00011
Pd16 0.00007 0.00249 0.00025
Pd17 0.00012 -0.00067 0.00052
Pd18 -0.00002 -0.00066 -0.00013
Pd19 0.00224 0.00504 0.00026
Pd20 0.00046 -0.00098 -0.00038
Pd21 -0.00003 0.00157 -0.00002
Pd22 -0.00010 -0.00178 -0.00003
Pd23 -0.00010 0.00367 0.00035
Pd24 0.00027 -0.00325 -0.00044
Os1 -0.00016 0.00082 0.00130
Os2 -0.00007 -0.00055 -0.00053
Os3 -0.00045 -0.00024 0.00142
Os4 -0.00299 -0.00083 -0.00131
Os5 -0.00047 0.00394 -0.00107
Os6 -0.00271 -0.00062 0.00683
Os7 -0.00097 0.00067 -0.00307
Os8 -0.00271 -0.00008 0.00026
Os9 -0.00022 0.00059 0.00009
Os10 0.00191 0.00204 -0.00011
Os11 -0.05961 -0.00159 0.04878
Os12 0.00281 -0.00144 0.00125
Os13 -0.01165 0.00064 -0.00196
Os14 -0.00127 0.00101 0.00004
Os15 -0.01256 0.00266 0.00125
Os16 -0.00443 0.00142 0.00305
Os17 -0.02939 -0.00087 -0.04252
Os18 0.00059 -0.00302 0.00078
Os19 0.00412 0.00115 -0.00002
Os20 -0.00243 -0.00192 -0.00102
Os21 -0.00022 0.00122 0.00030
Os22 -0.06664 0.00115 -0.04572
Os23 -0.00115 0.00400 0.00158
Os24 -0.00011 0.00375 -0.00029
Os25 -0.01311 0.00246 0.00289
Os26 -0.00129 -0.00160 -0.00066
Os27 0.30945 -0.00905 -0.00218
Os28 -0.06555 0.00177 0.03099
Os29 -0.01233 -0.00616 -0.00787
Os30 0.00067 -0.00031 -0.00175
Os31 0.00087 -0.00153 0.00070
Os32 -0.00588 0.00310 -0.00789
Os33 0.00424 -0.00388 -0.00048
Os34 -0.00577 0.00228 -0.00050
Os35 -0.00191 0.00047 -0.00513
Os36 -0.00412 -0.00049 0.00087
Os37 -0.00601 0.00331 0.00706
Os38 -0.01002 0.00009 0.01047
Os39 -0.00210 -0.00052 0.00446
Os40 0.00189 -0.00218 -0.00046

Os27 moved by -0.00167 0.00000 0.01491; energy -623409.057434
Pd1 0.00000 0.00105 -0.00010
Pd2 -0.00017 -0.00340 -0.00023
Pd3 -0.00015 -0.00056 0.00002
Pd4 0.00000 -0.00449 -0.00001
Pd5 0.00028 -0.00338 -0.00003
Pd6 0.00024 0.00190 0.00020
Pd7 -0.00002 0.00241 -0.00001
Pd8 -0.00011 0.00144 0.00000
Pd9 0.00008 -0.00070 0.00007
Pd10 -0.00007 0.00306 0.00012
Pd11 -0.00001 -0.00342 -0.00011
Pd12 0.00007 0.00155 0.00009
Pd13 0.00025 -0.00141 -0.00025
Pd14 0.00014 -0.00171 0.00001
Pd15 -0.00006 0.00051 0.00004
Pd16 -0.00001 0.00233 0.00002
Pd17 -0.00003 -0.00053 0.00027
Pd18 -0.00004 -0.00079 -0.00003
Pd19 -0.00003 0.00507 0.00016
Pd20 -0.00028 -0.00100 0.00024
Pd21 0.00003 0.00171 0.00008
Pd22 0.00002 -0.00167 -0.00014
Pd23 -0.00007 0.00368 0.00012
Pd24 0.00010 -0.00327 -0.00014
Os1 -0.00142 0.00066 0.00444
Os2 -0.00074 -0.00069 -0.00066
Os3 -0.00058 -0.00011 0.00137
Os4 -0.00086 -0.00090 0.00124
Os5 0.00109 0.00410 0.00130
Os6 -0.00678 -0.00168 0.06495
Os7 0.00023 0.00065 0.00610
Os8 0.00065 0.00002 0.00200
Os9 0.00025 0.00045 -0.00033
Os10 -0.00002 0.00206 -0.00012
Os11 -0.05418 -0.00222 0.02917
Os12 0.00002 -0.00147 -0.00091
Os13 0.00018 0.00055 -0.00098
Os14 -0.00365 0.00100 -0.00385
Os15 0.00136 0.00271 -0.00188
Os16 -0.00757 0.00062 0.04938
Os17 0.04503 -0.00139 0.03577
Os18 0.00418 -0.00301 -0.00214
Os19 0.00021 0.00114 0.00165
Os20 0.00042 -0.00190 0.00007
Os21 -0.00048 0.00123 0.00026
Os22 0.03430 -0.00161 0.03449
Os23 0.00008 0.00399 0.00067
Os24 0.00066 0.00377 0.00040
Os25 0.00571 0.00249 0.00530
Os26 -0.00101 -0.00168 0.00005
Os27 0.03676 -0.00030 -0.31046
Os28 -0.04051 -0.00051 0.02412
Os29 -0.00569 -0.00632 0.00112
Os30 -0.00074 -0.00024 0.00089
Os31 0.00031 -0.00155 -0.00004
Os32 0.00780 0.00326 0.01098
Os33 0.00028 -0.00382 0.00013
Os34 -0.00066 0.00226 -0.00115
Os35 0.00130 0.00044 -0.00244
Os36 0.00052 -0.00047 -0.00124
Os37 -0.00508 0.00253 0.04341
Os38 -0.01034 0.00022 0.00941
Os39 -0.00081 -0.00052 -0.00334
Os40 -0.00038 -0.00215 0.00051

Os27 moved by 0.00167 0.00000 -0.01491; energy -623409.057487
Pd1 0.00005 0.00103 0.00000
Pd2 0.00003 -0.00324 0.00019
Pd3 0.00006 -0.00052 0.00001
Pd4 0.00004 -0.00438 -0.00015
Pd5 0.00016 -0.00320 0.00005
Pd6 0.00004 0.00189 -0.00034
Pd7 0.00000 0.00241 0.00000
Pd8 -0.00013 0.00140 -0.00017
Pd9 -0.00004 -0.00079 -0.00002
Pd10 -0.00011 0.00295 0.00004
Pd11 -0.00009 -0.00346 -0.00010
Pd12 -0.00008 0.00146 0.00003
Pd13 0.00011 -0.00138 -0.00008
Pd14 -0.00008 -0.00163 0.00001
Pd15 -0.00006 0.00070 -0.00005
Pd16 0.00026 0.00251 -0.00005
Pd17 0.00050 -0.00077 0.00014
Pd18 0.00011 -0.00066 0.00002
Pd19 0.00032 0.00505 -0.00052
Pd20 0.00013 -0.00108 -0.00002
Pd21 -0.00008 0.00148 -0.00003
Pd22 -0.00009 -0.00184 0.00018
Pd23 -0.00007 0.00366 0.00014
Pd24 -0.00022 -0.00327 0.00014
Os1 0.00154 0.00084 -0.00384
Os2 0.00095 -0.00063 0.00102
Os3 0.00044 -0.00018 -0.00121
Os4 0.00117 -0.00078 -0.00094
Os5 -0.00069 0.00401 -0.00126
Os6 0.00699 -0.00168 -0.06488
Os7 -0.00010 0.00059 -0.00539
Os8 -0.00092 -0.00002 -0.00183
Os9 -0.00059 0.00066 -0.00002
Os10 -0.00024 0.00191 0.00013
Os11 0.05224 -0.00232 -0.02908
Os12 0.00011 -0.00153 0.00019
Os13 -0.00034 0.00080 0.00075
Os14 0.00359 0.00093 0.00395
Os15 -0.00105 0.00271 0.00219
Os16 0.00754 0.00058 -0.04347
Os17 -0.04290 -0.00143 -0.03517
Os18 -0.00342 -0.00309 0.00186
Os19 0.00057 0.00096 -0.00163
Os20 -0.00064 -0.00190 -0.00037
Os21 -0.00024 0.00119 0.00021
Os22 -0.03703 -0.00177 -0.03497
Os23 -0.00035 0.00407 -0.00036
Os24 -0.00065 0.00371 -0.00052
Os25 -0.00497 0.00247 -0.00557
Os26 0.00058 -0.00158 0.00011
Os27 -0.03636 -0.00030 0.30918
Os28 0.04229 -0.00024 -0.02419
Os29 0.00512 -0.00641 -0.00098
Os30 0.00028 -0.00010 -0.00029
Os31 -0.00039 -0.00149 -0.00021
Os32 -0.00817 0.00342 -0.01156
Os33 -0.00010 -0.00386 -0.00013
Os34 0.00051 0.00219 0.00125
Os35 -0.00134 0.00044 0.00249
Os36 -0.00044 -0.00062 0.00079
Os37 0.00516 0.00244 -0.04876
Os38 0.01068 0.00010 -0.00995
Os39 0.00000 -0.00037 0.00333
Os40 0.00041 -0.00205 -0.00029

Os28 moved by 0.01499 -0.00058 0.00000; energy -623409.057615
Pd1 -0.00002 0.00110 -0.00030
Pd2 -0.00015 -0.00335 -0.00090
Pd3 -0.00048 -0.00065 0.00011
Pd4 0.00010 -0.00445 0.00006
Pd5 0.00021 -0.00336 0.00019
Pd6 0.00010 0.00197 -0.00025
Pd7 0.00004 0.00242 -0.00010
Pd8 -0.00055 0.00151 -0.00076
Pd9 0.00028 -0.00069 0.00019
Pd10 -0.00026 0.00302 0.00019
Pd11 -0.00004 -0.00339 -0.00049
Pd12 -0.00010 0.00151 0.00011
Pd13 0.00069 -0.00148 0.00097
Pd14 -0.00001 -0.00169 -0.00020
Pd15 0.00000 0.00056 -0.00004
Pd16 0.00013 0.00242 -0.00003
Pd17 -0.00016 -0.00069 0.00030
Pd18 0.00012 -0.00075 0.00010
Pd19 0.00691 0.00501 -0.00083
Pd20 -0.00021 -0.00107 0.00038
Pd21 -0.00028 0.00166 0.00017
Pd22 -0.00004 -0.00178 -0.00018
Pd23 -0.00032 0.00371 0.00032
Pd24 0.00023 -0.00328 0.00023
Os1 0.00288 0.00069 -0.00146
Os2 -0.00016 -0.00069 0.00012
Os3 0.00001 -0.00017 -0.00023
Os4 0.00116 -0.00081 0.00103
Os5 0.00254 0.00398 -0.00053
Os6 0.00082 -0.00174 0.00050
Os7 0.00124 -0.00046 -0.00805
Os8 0.00219 -0.00012 -0.00114
Os9 0.00035 0.00062 0.00241
Os10 0.00381 0.00200 -0.00007
Os11 0.00051 -0.00228 -0.00296
Os12 0.00093 -0.00136 -0.00063
Os13 -0.00358 0.00049 -0.00129
Os14 0.00693 0.00116 0.00034
Os15 0.00053 0.00276 0.00369
Os16 0.01023 0.00082 -0.00807
Os17 0.00509 -0.00230 -0.00359
Os18 0.00571 -0.00277 0.00926
Os19 0.00547 0.00105 0.00355
Os20 0.00058 -0.00189 0.00037
Os21 -0.00037 0.00122 0.00002
Os22 0.01152 -0.00178 0.00576
Os23 -0.00429 0.00401 0.00063
Os24 0.00242 0.00388 0.00157
Os25 0.00000 0.00248 0.00013
Os26 0.01251 -0.00168 0.00062
Os27 0.06517 -0.00265 -0.03304
Os28 -0.29347 0.00815 -0.00327
Os29 0.05947 -0.00913 0.04228
Os30 -0.00062 -0.00009 -0.00303
Os31 -0.00048 -0.00149 -0.00074
Os32 -0.00005 0.00330 0.00066
Os33 -0.00199 -0.00386 -0.00083
Os34 -0.00372 0.00219 0.00021
Os35 0.01117 0.00057 0.00035
Os36 0.00435 -0.00051 -0.00192
Os37 0.03001 0.00200 0.04575
Os38 0.00344 -0.00069 -0.00357
Os39 0.05062 -0.00094 -0.04463
Os40 0.00090 -0.00225 0.00057

Os28 moved by -0.01499 0.00058 0.00000; energy -623409.057579
Pd1 0.00007 0.00099 0.00019
Pd2 0.00000 -0.00328 0.00086
Pd3 0.00041 -0.00043 -0.00009
Pd4 -0.00007 -0.00441 -0.00021
Pd5 0.00023 -0.00322 -0.00017
Pd6 0.00018 0.00183 0.00010
Pd7 -0.00005 0.00240 0.00009
Pd8 0.00034 0.00133 0.00061
Pd9 -0.00023 -0.00081 -0.00013
Pd10 0.00009 0.00298 -0.00003
Pd11 -0.00005 -0.00349 0.00028
Pd12 0.00009 0.00149 0.00001
Pd13 -0.00032 -0.00130 -0.00132
Pd14 0.00006 -0.00164 0.00022
Pd15 -0.00012 0.00065 0.00004
Pd16 0.00013 0.00242 -0.00001
Pd17 0.00063 -0.00061 0.00011
Pd18 -0.00005 -0.00071 -0.00012
Pd19 -0.00676 0.00510 0.00054
Pd20 0.00011 -0.00101 -0.00018
Pd21 0.00024 0.00152 -0.00013
Pd22 -0.00003 -0.00173 0.00021
Pd23 0.00018 0.00364 -0.00006
Pd24 -0.00033 -0.00326 -0.00024
Os1 -0.00255 0.00080 0.00167
Os2 0.00043 -0.00064 0.00033
Os3 -0.00014 -0.00012 0.00033
Os4 -0.00096 -0.00087 -0.00079
Os5 -0.00207 0.00414 0.00062
Os6 -0.00071 -0.00161 -0.00028
Os7 -0.00131 0.00170 0.00859
Os8 -0.00224 0.00012 0.00143
Os9 -0.00070 0.00047 -0.00278
Os10 -0.00417 0.00196 -0.00001
Os11 -0.00027 -0.00225 0.00282
Os12 -0.00069 -0.00164 -0.00006
Os13 0.00344 0.00086 0.00116
Os14 -0.00726 0.00076 -0.00022
Os15 -0.00020 0.00265 -0.00322
Os16 -0.00999 0.00039 0.00825
Os17 -0.00449 -0.00051 0.00228
Os18 -0.00468 -0.00332 -0.00954
Os19 -0.00482 0.00106 -0.00354
Os20 -0.00081 -0.00190 -0.00065
Os21 -0.00037 0.00119 0.00046
Os22 -0.01228 -0.00159 -0.00599
Os23 0.00415 0.00405 -0.00024
Os24 -0.00238 0.00360 -0.00182
Os25 0.00008 0.00248 -0.00054
Os26 -0.01286 -0.00159 -0.00055
Os27 -0.07243 0.00226 0.03484
Os28 0.29237 -0.00890 0.00302
Os29 -0.05300 -0.00383 -0.03921
Os30 0.00006 -0.00025 0.00367
Os31 0.00039 -0.00154 0.00044
Os32 -0.00005 0.00339 -0.00073
Os33 0.00227 -0.00383 0.00090
Os34 0.00360 0.00225 -0.00010
Os35 -0.01152 0.00030 -0.00049
Os36 -0.00406 -0.00057 0.00128
Os37 -0.03319 0.00300 -0.04795
Os38 -0.00368 0.00098 0.00403
Os39 -0.04662 0.00002 0.04238
Os40 -0.00098 -0.00194 -0.00034

Os28 moved by -0.00167 0.00000 0.01491; energy -623409.057544
Pd1 0.00002 0.00110 0.00002
Pd2 0.00006 -0.00333 0.00022
Pd3 -0.00005 -0.00055 0.00012
Pd4 0.00005 -0.00448 -0.00023
Pd5 0.00014 -0.00333 0.00015
Pd6 -0.00008 0.00191 -0.00005
Pd7 -0.00006 0.00239 -0.00006
Pd8 -0.00069 0.00146 0.00018
Pd9 0.00012 -0.00074 -0.00013
Pd10 -0.00010 0.00307 0.00008
Pd11 -0.00005 -0.00341 -0.00027
Pd12 -0.00003 0.00152 0.00019
Pd13 -0.00003 -0.00146 0.00003
Pd14 0.00005 -0.00164 0.00010
Pd15 -0.00009 0.00055 0.00003
Pd16 0.00013 0.00248 0.00006
Pd17 0.00040 -0.00072 0.00018
Pd18 0.00003 -0.00077 0.00000
Pd19 0.00015 0.00511 -0.00208
Pd20 0.00001 -0.00106 -0.00005
Pd21 -0.00007 0.00157 0.00012
Pd22 -0.00002 -0.00177 0.00013
Pd23 -0.00014 0.00369 -0.00004
Pd24 -0.00013 -0.00335 0.00035
Os1 0.00193 0.00080 0.00145
Os2 0.00033 -0.00062 0.00007
Os3 -0.00010 -0.00016 -0.00037
Os4 0.00014 -0.00069 0.00050
Os5 -0.00073 0.00404 0.00121
Os6 0.00164 -0.00175 0.00519
Os7 -0.00753 0.00061 0.06726
Os8 -0.00268 0.00002 0.00246
Os9 -0.00019 0.00068 -0.00156
Os10 0.00030 0.00193 0.00026
Os11 0.00023 -0.00236 -0.00282
Os12 0.00010 -0.00152 -0.00080
Os13 -0.00057 0.00064 0.00014
Os14 0.00044 0.00093 -0.00061
Os15 0.00010 0.00267 -0.00274
Os16 -0.00906 0.00069 0.00971
Os17 -0.00697 -0.00144 0.04929
Os18 0.00872 -0.00321 0.01176
Os19 0.00124 0.00095 0.00020
Os20 0.00003 -0.00196 0.00028
Os21 -0.00007 0.00129 0.00035
Os22 -0.00550 -0.00160 0.00315
Os23 -0.00024 0.00393 -0.00068
Os24 -0.00052 0.00385 0.00012
Os25 -0.00020 0.00247 -0.00165
Os26 0.00219 -0.00149 0.00306
Os27 -0.04057 -0.00041 0.02431
Os28 0.02913 -0.00009 -0.30448
Os29 0.03924 -0.00625 0.03495
Os30 0.00058 -0.00010 0.00012
Os31 -0.00074 -0.00149 -0.00046
Os32 0.00291 0.00330 -0.00240
Os33 0.00026 -0.00385 0.00038
Os34 0.00111 0.00218 0.00061
Os35 -0.00039 0.00042 -0.00112
Os36 -0.00328 -0.00071 -0.00083
Os37 0.04089 0.00246 0.03627
Os38 -0.00243 0.00007 0.03879
Os39 -0.04896 -0.00052 0.02864
Os40 -0.00036 -0.00198 0.00095

Os28 moved by 0.00167 0.00000 -0.01491; energy -623409.057449
Pd1 0.00003 0.00099 -0.00012
Pd2 -0.00021 -0.00330 -0.00025
Pd3 -0.00004 -0.00053 -0.00009
Pd4 0.00000 -0.00438 0.00008
Pd5 0.00029 -0.00324 -0.00012
Pd6 0.00036 0.00189 -0.00008
Pd7 0.00004 0.00243 0.00004
Pd8 0.00047 0.00139 -0.00033
Pd9 -0.00008 -0.00075 0.00019
Pd10 -0.00008 0.00293 0.00007
Pd11 -0.00004 -0.00347 0.00005
Pd12 0.00001 0.00148 -0.00007
Pd13 0.00036 -0.00132 -0.00039
Pd14 0.00000 -0.00170 -0.00008
Pd15 -0.00003 0.00066 -0.00004
Pd16 0.00013 0.00236 -0.00010
Pd17 0.00009 -0.00059 0.00023
Pd18 0.00004 -0.00069 -0.00002
Pd19 0.00011 0.00501 0.00179
Pd20 -0.00012 -0.00103 0.00024
Pd21 0.00006 0.00161 -0.00008
Pd22 -0.00005 -0.00175 -0.00009
Pd23 0.00000 0.00365 0.00031
Pd24 0.00002 -0.00319 -0.00035
Os1 -0.00137 0.00071 -0.00127
Os2 -0.00007 -0.00071 0.00031
Os3 -0.00005 -0.00013 0.00051
Os4 0.00003 -0.00099 -0.00032
Os5 0.00101 0.00407 -0.00113
Os6 -0.00171 -0.00161 -0.00556
Os7 0.00746 0.00064 -0.06682
Os8 0.00281 -0.00003 -0.00262
Os9 -0.00012 0.00042 0.00114
Os10 -0.00066 0.00204 -0.00031
Os11 0.00041 -0.00218 0.00257
Os12 0.00013 -0.00149 0.00008
Os13 0.00028 0.00072 -0.00027
Os14 -0.00065 0.00099 0.00070
Os15 -0.00034 0.00274 0.00291
Os16 0.00919 0.00050 -0.00928
Os17 0.00678 -0.00140 -0.04390
Os18 -0.00749 -0.00287 -0.01139
Os19 -0.00047 0.00116 -0.00018
Os20 -0.00037 -0.00184 -0.00058
Os21 -0.00064 0.00111 0.00011
Os22 0.00587 -0.00176 -0.00320
Os23 0.00016 0.00413 0.00105
Os24 0.00051 0.00361 -0.00037
Os25 0.00016 0.00250 0.00112
Os26 -0.00331 -0.00177 -0.00328
Os27 0.03833 -0.00020 -0.02443
Os28 -0.02990 -0.00066 0.30536
Os29 -0.03693 -0.00646 -0.03428
Os30 -0.00095 -0.00025 0.00059
Os31 0.00065 -0.00155 0.00023
Os32 -0.00290 0.00338 0.00247
Os33 0.00017 -0.00383 -0.00033
Os34 -0.00129 0.00227 -0.00052
Os35 -0.00010 0.00045 0.00104
Os36 0.00328 -0.00038 0.00027
Os37 -0.04306 0.00250 -0.03674
Os38 0.00278 0.00025 -0.04479
Os39 0.05068 -0.00038 -0.02898
Os40 0.00032 -0.00220 -0.00071

Os29 moved by 0.01499 -0.00058 0.00000; energy -623409.057539
Pd1 0.00013 0.00100 -0.00021
Pd2 0.00046 -0.00328 -0.00021
Pd3 0.00006 -0.00045 -0.00019
Pd4 -0.00012 -0.00445 -0.00005
Pd5 0.00045 -0.00321 -0.00019
Pd6 -0.00018 0.00190 -0.00014
Pd7 -0.00003 0.00239 0.00000
Pd8 0.00139 0.00133 0.00168
Pd9 -0.00042 -0.00075 -0.00013
Pd10 -0.00010 0.00299 0.00010
Pd11 -0.00014 -0.00356 -0.00023
Pd12 0.00008 0.00154 0.00012
Pd13 -0.00145 -0.00138 -0.00151
Pd14 -0.00011 -0.00169 -0.00017
Pd15 -0.00010 0.00063 0.00001
Pd16 0.00008 0.00248 0.00036
Pd17 0.00051 -0.00064 0.00028
Pd18 -0.00010 -0.00072 0.00003
Pd19 0.00069 0.00514 -0.00001
Pd20 -0.00016 -0.00093 -0.00099
Pd21 0.00067 0.00152 -0.00025
Pd22 -0.00009 -0.00175 -0.00012
Pd23 -0.00006 0.00363 0.00003
Pd24 -0.00016 -0.00326 -0.00015
Os1 0.00154 0.00080 -0.00003
Os2 -0.00018 -0.00062 0.00056
Os3 0.00029 -0.00014 0.00020
Os4 -0.00044 -0.00080 0.00025
Os5 0.00007 0.00402 0.00218
Os6 0.00245 -0.00160 0.00186
Os7 0.00123 0.00042 -0.00139
Os8 0.00299 -0.00099 -0.00599
Os9 0.00123 0.00052 0.00078
Os10 -0.00143 0.00193 -0.00029
Os11 0.01213 -0.00230 0.00175
Os12 0.00058 -0.00163 -0.00054
Os13 -0.00218 0.00082 0.00022
Os14 -0.00467 0.00086 -0.00056
Os15 0.03672 0.00201 0.05494
Os16 0.00117 0.00054 -0.00081
Os17 0.04835 -0.00190 -0.04068
Os18 0.00548 -0.00384 -0.00540
Os19 0.00220 0.00122 -0.00253
Os20 -0.00034 -0.00195 -0.00095
Os21 -0.00071 0.00122 0.00064
Os22 0.00080 -0.00174 0.00056
Os23 0.00470 0.00405 0.00103
Os24 -0.00513 0.00351 -0.00091
Os25 0.00283 0.00251 -0.00138
Os26 0.08122 -0.00391 -0.04591
Os27 0.01247 -0.00019 -0.00402
Os28 0.05284 -0.00279 0.04301
Os29 -0.30480 0.00208 -0.00318
Os30 0.02133 -0.00040 0.01711
Os31 0.00000 -0.00143 0.00013
Os32 0.00622 0.00327 0.00038
Os33 0.00020 -0.00374 -0.00044
Os34 0.00148 0.00227 0.00010
Os35 -0.00402 0.00042 0.00077
Os36 0.01083 -0.00056 -0.01725
Os37 0.00011 0.00247 0.00282
Os38 0.00387 0.00055 0.00757
Os39 0.00680 -0.00132 -0.00316
Os40 0.00051 -0.00213 0.00047

Os29 moved by -0.01499 0.00058 0.00000; energy -623409.057477
Pd1 -0.00008 0.00109 0.00009
Pd2 -0.00058 -0.00336 0.00017
Pd3 -0.00014 -0.00063 0.00022
Pd4 0.00015 -0.00441 -0.00010
Pd5 -0.00002 -0.00337 0.00021
Pd6 0.00049 0.00190 0.00000
Pd7 0.00001 0.00243 -0.00001
Pd8 -0.00164 0.00151 -0.00186
Pd9 0.00045 -0.00074 0.00016
Pd10 -0.00008 0.00302 0.00006
Pd11 0.00005 -0.00332 0.00002
Pd12 -0.00009 0.00147 0.00000
Pd13 0.00178 -0.00140 0.00113
Pd14 0.00019 -0.00165 0.00019
Pd15 -0.00002 0.00058 -0.00003
Pd16 0.00018 0.00237 -0.00041
Pd17 -0.00005 -0.00066 0.00012
Pd18 0.00017 -0.00074 -0.00006
Pd19 -0.00041 0.00498 -0.00035
Pd20 0.00000 -0.00116 0.00121
Pd21 -0.00071 0.00167 0.00031
Pd22 0.00002 -0.00176 0.00017
Pd23 -0.00008 0.00371 0.00023
Pd24 0.00006 -0.00328 0.00015
Os1 -0.00117 0.00070 0.00026
Os2 0.00049 -0.00071 -0.00012
Os3 -0.00045 -0.00015 -0.00010
Os4 0.00070 -0.00087 0.00000
Os5 0.00040 0.00410 -0.00225
Os6 -0.00239 -0.00176 -0.00180
Os7 -0.00137 0.00083 0.00164
Os8 -0.00308 0.00100 0.00595
Os9 -0.00162 0.00058 -0.00113
Os10 0.00105 0.00204 0.00022
Os11 -0.01197 -0.00223 -0.00201
Os12 -0.00038 -0.00136 -0.00019
Os13 0.00212 0.00054 -0.00041
Os14 0.00439 0.00107 0.00070
Os15 -0.03352 0.00336 -0.05235
Os16 -0.00089 0.00064 0.00086
Os17 -0.05187 -0.00089 0.04287
Os18 -0.00470 -0.00223 0.00467
Os19 -0.00139 0.00089 0.00269
Os20 0.00006 -0.00185 0.00067
Os21 -0.00002 0.00119 -0.00019
Os22 -0.00107 -0.00163 -0.00056
Os23 -0.00483 0.00401 -0.00061
Os24 0.00519 0.00395 0.00067
Os25 -0.00277 0.00246 0.00102
Os26 -0.07370 0.00042 0.04408
Os27 -0.01264 -0.00042 0.00403
Os28 -0.05963 0.00228 -0.04623
Os29 0.30426 -0.01480 0.00353
Os30 -0.02148 0.00007 -0.01637
Os31 -0.00011 -0.00161 -0.00041
Os32 -0.00609 0.00341 -0.00038
Os33 0.00009 -0.00394 0.00046
Os34 -0.00163 0.00218 0.00004
Os35 0.00351 0.00046 -0.00089
Os36 -0.01049 -0.00055 0.01658
Os37 -0.00064 0.00249 -0.00291
Os38 -0.00411 -0.00022 -0.00766
Os39 -0.00731 0.00040 0.00424
Os40 -0.00056 -0.00206 -0.00022

Os29 moved by -0.00167 0.00000 0.01491; energy -623409.057469
Pd1 0.00003 0.00112 -0.00009
Pd2 -0.00046 -0.00339 0.00013
Pd3 0.00002 -0.00062 -0.00018
Pd4 -0.00008 -0.00452 -0.00009
Pd5 0.00013 -0.00331 -0.00008
Pd6 0.00015 0.00186 0.00001
Pd7 0.00008 0.00231 0.00004
Pd8 -0.00016 0.00149 -0.00003
Pd9 -0.00009 -0.00072 0.00016
Pd10 -0.00005 0.00304 0.00011
Pd11 -0.00008 -0.00339 -0.00003
Pd12 0.00007 0.00152 -0.00001
Pd13 0.00042 -0.00136 -0.00040
Pd14 0.00023 -0.00168 -0.00010
Pd15 -0.00011 0.00061 0.00009
Pd16 0.00018 0.00228 -0.00025
Pd17 0.00008 -0.00064 0.00039
Pd18 -0.00010 -0.00078 -0.00001
Pd19 -0.00191 0.00499 0.00095
Pd20 -0.00075 -0.00105 0.00078
Pd21 -0.00026 0.00170 0.00005
Pd22 0.00006 -0.00168 -0.00003
Pd23 -0.00002 0.00378 0.00025
Pd24 0.00014 -0.00322 -0.00035
Os1 -0.00068 0.00075 0.00141
Os2 -0.00007 -0.00068 -0.00012
Os3 -0.00014 -0.00026 0.00056
Os4 -0.00016 -0.00087 -0.00045
Os5 0.00241 0.00400 0.00144
Os6 -0.00272 -0.00173 0.00143
Os7 0.00042 0.00058 0.00424
Os8 -0.00982 -0.00011 0.06572
Os9 0.00115 0.00066 -0.00207
Os10 -0.00018 0.00199 -0.00028
Os11 -0.00006 -0.00225 -0.00206
Os12 0.00059 -0.00148 0.00069
Os13 0.00065 0.00068 -0.00021
Os14 -0.00103 0.00092 0.00090
Os15 0.04898 0.00285 0.04665
Os16 -0.00381 0.00066 -0.00215
Os17 -0.04818 -0.00145 0.02419
Os18 -0.00079 -0.00301 0.04601
Os19 0.00513 0.00090 -0.00187
Os20 -0.00042 -0.00195 0.00016
Os21 -0.00024 0.00126 0.00005
Os22 -0.00162 -0.00162 0.00050
Os23 -0.00048 0.00396 0.00027
Os24 0.00036 0.00381 0.00046
Os25 0.00093 0.00249 0.00028
Os26 -0.04612 -0.00182 0.03066
Os27 0.00684 -0.00024 0.00246
Os28 0.03284 -0.00036 0.03381
Os29 0.03034 -0.00630 -0.31117
Os30 -0.00339 -0.00003 -0.00027
Os31 0.00033 -0.00153 -0.00049
Os32 0.00040 0.00336 -0.00142
Os33 0.00012 -0.00385 0.00055
Os34 -0.00031 0.00231 -0.00035
Os35 0.00072 0.00036 -0.00007
Os36 -0.01031 -0.00044 0.01058
Os37 0.00178 0.00236 -0.00241
Os38 0.00780 0.00020 0.01019
Os39 -0.00812 -0.00044 0.04106
Os40 -0.00065 -0.00201 -0.00020

Os29 moved by 0.00167 0.00000 -0.01491; energy -623409.057437
Pd1 0.00001 0.00097 -0.00001
Pd2 0.00030 -0.00325 -0.00014
Pd3 -0.00010 -0.00046 0.00019
Pd4 0.00012 -0.00434 -0.00006
Pd5 0.00030 -0.00326 0.00011
Pd6 0.00013 0.00194 -0.00015
Pd7 -0.00009 0.00250 -0.00006
Pd8 -0.00006 0.00135 -0.00012
Pd9 0.00014 -0.00077 -0.00009
Pd10 -0.00013 0.00296 0.00004
Pd11 -0.00001 -0.00349 -0.00019
Pd12 -0.00008 0.00148 0.00013
Pd13 0.00003 -0.00142 0.00002
Pd14 -0.00019 -0.00166 0.00013
Pd15 -0.00001 0.00059 -0.00008
Pd16 0.00009 0.00256 0.00020
Pd17 0.00039 -0.00067 0.00003
Pd18 0.00017 -0.00067 -0.00001
Pd19 0.00187 0.00513 -0.00116
Pd20 0.00070 -0.00103 -0.00059
Pd21 0.00023 0.00149 -0.00001
Pd22 -0.00013 -0.00183 0.00007
Pd23 -0.00012 0.00356 0.00002
Pd24 -0.00025 -0.00331 0.00035
Os1 0.00112 0.00076 -0.00120
Os2 0.00033 -0.00064 0.00046
Os3 0.00000 -0.00003 -0.00044
Os4 0.00033 -0.00081 0.00067
Os5 -0.00173 0.00412 -0.00099
Os6 0.00300 -0.00163 -0.00128
Os7 -0.00066 0.00066 -0.00354
Os8 0.00950 0.00011 -0.06537
Os9 -0.00160 0.00044 0.00167
Os10 -0.00016 0.00197 0.00033
Os11 0.00009 -0.00228 0.00181
Os12 -0.00042 -0.00153 -0.00139
Os13 -0.00072 0.00068 0.00005
Os14 0.00087 0.00100 -0.00080
Os15 -0.04675 0.00257 -0.04566
Os16 0.00440 0.00054 0.00212
Os17 0.04711 -0.00139 -0.02393
Os18 0.00088 -0.00308 -0.04052
Os19 -0.00444 0.00121 0.00183
Os20 0.00016 -0.00185 -0.00050
Os21 -0.00048 0.00114 0.00044
Os22 0.00126 -0.00174 -0.00035
Os23 0.00033 0.00410 -0.00001
Os24 -0.00022 0.00365 -0.00065
Os25 -0.00090 0.00248 -0.00077
Os26 0.04811 -0.00145 -0.03076
Os27 -0.00631 -0.00036 -0.00233
Os28 -0.03563 -0.00041 -0.03456
Os29 -0.03084 -0.00641 0.31021
Os30 0.00211 -0.00031 0.00092
Os31 -0.00040 -0.00151 0.00028
Os32 -0.00042 0.00333 0.00138
Os33 0.00023 -0.00382 -0.00045
Os34 0.00019 0.00214 0.00041
Os35 -0.00130 0.00051 -0.00008
Os36 0.01088 -0.00066 -0.01138
Os37 -0.00190 0.00260 0.00268
Os38 -0.00827 0.00012 -0.01087
Os39 0.00845 -0.00045 -0.04641
Os40 0.00051 -0.00218 0.00038

Os30 moved by 0.01499 -0.00058 0.00000; energy -623409.057884
Pd1 0.00105 0.00119 -0.00058
Pd2 0.00218 -0.00324 -0.00141
Pd3 -0.00017 -0.00061 0.00021
Pd4 0.00008 -0.00448 -0.00026
Pd5 0.00049 -0.00325 0.00016
Pd6 0.00037 0.00185 0.00018
Pd7 -0.00010 0.00243 0.00047
Pd8 0.00290 0.00134 0.00469
Pd9 0.00093 -0.00074 0.00012
Pd10 0.00048 0.00295 0.00026
Pd11 -0.00016 -0.00342 -0.00009
Pd12 0.00040 0.00155 0.00032
Pd13 0.06177 -0.00205 0.02356
Pd14 0.00507 -0.00163 -0.00043
Pd15 -0.00038 0.00059 -0.00014
Pd16 0.00031 0.00245 0.00011
Pd17 0.00035 -0.00071 0.00039
Pd18 -0.00131 -0.00075 0.00014
Pd19 0.00088 0.00464 -0.01903
Pd20 0.01562 -0.00119 -0.00760
Pd21 -0.00091 0.00151 0.00039
Pd22 -0.00010 -0.00180 -0.00018
Pd23 -0.00027 0.00361 0.00004
Pd24 -0.00004 -0.00327 0.00004
Os1 0.00059 0.00071 0.00027
Os2 0.00055 -0.00072 0.00001
Os3 -0.00104 0.00001 0.00019
Os4 0.00082 -0.00085 0.00021
Os5 0.00481 0.00401 -0.00386
Os6 0.00015 -0.00166 0.00024
Os7 -0.00039 0.00066 0.00051
Os8 0.00036 0.00007 0.00102
Os9 -0.00120 -0.00022 -0.00261
Os10 -0.00028 0.00198 -0.00064
Os11 -0.00028 -0.00227 -0.00059
Os12 -0.00039 -0.00155 -0.00050
Os13 0.00056 0.00065 -0.00047
Os14 -0.00072 0.00096 0.00003
Os15 0.06957 0.00203 -0.05177
Os16 -0.00346 0.00057 -0.00060
Os17 0.01024 -0.00139 0.00041
Os18 0.00563 -0.00291 0.00040
Os19 0.00210 0.00043 -0.01177
Os20 -0.00013 -0.00197 -0.00032
Os21 -0.00035 0.00126 0.00002
Os22 -0.00296 -0.00171 -0.00056
Os23 -0.00009 0.00395 0.00133
Os24 -0.00132 0.00379 -0.00031
Os25 0.00339 0.00237 0.00037
Os26 0.04966 -0.00320 0.03708
Os27 -0.00088 -0.00039 -0.00063
Os28 -0.00053 -0.00027 0.00068
Os29 0.02134 -0.00655 -0.00032
Os30 -0.25493 0.00467 0.02194
Os31 0.00005 -0.00131 -0.00020
Os32 0.00165 0.00332 0.00016
Os33 -0.00059 -0.00379 -0.00031
Os34 -0.00013 0.00215 0.00012
Os35 0.00078 0.00047 -0.00009
Os36 0.00203 -0.00036 0.00525
Os37 -0.00525 0.00239 -0.00091
Os38 0.00562 0.00025 0.00030
Os39 0.00507 -0.00043 0.00394
Os40 0.00049 -0.00212 0.00063

Os30 moved by -0.01499 0.00058 0.00000; energy -623409.057820
Pd1 -0.00101 0.00090 0.00047
Pd2 -0.00225 -0.00339 0.00132
Pd3 0.00010 -0.00047 -0.00023
Pd4 -0.00004 -0.00438 0.00009
Pd5 -0.00007 -0.00333 -0.00014
Pd6 -0.00008 0.00195 -0.00033
Pd7 0.00007 0.00239 -0.00050
Pd8 -0.00311 0.00149 -0.00478
Pd9 -0.00079 -0.00076 -0.00008
Pd10 -0.00065 0.00305 -0.00009
Pd11 0.00008 -0.00345 -0.00014
Pd12 -0.00042 0.00146 -0.00018
Pd13 -0.05855 -0.00085 -0.02222
Pd14 -0.00482 -0.00170 0.00045
Pd15 0.00026 0.00061 0.00014
Pd16 -0.00004 0.00240 -0.00015
Pd17 0.00014 -0.00060 0.00002
Pd18 0.00138 -0.00071 -0.00014
Pd19 -0.00119 0.00546 0.01926
Pd20 -0.01424 -0.00090 0.00715
Pd21 0.00083 0.00168 -0.00030
Pd22 0.00003 -0.00171 0.00021
Pd23 0.00013 0.00374 0.00024
Pd24 -0.00008 -0.00326 -0.00004
Os1 -0.00013 0.00079 -0.00007
Os2 -0.00029 -0.00061 0.00038
Os3 0.00088 -0.00029 -0.00008
Os4 -0.00058 -0.00083 0.00008
Os5 -0.00459 0.00411 0.00404
Os6 -0.00001 -0.00170 -0.00010
Os7 0.00037 0.00059 -0.00018
Os8 -0.00043 -0.00007 -0.00084
Os9 0.00083 0.00133 0.00191
Os10 -0.00004 0.00198 0.00059
Os11 0.00037 -0.00226 0.00042
Os12 0.00060 -0.00146 -0.00023
Os13 -0.00068 0.00071 0.00028
Os14 0.00053 0.00097 0.00008
Os15 -0.07435 0.00341 0.05519
Os16 0.00378 0.00062 0.00062
Os17 -0.00935 -0.00143 -0.00036
Os18 -0.00541 -0.00319 -0.00059
Os19 -0.00110 0.00168 0.01215
Os20 -0.00011 -0.00183 0.00006
Os21 -0.00037 0.00116 0.00044
Os22 0.00250 -0.00165 0.00061
Os23 -0.00004 0.00411 -0.00095
Os24 0.00133 0.00368 0.00007
Os25 -0.00316 0.00259 -0.00076
Os26 -0.05707 0.00014 -0.04056
Os27 0.00094 -0.00022 0.00059
Os28 0.00014 -0.00047 -0.00078
Os29 -0.02147 -0.00618 0.00041
Os30 0.26254 -0.00509 -0.02265
Os31 -0.00015 -0.00173 -0.00008
Os32 -0.00159 0.00337 -0.00020
Os33 0.00081 -0.00389 0.00030
Os34 -0.00004 0.00230 0.00000
Os35 -0.00119 0.00041 -0.00003
Os36 -0.00200 -0.00073 -0.00567
Os37 0.00461 0.00256 0.00088
Os38 -0.00550 0.00007 -0.00035
Os39 -0.00570 -0.00047 -0.00428
Os40 -0.00054 -0.00207 -0.00039

Os30 moved by -0.00167 0.00000 0.01491; energy -623409.058054
Pd1 -0.00092 0.00104 -0.00003
Pd2 -0.00251 -0.00333 0.00137
Pd3 0.00092 -0.00058 -0.00023
Pd4 -0.00012 -0.00447 -0.00054
Pd5 0.00017 -0.00330 -0.00057
Pd6 0.00030 0.00191 -0.00001
Pd7 0.00043 0.00234 0.00003
Pd8 0.00301 0.00148 0.00659
Pd9 0.00083 -0.00078 -0.00013
Pd10 0.00013 0.00306 0.00080
Pd11 -0.00004 -0.00336 0.00000
Pd12 -0.00045 0.00153 -0.00007
Pd13 0.00721 -0.00133 -0.00185
Pd14 -0.00050 -0.00165 0.00026
Pd15 -0.00030 0.00059 0.00011
Pd16 -0.00001 0.00243 -0.00022
Pd17 0.00031 -0.00072 0.00016
Pd18 0.00070 -0.00080 0.00004
Pd19 -0.00187 0.00507 0.03316
Pd20 -0.00965 -0.00101 0.00557
Pd21 0.00047 0.00162 -0.00052
Pd22 -0.00016 -0.00177 0.00005
Pd23 0.00027 0.00368 0.00024
Pd24 -0.00009 -0.00321 -0.00020
Os1 -0.00075 0.00075 0.00098
Os2 0.00016 -0.00066 0.00013
Os3 -0.00061 -0.00017 0.00005
Os4 0.00053 -0.00084 -0.00028
Os5 -0.00486 0.00394 0.01098
Os6 -0.00013 -0.00167 0.00002
Os7 0.00030 0.00065 -0.00006
Os8 -0.00144 0.00007 -0.00101
Os9 -0.00199 0.00059 0.04373
Os10 -0.00072 0.00202 -0.00006
Os11 0.00131 -0.00224 -0.00035
Os12 0.00043 -0.00151 -0.00026
Os13 -0.00025 0.00071 -0.00059
Os14 0.00006 0.00093 0.00078
Os15 -0.04414 0.00275 0.02549
Os16 -0.00332 0.00054 -0.00017
Os17 0.00034 -0.00138 -0.00070
Os18 -0.00683 -0.00308 -0.00060
Os19 -0.03115 0.00102 0.06361
Os20 0.00022 -0.00196 -0.00060
Os21 -0.00046 0.00128 0.00085
Os22 -0.00130 -0.00176 0.00056
Os23 0.00036 0.00398 0.00029
Os24 -0.00035 0.00377 -0.00022
Os25 0.00072 0.00254 0.00066
Os26 0.02091 -0.00161 0.03666
Os27 0.00214 -0.00034 0.00085
Os28 -0.00349 -0.00042 -0.00076
Os29 0.01412 -0.00635 0.00142
Os30 0.05319 -0.00033 -0.22902
Os31 0.00018 -0.00147 0.00025
Os32 0.00125 0.00340 -0.00031
Os33 -0.00087 -0.00384 0.00012
Os34 0.00064 0.00220 -0.00010
Os35 -0.00128 0.00048 0.00015
Os36 0.00751 -0.00052 0.00841
Os37 -0.00024 0.00256 0.00043
Os38 0.00339 0.00017 0.00014
Os39 -0.00202 -0.00047 -0.00496
Os40 0.00027 -0.00216 -0.00050

Os30 moved by 0.00167 0.00000 -0.01491; energy -623409.058077
Pd1 0.00097 0.00104 -0.00007
Pd2 0.00244 -0.00331 -0.00145
Pd3 -0.00100 -0.00049 0.00023
Pd4 0.00018 -0.00439 0.00039
Pd5 0.00026 -0.00328 0.00060
Pd6 -0.00002 0.00189 -0.00013
Pd7 -0.00048 0.00248 -0.00008
Pd8 -0.00324 0.00137 -0.00671
Pd9 -0.00067 -0.00072 0.00018
Pd10 -0.00032 0.00294 -0.00065
Pd11 -0.00006 -0.00352 -0.00023
Pd12 0.00045 0.00148 0.00021
Pd13 -0.00751 -0.00145 0.00172
Pd14 0.00057 -0.00168 -0.00024
Pd15 0.00019 0.00062 -0.00010
Pd16 0.00028 0.00241 0.00018
Pd17 0.00018 -0.00059 0.00025
Pd18 -0.00064 -0.00066 -0.00003
Pd19 0.00233 0.00504 -0.03633
Pd20 0.00981 -0.00108 -0.00555
Pd21 -0.00051 0.00157 0.00061
Pd22 0.00010 -0.00174 -0.00004
Pd23 -0.00042 0.00366 0.00002
Pd24 -0.00003 -0.00332 0.00021
Os1 0.00116 0.00075 -0.00080
Os2 0.00010 -0.00067 0.00024
Os3 0.00045 -0.00012 0.00005
Os4 -0.00030 -0.00084 0.00055
Os5 0.00503 0.00418 -0.01053
Os6 0.00027 -0.00169 0.00012
Os7 -0.00022 0.00060 0.00037
Os8 0.00125 -0.00007 0.00117
Os9 0.00160 0.00051 -0.04433
Os10 0.00040 0.00195 0.00003
Os11 -0.00120 -0.00229 0.00017
Os12 -0.00024 -0.00150 -0.00047
Os13 0.00011 0.00064 0.00043
Os14 -0.00023 0.00099 -0.00068
Os15 0.04212 0.00268 -0.02414
Os16 0.00379 0.00065 0.00020
Os17 0.00043 -0.00144 0.00078
Os18 0.00739 -0.00301 0.00031
Os19 0.03042 0.00109 -0.05526
Os20 -0.00046 -0.00183 0.00032
Os21 -0.00027 0.00114 -0.00038
Os22 0.00096 -0.00160 -0.00050
Os23 -0.00052 0.00408 0.00007
Os24 0.00043 0.00370 -0.00002
Os25 -0.00059 0.00242 -0.00109
Os26 -0.02200 -0.00165 -0.03647
Os27 -0.00221 -0.00027 -0.00093
Os28 0.00310 -0.00032 0.00062
Os29 -0.01442 -0.00638 -0.00122
Os30 -0.04885 -0.00002 0.22297
Os31 -0.00029 -0.00157 -0.00050
Os32 -0.00126 0.00328 0.00026
Os33 0.00113 -0.00384 -0.00009
Os34 -0.00081 0.00224 0.00022
Os35 0.00090 0.00040 -0.00028
Os36 -0.00763 -0.00057 -0.00928
Os37 -0.00034 0.00240 -0.00043
Os38 -0.00348 0.00015 -0.00016
Os39 0.00175 -0.00042 0.00497
Os40 -0.00030 -0.00202 0.00074

Os31 moved by 0.01499 -0.00058 0.00000; energy -623409.057471
Pd1 0.00047 0.00107 0.00025
Pd2 -0.00002 -0.00347 -0.00005
Pd3 0.00012 -0.00054 -0.00015
Pd4 0.00002 -0.00452 -0.00031
Pd5 -0.00024 -0.00330 0.00087
Pd6 -0.00034 0.00189 0.00374
Pd7 -0.00008 0.00240 0.00006
Pd8 -0.00020 0.00142 -0.00008
Pd9 -0.00012 -0.00083 -0.00002
Pd10 0.00036 0.00306 -0.00015
Pd11 -0.00190 -0.00349 -0.00015
Pd12 0.00031 0.00161 0.00005
Pd13 0.00027 -0.00133 -0.00017
Pd14 0.00006 -0.00165 0.00002
Pd15 -0.00028 0.00058 0.00046
Pd16 0.00352 0.00233 0.00031
Pd17 0.05211 -0.00147 -0.00799
Pd18 -0.00028 -0.00082 -0.00010
Pd19 -0.00013 0.00511 0.00017
Pd20 0.00000 -0.00103 0.00001
Pd21 0.00007 0.00174 0.00011
Pd22 -0.00034 -0.00178 -0.00023
Pd23 -0.00061 0.00372 0.00055
Pd24 0.02429 -0.00336 0.02012
Os1 0.00057 0.00069 -0.00090
Os2 0.10630 -0.00386 0.06295
Os3 0.01485 -0.00031 -0.00320
Os4 -0.00225 -0.00085 0.00088
Os5 -0.00011 0.00389 0.00036
Os6 -0.00148 -0.00171 -0.00035
Os7 0.00302 0.00060 0.00021
Os8 -0.00068 0.00009 -0.00002
Os9 -0.00024 0.00070 -0.00032
Os10 0.00265 0.00087 -0.00977
Os11 -0.00179 -0.00228 -0.00032
Os12 0.07419 -0.00228 -0.05182
Os13 0.00513 0.00073 -0.00001
Os14 0.00812 0.00103 0.00056
Os15 -0.00053 0.00280 0.00033
Os16 -0.00137 0.00057 -0.00062
Os17 0.00098 -0.00149 -0.00008
Os18 0.00074 -0.00312 0.00001
Os19 0.00070 0.00100 -0.00016
Os20 0.00364 -0.00274 -0.01971
Os21 0.00485 0.00138 -0.01512
Os22 0.00008 -0.00183 0.00037
Os23 0.00208 0.00403 -0.00088
Os24 0.00057 0.00382 0.00104
Os25 0.00194 0.00256 0.00031
Os26 0.00010 -0.00171 -0.00020
Os27 -0.00092 -0.00018 0.00018
Os28 -0.00070 -0.00037 -0.00078
Os29 0.00006 -0.00624 0.00040
Os30 -0.00018 -0.00018 0.00057
Os31 -0.30592 0.00567 -0.00048
Os32 -0.00238 0.00341 -0.00043
Os33 0.00694 -0.00375 0.00630
Os34 0.00332 0.00228 0.00540
Os35 0.00310 0.00041 0.00012
Os36 -0.00002 -0.00045 -0.00046
Os37 0.00077 0.00243 0.00084
Os38 -0.00005 0.00020 -0.00051
Os39 -0.00035 -0.00059 0.00026
Os40 -0.00280 -0.00257 0.00772

Os31 moved by -0.01499 0.00058 0.00000; energy -623409.057605
Pd1 -0.00044 0.00102 -0.00037
Pd2 -0.00011 -0.00316 0.00002
Pd3 -0.00020 -0.00053 0.00018
Pd4 0.00002 -0.00434 0.00017
Pd5 0.00067 -0.00328 -0.00084
Pd6 0.00062 0.00191 -0.00393
Pd7 0.00005 0.00243 -0.00007
Pd8 -0.00002 0.00142 -0.00006
Pd9 0.00017 -0.00067 0.00007
Pd10 -0.00053 0.00294 0.00030
Pd11 0.00168 -0.00339 -0.00002
Pd12 -0.00033 0.00141 0.00005
Pd13 0.00009 -0.00145 -0.00017
Pd14 0.00000 -0.00169 0.00000
Pd15 0.00019 0.00062 -0.00048
Pd16 -0.00342 0.00252 -0.00036
Pd17 -0.05488 0.00029 0.00904
Pd18 0.00035 -0.00064 0.00008
Pd19 0.00037 0.00501 -0.00049
Pd20 -0.00011 -0.00106 0.00019
Pd21 -0.00010 0.00144 -0.00007
Pd22 0.00027 -0.00173 0.00029
Pd23 0.00045 0.00362 -0.00033
Pd24 -0.02555 -0.00317 -0.02109
Os1 -0.00024 0.00081 0.00104
Os2 -0.09777 0.00229 -0.05852
Os3 -0.01456 0.00002 0.00336
Os4 0.00229 -0.00082 -0.00059
Os5 0.00061 0.00423 -0.00039
Os6 0.00181 -0.00166 0.00053
Os7 -0.00320 0.00065 -0.00001
Os8 0.00055 -0.00009 0.00024
Os9 -0.00015 0.00039 -0.00004
Os10 -0.00299 0.00310 0.00991
Os11 0.00213 -0.00225 0.00016
Os12 -0.06863 -0.00077 0.04812
Os13 -0.00480 0.00065 -0.00013
Os14 -0.00874 0.00088 -0.00042
Os15 0.00072 0.00261 0.00000
Os16 0.00199 0.00062 0.00067
Os17 -0.00049 -0.00134 0.00011
Os18 0.00005 -0.00297 -0.00020
Os19 0.00001 0.00111 0.00022
Os20 -0.00325 -0.00104 0.01848
Os21 -0.00577 0.00103 0.01609
Os22 -0.00036 -0.00154 -0.00029
Os23 -0.00210 0.00402 0.00104
Os24 -0.00052 0.00364 -0.00127
Os25 -0.00191 0.00241 -0.00072
Os26 -0.00061 -0.00154 0.00021
Os27 0.00090 -0.00043 -0.00032
Os28 0.00017 -0.00038 0.00071
Os29 -0.00005 -0.00649 -0.00036
Os30 -0.00036 -0.00017 0.00007
Os31 0.29545 -0.00859 -0.00061
Os32 0.00238 0.00328 0.00038
Os33 -0.00666 -0.00393 -0.00637
Os34 -0.00303 0.00217 -0.00500
Os35 -0.00372 0.00047 -0.00031
Os36 0.00004 -0.00065 0.00009
Os37 -0.00133 0.00254 -0.00086
Os38 -0.00008 0.00012 0.00044
Os39 0.00007 -0.00030 -0.00047
Os40 0.00294 -0.00160 -0.00712

Os31 moved by -0.00167 0.00000 0.01491; energy -623409.057870
Pd1 0.00042 0.00112 0.00019
Pd2 0.00005 -0.00339 0.00012
Pd3 -0.00010 -0.00059 -0.00005
Pd4 0.00077 -0.00453 0.00015
Pd5 0.00056 -0.00333 -0.00259
Pd6 0.00201 0.00188 0.00089
Pd7 -0.00026 0.00236 -0.00033
Pd8 -0.00024 0.00148 -0.00012
Pd9 -0.00003 -0.00072 -0.00007
Pd10 -0.00025 0.00309 0.00027
Pd11 -0.00014 -0.00338 -0.00043
Pd12 0.00016 0.00150 0.00029
Pd13 0.00024 -0.00147 -0.00024
Pd14 -0.00013 -0.00161 0.00000
Pd15 -0.00077 0.00042 -0.00052
Pd16 0.00020 0.00246 0.00026
Pd17 -0.02450 -0.00074 0.00927
Pd18 -0.00032 -0.00083 -0.00028
Pd19 0.00044 0.00500 -0.00054
Pd20 -0.00013 -0.00101 0.00010
Pd21 0.00028 0.00158 0.00019
Pd22 -0.00063 -0.00156 0.00008
Pd23 0.00165 0.00374 0.00196
Pd24 0.03444 -0.00324 0.01689
Os1 0.00281 0.00086 0.00055
Os2 0.03854 -0.00068 0.03656
Os3 0.00541 -0.00009 0.00156
Os4 -0.00178 -0.00086 0.00018
Os5 0.00078 0.00413 0.00053
Os6 -0.00005 -0.00177 0.00102
Os7 0.00018 0.00071 0.00057
Os8 -0.00097 -0.00002 -0.00022
Os9 -0.00079 0.00059 -0.00029
Os10 -0.00743 0.00186 0.06868
Os11 -0.00222 -0.00222 -0.00009
Os12 -0.04907 -0.00157 0.03424
Os13 -0.00496 0.00075 0.00001
Os14 -0.00204 0.00092 -0.00083
Os15 0.00037 0.00263 0.00001
Os16 0.00167 0.00057 -0.00007
Os17 -0.00017 -0.00139 0.00120
Os18 0.00106 -0.00309 -0.00065
Os19 0.00052 0.00113 -0.00077
Os20 -0.00479 -0.00180 0.02597
Os21 -0.00846 0.00125 0.01298
Os22 -0.00047 -0.00172 0.00073
Os23 -0.00502 0.00393 0.00693
Os24 -0.00097 0.00361 0.00037
Os25 0.00068 0.00249 -0.00069
Os26 -0.00057 -0.00153 0.00091
Os27 -0.00076 -0.00040 -0.00011
Os28 -0.00082 -0.00039 -0.00039
Os29 0.00027 -0.00641 -0.00037
Os30 -0.00034 -0.00021 0.00066
Os31 0.03247 -0.00135 -0.24950
Os32 0.00046 0.00334 0.00057
Os33 0.01192 -0.00392 0.01448
Os34 0.00225 0.00233 -0.00127
Os35 0.00111 0.00042 -0.00050
Os36 0.00004 -0.00055 -0.00095
Os37 0.00018 0.00248 -0.00041
Os38 -0.00081 0.00023 0.00017
Os39 0.00019 -0.00044 0.00022
Os40 -0.02211 -0.00207 0.02252

Os31 moved by 0.00167 0.00000 -0.01491; energy -623409.057944
Pd1 -0.00039 0.00097 -0.00030
Pd2 -0.00019 -0.00324 -0.00015
Pd3 0.00002 -0.00049 0.00008
Pd4 -0.00072 -0.00433 -0.00026
Pd5 -0.00022 -0.00324 0.00262
Pd6 -0.00181 0.00191 -0.00112
Pd7 0.00022 0.00246 0.00032
Pd8 0.00001 0.00136 -0.00003
Pd9 0.00007 -0.00078 0.00013
Pd10 0.00010 0.00291 -0.00010
Pd11 -0.00017 -0.00350 0.00020
Pd12 -0.00018 0.00151 -0.00018
Pd13 0.00013 -0.00132 -0.00010
Pd14 0.00020 -0.00173 0.00001
Pd15 0.00067 0.00079 0.00051
Pd16 -0.00002 0.00239 -0.00030
Pd17 0.02408 -0.00056 -0.00873
Pd18 0.00038 -0.00063 0.00026
Pd19 -0.00025 0.00512 0.00020
Pd20 0.00003 -0.00108 0.00011
Pd21 -0.00030 0.00161 -0.00015
Pd22 0.00055 -0.00195 -0.00007
Pd23 -0.00180 0.00360 -0.00176
Pd24 -0.03550 -0.00329 -0.01694
Os1 -0.00251 0.00064 -0.00036
Os2 -0.03675 -0.00064 -0.03613
Os3 -0.00572 -0.00021 -0.00170
Os4 0.00202 -0.00081 0.00008
Os5 -0.00029 0.00399 -0.00050
Os6 0.00044 -0.00160 -0.00091
Os7 -0.00035 0.00054 -0.00029
Os8 0.00080 0.00002 0.00042
Os9 0.00041 0.00051 -0.00009
Os10 0.00722 0.00210 -0.06933
Os11 0.00244 -0.00232 -0.00002
Os12 0.05126 -0.00143 -0.03560
Os13 0.00524 0.00061 -0.00006
Os14 0.00157 0.00100 0.00092
Os15 -0.00017 0.00279 0.00038
Os16 -0.00103 0.00063 0.00012
Os17 0.00064 -0.00144 -0.00113
Os18 -0.00023 -0.00300 0.00043
Os19 0.00020 0.00097 0.00075
Os20 0.00367 -0.00199 -0.02066
Os21 0.00752 0.00116 -0.01250
Os22 0.00030 -0.00165 -0.00065
Os23 0.00511 0.00413 -0.00709
Os24 0.00107 0.00386 -0.00063
Os25 -0.00080 0.00248 0.00022
Os26 0.00008 -0.00173 -0.00088
Os27 0.00073 -0.00020 -0.00003
Os28 0.00026 -0.00036 0.00027
Os29 -0.00026 -0.00631 0.00042
Os30 -0.00020 -0.00013 -0.00002
Os31 -0.03471 -0.00170 0.25007
Os32 -0.00040 0.00335 -0.00059
Os33 -0.01115 -0.00376 -0.01394
Os34 -0.00239 0.00211 0.00141
Os35 -0.00162 0.00045 0.00037
Os36 0.00003 -0.00054 0.00050
Os37 -0.00074 0.00248 0.00043
Os38 0.00064 0.00008 -0.00023
Os39 -0.00048 -0.00046 -0.00038
Os40 0.02330 -0.00210 -0.02735

Os32 moved by 0.01499 -0.00058 0.00000; energy -623409.057393
Pd1 -0.00007 0.00103 0.00000
Pd2 0.00021 -0.00333 -0.00026
Pd3 -0.00009 -0.00049 -0.00002
Pd4 0.00009 -0.00437 -0.00003
Pd5 0.00021 -0.00326 -0.00015
Pd6 0.00092 0.00193 0.00025
Pd7 -0.00002 0.00241 0.00006
Pd8 0.00021 0.00134 -0.00006
Pd9 0.00022 -0.00075 -0.00019
Pd10 -0.00018 0.00299 0.00015
Pd11 0.00007 -0.00345 0.00015
Pd12 0.00009 0.00149 0.00008
Pd13 -0.00006 -0.00141 -0.00017
Pd14 0.00011 -0.00165 0.00010
Pd15 0.00008 0.00058 0.00000
Pd16 0.00015 0.00240 -0.00015
Pd17 -0.00084 -0.00062 -0.00040
Pd18 0.00005 -0.00076 -0.00019
Pd19 -0.00151 0.00501 -0.00089
Pd20 -0.00026 -0.00103 -0.00004
Pd21 0.00001 0.00156 0.00007
Pd22 -0.00011 -0.00172 0.00011
Pd23 0.00016 0.00365 -0.00013
Pd24 -0.00014 -0.00329 0.00030
Os1 0.00553 -0.00016 -0.00387
Os2 0.01103 -0.00062 -0.00031
Os3 0.00044 -0.00012 0.00012
Os4 0.03333 -0.00134 0.04466
Os5 -0.00280 0.00412 -0.00100
Os6 0.05495 -0.00240 -0.04740
Os7 0.00121 0.00060 0.00087
Os8 0.01180 0.00002 0.00252
Os9 -0.00245 0.00053 0.00016
Os10 -0.00394 0.00205 -0.00122
Os11 0.00431 -0.00328 -0.00772
Os12 0.00071 -0.00153 0.00026
Os13 0.00347 0.00074 -0.00082
Os14 -0.00054 0.00079 0.00142
Os15 0.00002 0.00261 0.00089
Os16 -0.00022 0.00056 -0.00250
Os17 0.00330 -0.00132 0.00177
Os18 0.00126 -0.00305 -0.00088
Os19 0.00073 0.00116 -0.00042
Os20 0.00152 -0.00197 -0.00010
Os21 -0.00252 0.00113 0.00093
Os22 0.00502 -0.00255 -0.00485
Os23 0.00464 0.00401 0.00220
Os24 0.00201 0.00383 -0.00416
Os25 0.00895 0.00259 -0.00895
Os26 -0.00478 -0.00172 0.00044
Os27 0.00594 -0.00008 0.00862
Os28 -0.00034 -0.00041 0.00288
Os29 0.00625 -0.00631 0.00114
Os30 0.00137 -0.00008 0.00178
Os31 -0.00246 -0.00146 0.00004
Os32 -0.31563 0.01210 0.00349
Os33 0.00079 -0.00378 0.00062
Os34 0.01129 0.00212 0.00522
Os35 0.08442 -0.00236 -0.03285
Os36 0.00207 -0.00054 -0.00184
Os37 0.05543 0.00038 0.04539
Os38 0.01344 0.00010 -0.00454
Os39 0.00049 -0.00050 -0.00029
Os40 0.00067 -0.00214 -0.00031

Os32 moved by -0.01499 0.00058 0.00000; energy -623409.057442
Pd1 0.00011 0.00105 -0.00011
Pd2 -0.00035 -0.00331 0.00022
Pd3 0.00001 -0.00059 0.00005
Pd4 -0.00004 -0.00449 -0.00012
Pd5 0.00021 -0.00332 0.00016
Pd6 -0.00063 0.00187 -0.00040
Pd7 0.00000 0.00241 -0.00006
Pd8 -0.00045 0.00150 -0.00007
Pd9 -0.00017 -0.00075 0.00024
Pd10 0.00000 0.00301 0.00001
Pd11 -0.00015 -0.00343 -0.00034
Pd12 -0.00010 0.00152 0.00003
Pd13 0.00041 -0.00137 -0.00018
Pd14 -0.00006 -0.00169 -0.00007
Pd15 -0.00019 0.00062 -0.00001
Pd16 0.00011 0.00244 0.00012
Pd17 0.00133 -0.00068 0.00081
Pd18 0.00002 -0.00070 0.00016
Pd19 0.00170 0.00510 0.00056
Pd20 0.00016 -0.00106 0.00023
Pd21 -0.00004 0.00163 -0.00003
Pd22 0.00004 -0.00179 -0.00007
Pd23 -0.00028 0.00369 0.00038
Pd24 0.00000 -0.00324 -0.00031
Os1 -0.00531 0.00163 0.00464
Os2 -0.01060 -0.00071 0.00076
Os3 -0.00083 -0.00018 -0.00011
Os4 -0.03591 -0.00030 -0.04669
Os5 0.00326 0.00399 0.00099
Os6 -0.05031 -0.00101 0.04517
Os7 -0.00110 0.00066 -0.00067
Os8 -0.01198 -0.00003 -0.00227
Os9 0.00208 0.00057 -0.00053
Os10 0.00354 0.00192 0.00118
Os11 -0.00409 -0.00126 0.00775
Os12 -0.00055 -0.00147 -0.00101
Os13 -0.00371 0.00061 0.00067
Os14 0.00034 0.00113 -0.00117
Os15 0.00016 0.00281 -0.00051
Os16 0.00080 0.00063 0.00258
Os17 -0.00273 -0.00151 -0.00167
Os18 -0.00043 -0.00304 0.00069
Os19 -0.00001 0.00095 0.00044
Os20 -0.00185 -0.00182 -0.00023
Os21 0.00182 0.00128 -0.00048
Os22 -0.00520 -0.00079 0.00349
Os23 -0.00469 0.00404 -0.00182
Os24 -0.00194 0.00364 0.00398
Os25 -0.00920 0.00239 0.00855
Os26 0.00421 -0.00155 -0.00040
Os27 -0.00569 -0.00052 -0.00874
Os28 -0.00034 -0.00033 -0.00298
Os29 -0.00606 -0.00641 -0.00106
Os30 -0.00187 -0.00025 -0.00110
Os31 0.00231 -0.00158 -0.00029
Os32 0.31720 -0.00545 -0.00349
Os33 -0.00046 -0.00389 -0.00059
Os34 -0.01169 0.00232 -0.00514
Os35 -0.09370 0.00349 0.03486
Os36 -0.00193 -0.00056 0.00132
Os37 -0.05030 0.00437 -0.04239
Os38 -0.01320 0.00022 0.00436
Os39 -0.00092 -0.00039 0.00016
Os40 -0.00072 -0.00205 0.00054

Os32 moved by -0.00167 0.00000 0.01491; energy -623409.057474
Pd1 0.00004 0.00105 0.00008
Pd2 -0.00020 -0.00332 0.00016
Pd3 0.00001 -0.00049 0.00000
Pd4 0.00005 -0.00434 -0.00008
Pd5 0.00034 -0.00325 0.00008
Pd6 0.00023 0.00189 -0.00004
Pd7 -0.00005 0.00244 -0.00008
Pd8 -0.00031 0.00135 -0.00033
Pd9 -0.00015 -0.00080 0.00010
Pd10 -0.00008 0.00296 -0.00014
Pd11 0.00003 -0.00340 0.00004
Pd12 0.00000 0.00148 -0.00004
Pd13 0.00027 -0.00132 -0.00038
Pd14 0.00003 -0.00171 0.00010
Pd15 -0.00012 0.00062 0.00004
Pd16 0.00001 0.00250 -0.00026
Pd17 0.00070 -0.00067 0.00013
Pd18 0.00007 -0.00069 0.00004
Pd19 -0.00001 0.00507 -0.00001
Pd20 -0.00012 -0.00101 0.00011
Pd21 0.00003 0.00152 -0.00001
Pd22 -0.00004 -0.00183 0.00017
Pd23 0.00034 0.00363 0.00016
Pd24 -0.00022 -0.00325 0.00035
Os1 -0.00720 0.00073 0.04426
Os2 0.00116 -0.00068 -0.00103
Os3 0.00358 -0.00019 -0.00303
Os4 0.04373 -0.00075 0.03881
Os5 -0.00048 0.00403 -0.00025
Os6 -0.04986 -0.00162 0.02906
Os7 -0.00346 0.00055 -0.00396
Os8 0.00017 -0.00005 -0.00028
Os9 0.00009 0.00054 -0.00010
Os10 -0.00150 0.00192 -0.00046
Os11 -0.00559 -0.00226 0.06485
Os12 0.00013 -0.00143 0.00046
Os13 0.00159 0.00071 0.00246
Os14 -0.00032 0.00092 0.00408
Os15 -0.00062 0.00277 -0.00046
Os16 -0.00161 0.00055 0.00380
Os17 -0.00146 -0.00133 0.00079
Os18 0.00029 -0.00303 0.00124
Os19 0.00044 0.00110 0.00080
Os20 -0.00104 -0.00197 -0.00023
Os21 -0.00085 0.00117 0.00074
Os22 -0.00505 -0.00173 0.04926
Os23 -0.00021 0.00419 -0.00121
Os24 0.00069 0.00367 -0.00435
Os25 -0.01112 0.00250 0.01025
Os26 0.00029 -0.00167 0.00004
Os27 0.00737 -0.00036 0.01138
Os28 0.00016 -0.00044 -0.00287
Os29 -0.00026 -0.00639 -0.00146
Os30 -0.00029 -0.00027 -0.00010
Os31 -0.00020 -0.00160 0.00040
Os32 0.03860 0.00337 -0.31221
Os33 0.00058 -0.00379 0.00068
Os34 -0.00532 0.00218 0.00229
Os35 -0.04705 0.00047 0.02640
Os36 0.00071 -0.00048 0.00082
Os37 0.03767 0.00251 0.03393
Os38 0.00369 0.00023 0.00482
Os39 0.00073 -0.00044 -0.00047
Os40 0.00099 -0.00209 0.00069

Os32 moved by 0.00167 0.00000 -0.01491; energy -623409.057400
Pd1 0.00000 0.00104 -0.00016
Pd2 0.00006 -0.00332 -0.00019
Pd3 -0.00010 -0.00059 0.00003
Pd4 -0.00001 -0.00452 -0.00007
Pd5 0.00011 -0.00332 -0.00006
Pd6 0.00005 0.00191 -0.00010
Pd7 0.00003 0.00238 0.00006
Pd8 0.00006 0.00150 0.00018
Pd9 0.00021 -0.00070 -0.00005
Pd10 -0.00010 0.00305 0.00029
Pd11 -0.00012 -0.00348 -0.00027
Pd12 -0.00001 0.00153 0.00015
Pd13 0.00009 -0.00146 0.00003
Pd14 0.00002 -0.00162 -0.00008
Pd15 0.00001 0.00059 -0.00005
Pd16 0.00024 0.00234 0.00023
Pd17 -0.00017 -0.00063 0.00030
Pd18 0.00000 -0.00078 -0.00006
Pd19 0.00016 0.00505 -0.00031
Pd20 0.00000 -0.00108 0.00009
Pd21 -0.00006 0.00167 0.00005
Pd22 -0.00003 -0.00168 -0.00012
Pd23 -0.00047 0.00371 0.00010
Pd24 0.00011 -0.00328 -0.00036
Os1 0.00836 0.00078 -0.04990
Os2 -0.00092 -0.00065 0.00145
Os3 -0.00367 -0.00010 0.00318
Os4 -0.04535 -0.00093 -0.03926
Os5 0.00094 0.00409 0.00026
Os6 0.05201 -0.00175 -0.02912
Os7 0.00327 0.00069 0.00418
Os8 -0.00030 0.00004 0.00061
Os9 -0.00050 0.00056 -0.00031
Os10 0.00107 0.00205 0.00052
Os11 0.00571 -0.00228 -0.06496
Os12 0.00007 -0.00158 -0.00118
Os13 -0.00166 0.00064 -0.00262
Os14 -0.00007 0.00100 -0.00442
Os15 0.00081 0.00266 0.00082
Os16 0.00247 0.00065 -0.00412
Os17 0.00189 -0.00149 -0.00073
Os18 0.00057 -0.00306 -0.00149
Os19 0.00030 0.00100 -0.00074
Os20 0.00066 -0.00182 -0.00014
Os21 0.00015 0.00124 -0.00023
Os22 0.00425 -0.00165 -0.04391
Os23 0.00007 0.00388 0.00152
Os24 -0.00012 0.00380 0.00402
Os25 0.01067 0.00247 -0.01021
Os26 -0.00069 -0.00160 -0.00002
Os27 -0.00704 -0.00024 -0.01098
Os28 -0.00122 -0.00031 0.00250
Os29 0.00035 -0.00634 0.00151
Os30 -0.00028 -0.00008 0.00075
Os31 0.00008 -0.00144 -0.00063
Os32 -0.03882 0.00332 0.31350
Os33 -0.00029 -0.00389 -0.00067
Os34 0.00575 0.00227 -0.00229
Os35 0.04429 0.00041 -0.02659
Os36 -0.00059 -0.00061 -0.00121
Os37 -0.03577 0.00246 -0.03340
Os38 -0.00446 0.00009 -0.00502
Os39 -0.00093 -0.00046 0.00018
Os40 -0.00112 -0.00211 -0.00048

Os33 moved by 0.01499 -0.00058 0.00000; energy -623409.057443
Pd1 0.00011 0.00104 0.00010
Pd2 0.00002 -0.00327 0.00010
Pd3 -0.00020 -0.00052 0.00009
Pd4 -0.00002 -0.00440 0.00003
Pd5 -0.00145 -0.00331 0.00070
Pd6 0.00013 0.00184 0.00174
Pd7 -0.00053 0.00237 -0.00017
Pd8 -0.00034 0.00145 -0.00003
Pd9 0.00011 -0.00069 -0.00001
Pd10 -0.00017 0.00300 -0.00003
Pd11 -0.00088 -0.00348 0.00128
Pd12 0.00043 0.00151 0.00036
Pd13 0.00033 -0.00143 0.00011
Pd14 0.00002 -0.00170 -0.00007
Pd15 0.00017 0.00056 -0.00011
Pd16 0.00056 0.00247 0.00079
Pd17 -0.00025 -0.00048 0.00064
Pd18 -0.00026 -0.00069 -0.00032
Pd19 -0.00017 0.00501 -0.00011
Pd20 -0.00027 -0.00097 -0.00003
Pd21 -0.00001 0.00152 0.00026
Pd22 0.00041 -0.00179 0.00014
Pd23 0.00102 0.00368 -0.00051
Pd24 0.00086 -0.00328 -0.00019
Os1 0.00694 0.00077 0.00069
Os2 0.00488 -0.00158 -0.00768
Os3 0.00912 0.00014 -0.00963
Os4 0.00063 -0.00079 -0.00170
Os5 0.00091 0.00404 0.00030
Os6 -0.00387 -0.00171 -0.00100
Os7 0.00141 0.00051 0.00007
Os8 -0.00019 -0.00003 0.00123
Os9 -0.00074 0.00052 -0.00086
Os10 0.06537 0.00134 -0.04523
Os11 0.00043 -0.00232 0.00043
Os12 0.00327 -0.00246 -0.00544
Os13 0.00087 0.00045 0.00208
Os14 0.00301 0.00109 -0.00096
Os15 -0.00083 0.00271 0.00037
Os16 0.00041 0.00072 -0.00042
Os17 0.00008 -0.00143 -0.00020
Os18 0.00041 -0.00299 -0.00073
Os19 0.00079 0.00103 0.00007
Os20 0.05771 -0.00401 0.05577
Os21 0.02363 0.00110 -0.00982
Os22 0.01156 -0.00171 0.00165
Os23 -0.00031 0.00304 -0.00714
Os24 0.03074 0.00324 0.04390
Os25 0.00011 0.00258 -0.00041
Os26 0.00087 -0.00170 -0.00010
Os27 -0.00406 -0.00021 -0.00030
Os28 -0.00246 -0.00043 -0.00025
Os29 0.00009 -0.00635 -0.00003
Os30 -0.00096 -0.00015 -0.00075
Os31 0.00671 -0.00131 0.01220
Os32 0.00063 0.00346 0.00045
Os33 -0.30941 0.00487 0.00160
Os34 0.07799 -0.00066 -0.03319
Os35 0.01270 0.00024 0.00450
Os36 -0.00046 -0.00045 0.00053
Os37 0.00246 0.00248 0.00127
Os38 -0.00444 0.00021 0.00007
Os39 0.00417 -0.00047 -0.00046
Os40 0.00025 -0.00221 -0.00563

Os33 moved by -0.01499 0.00058 0.00000; energy -623409.057497
Pd1 -0.00005 0.00105 -0.00019
Pd2 -0.00015 -0.00337 -0.00013
Pd3 0.00012 -0.00056 -0.00006
Pd4 0.00006 -0.00445 -0.00018
Pd5 0.00190 -0.00327 -0.00070
Pd6 0.00012 0.00196 -0.00184
Pd7 0.00051 0.00245 0.00016
Pd8 0.00010 0.00139 -0.00012
Pd9 -0.00006 -0.00081 0.00006
Pd10 0.00000 0.00300 0.00019
Pd11 0.00082 -0.00341 -0.00142
Pd12 -0.00042 0.00150 -0.00024
Pd13 0.00004 -0.00136 -0.00046
Pd14 0.00003 -0.00163 0.00008
Pd15 -0.00030 0.00065 0.00011
Pd16 -0.00028 0.00238 -0.00083
Pd17 0.00071 -0.00083 -0.00028
Pd18 0.00033 -0.00077 0.00030
Pd19 0.00037 0.00511 -0.00022
Pd20 0.00015 -0.00111 0.00024
Pd21 -0.00002 0.00167 -0.00022
Pd22 -0.00048 -0.00173 -0.00010
Pd23 -0.00117 0.00366 0.00074
Pd24 -0.00098 -0.00325 0.00015
Os1 -0.00656 0.00073 -0.00044
Os2 -0.00467 0.00024 0.00941
Os3 -0.00899 -0.00044 0.00961
Os4 -0.00051 -0.00089 0.00192
Os5 -0.00049 0.00408 -0.00030
Os6 0.00418 -0.00165 0.00112
Os7 -0.00148 0.00074 0.00019
Os8 -0.00002 0.00003 -0.00102
Os9 0.00041 0.00058 0.00050
Os10 -0.07070 0.00267 0.04763
Os11 -0.00017 -0.00222 -0.00059
Os12 -0.00313 -0.00055 0.00451
Os13 -0.00096 0.00090 -0.00242
Os14 -0.00319 0.00083 0.00104
Os15 0.00106 0.00271 -0.00001
Os16 0.00007 0.00048 0.00046
Os17 0.00044 -0.00140 0.00020
Os18 0.00038 -0.00310 0.00054
Os19 -0.00010 0.00108 -0.00004
Os20 -0.06463 0.00044 -0.05918
Os21 -0.02466 0.00131 0.01018
Os22 -0.01193 -0.00166 -0.00161
Os23 0.00056 0.00504 0.00708
Os24 -0.02815 0.00420 -0.04197
Os25 0.00018 0.00239 0.00009
Os26 -0.00141 -0.00157 0.00013
Os27 0.00417 -0.00039 0.00024
Os28 0.00181 -0.00032 0.00013
Os29 -0.00001 -0.00638 0.00007
Os30 0.00044 -0.00019 0.00141
Os31 -0.00691 -0.00172 -0.01253
Os32 -0.00063 0.00324 -0.00055
Os33 0.31017 -0.01253 -0.00139
Os34 -0.06996 0.00486 0.03124
Os35 -0.01316 0.00064 -0.00453
Os36 0.00055 -0.00064 -0.00102
Os37 -0.00296 0.00248 -0.00121
Os38 0.00437 0.00011 -0.00014
Os39 -0.00454 -0.00042 0.00035
Os40 -0.00019 -0.00198 0.00587

Os33 moved by -0.00167 0.00000 0.01491; energy -623409.057188
Pd1 0.00000 0.00102 -0.00018
Pd2 -0.00002 -0.00326 0.00008
Pd3 -0.00009 -0.00054 0.00001
Pd4 0.00003 -0.00435 0.00005
Pd5 0.00052 -0.00331 -0.00026
Pd6 0.00080 0.00189 -0.00100
Pd7 0.00017 0.00244 -0.00006
Pd8 -0.00004 0.00142 -0.00018
Pd9 0.00007 -0.00074 0.00009
Pd10 -0.00009 0.00298 0.00018
Pd11 0.00071 -0.00341 0.00098
Pd12 -0.00019 0.00149 0.00033
Pd13 0.00017 -0.00138 -0.00037
Pd14 -0.00011 -0.00162 -0.00015
Pd15 0.00022 0.00059 0.00001
Pd16 0.00004 0.00236 -0.00034
Pd17 0.00160 -0.00070 0.00124
Pd18 0.00015 -0.00074 -0.00007
Pd19 0.00046 0.00501 -0.00002
Pd20 0.00012 -0.00106 0.00017
Pd21 0.00003 0.00157 0.00003
Pd22 -0.00046 -0.00178 -0.00002
Pd23 -0.00018 0.00366 0.00028
Pd24 -0.00170 -0.00319 -0.00116
Os1 0.00056 0.00073 -0.00079
Os2 -0.00084 -0.00056 0.04805
Os3 -0.01170 -0.00009 0.00786
Os4 -0.00026 -0.00092 -0.00150
Os5 0.00014 0.00415 -0.00003
Os6 0.00003 -0.00169 -0.00052
Os7 -0.00011 0.00068 0.00005
Os8 -0.00036 -0.00011 0.00023
Os9 -0.00019 0.00046 0.00011
Os10 -0.05928 0.00194 0.03201
Os11 0.00102 -0.00220 0.00176
Os12 -0.00549 -0.00151 0.05484
Os13 -0.00113 0.00067 0.00345
Os14 0.00084 0.00099 0.00284
Os15 -0.00005 0.00268 0.00002
Os16 0.00059 0.00056 -0.00051
Os17 0.00013 -0.00143 0.00047
Os18 0.00087 -0.00304 -0.00048
Os19 0.00004 0.00103 -0.00033
Os20 0.03855 -0.00193 0.04006
Os21 -0.00019 0.00132 -0.00459
Os22 -0.00111 -0.00179 -0.00162
Os23 -0.00474 0.00401 0.06233
Os24 0.04160 0.00388 0.03377
Os25 0.00345 0.00250 -0.00328
Os26 0.00073 -0.00167 0.00043
Os27 0.00094 -0.00031 0.00015
Os28 -0.00099 -0.00043 0.00022
Os29 -0.00041 -0.00631 0.00049
Os30 -0.00050 -0.00008 0.00050
Os31 0.00532 -0.00146 0.01314
Os32 0.00056 0.00336 0.00070
Os33 0.03650 -0.00401 -0.32463
Os34 -0.03642 0.00213 0.02439
Os35 -0.00675 0.00047 0.00306
Os36 -0.00033 -0.00049 -0.00048
Os37 -0.00075 0.00254 0.00044
Os38 -0.00052 0.00011 -0.00057
Os39 0.00007 -0.00038 0.00005
Os40 -0.00204 -0.00215 0.00825

Os33 moved by 0.00167 0.00000 -0.01491; energy -623409.057499
Pd1 0.00003 0.00106 0.00008
Pd2 -0.00013 -0.00337 -0.00011
Pd3 0.00000 -0.00054 0.00002
Pd4 0.00001 -0.00451 -0.00020
Pd5 -0.00015 -0.00327 0.00028
Pd6 -0.00052 0.00191 0.00085
Pd7 -0.00019 0.00238 0.00004
Pd8 -0.00020 0.00142 0.00003
Pd9 -0.00002 -0.00075 -0.00004
Pd10 -0.00007 0.00302 -0.00003
Pd11 -0.00083 -0.00347 -0.00119
Pd12 0.00018 0.00152 -0.00021
Pd13 0.00019 -0.00140 0.00003
Pd14 0.00015 -0.00171 0.00016
Pd15 -0.00034 0.00062 -0.00003
Pd16 0.00023 0.00248 0.00031
Pd17 -0.00091 -0.00061 -0.00069
Pd18 -0.00008 -0.00072 0.00005
Pd19 -0.00027 0.00510 -0.00029
Pd20 -0.00022 -0.00102 0.00004
Pd21 -0.00006 0.00162 0.00001
Pd22 0.00038 -0.00173 0.00007
Pd23 0.00007 0.00368 -0.00003
Pd24 0.00160 -0.00334 0.00113
Os1 -0.00012 0.00076 0.00100
Os2 0.00170 -0.00077 -0.05299
Os3 0.01197 -0.00019 -0.00819
Os4 -0.00005 -0.00076 0.00195
Os5 0.00030 0.00396 0.00003
Os6 0.00030 -0.00168 0.00060
Os7 0.00004 0.00056 0.00019
Os8 0.00016 0.00010 -0.00001
Os9 -0.00015 0.00064 -0.00049
Os10 0.05688 0.00202 -0.03199
Os11 -0.00084 -0.00234 -0.00195
Os12 0.00562 -0.00148 -0.05543
Os13 0.00116 0.00068 -0.00323
Os14 -0.00114 0.00094 -0.00267
Os15 0.00023 0.00274 0.00034
Os16 0.00002 0.00064 0.00061
Os17 0.00038 -0.00139 -0.00046
Os18 -0.00007 -0.00305 0.00028
Os19 0.00073 0.00108 0.00038
Os20 -0.04114 -0.00186 -0.04099
Os21 -0.00003 0.00109 0.00523
Os22 0.00095 -0.00158 0.00165
Os23 0.00408 0.00405 -0.05599
Os24 -0.03997 0.00359 -0.03366
Os25 -0.00346 0.00247 0.00278
Os26 -0.00116 -0.00159 -0.00042
Os27 -0.00093 -0.00029 -0.00027
Os28 0.00026 -0.00031 -0.00033
Os29 0.00049 -0.00641 -0.00043
Os30 -0.00006 -0.00026 0.00012
Os31 -0.00578 -0.00158 -0.01394
Os32 -0.00051 0.00333 -0.00067
Os33 -0.03547 -0.00366 0.32390
Os34 0.03901 0.00231 -0.02453
Os35 0.00551 0.00040 -0.00316
Os36 0.00040 -0.00060 0.00004
Os37 0.00028 0.00242 -0.00042
Os38 0.00035 0.00021 0.00048
Os39 -0.00038 -0.00051 -0.00023
Os40 0.00159 -0.00204 -0.00741

Os34 moved by 0.01499 -0.00058 0.00000; energy -623409.057580
Pd1 -0.00005 0.00104 -0.00005
Pd2 -0.00023 -0.00330 -0.00007
Pd3 0.00010 -0.00054 -0.00008
Pd4 0.00005 -0.00447 -0.00008
Pd5 0.00063 -0.00333 -0.00133
Pd6 0.00258 0.00197 -0.00012
Pd7 0.00010 0.00240 -0.00006
Pd8 -0.00029 0.00142 0.00019
Pd9 -0.00015 -0.00080 0.00011
Pd10 0.00005 0.00304 0.00010
Pd11 0.00009 -0.00346 0.00001
Pd12 -0.00016 0.00152 -0.00009
Pd13 0.00013 -0.00136 -0.00030
Pd14 0.00001 -0.00162 0.00009
Pd15 -0.00013 0.00065 0.00015
Pd16 -0.00005 0.00243 0.00007
Pd17 0.00566 -0.00069 0.00177
Pd18 0.00002 -0.00075 -0.00010
Pd19 -0.00036 0.00509 -0.00003
Pd20 0.00021 -0.00108 -0.00011
Pd21 -0.00007 0.00158 -0.00003
Pd22 0.00005 -0.00174 0.00009
Pd23 0.00060 0.00371 0.00050
Pd24 -0.00096 -0.00329 -0.00065
Os1 0.00177 0.00078 -0.00018
Os2 0.03184 -0.00127 0.04679
Os3 0.00584 -0.00102 -0.00449
Os4 0.04952 -0.00147 -0.04386
Os5 0.00072 0.00401 -0.00018
Os6 0.01176 -0.00168 0.00209
Os7 -0.00376 0.00058 -0.00088
Os8 -0.00216 0.00005 0.00045
Os9 -0.00003 0.00051 0.00024
Os10 0.00347 0.00195 -0.00374
Os11 0.00325 -0.00219 0.00116
Os12 0.00048 -0.00148 -0.00057
Os13 0.00332 -0.00036 -0.00708
Os14 0.00103 0.00081 -0.00145
Os15 -0.00045 0.00267 -0.00008
Os16 0.00166 0.00060 0.00013
Os17 -0.00008 -0.00144 0.00044
Os18 0.00098 -0.00303 -0.00008
Os19 -0.00003 0.00099 -0.00043
Os20 0.01211 -0.00197 -0.00025
Os21 -0.00154 0.00124 0.00348
Os22 -0.00004 -0.00171 0.00454
Os23 0.00980 0.00421 -0.00921
Os24 0.00469 0.00285 -0.00491
Os25 0.00625 0.00273 0.00666
Os26 0.00026 -0.00161 0.00036
Os27 0.00576 -0.00036 0.00001
Os28 -0.00397 -0.00038 0.00074
Os29 0.00158 -0.00638 -0.00006
Os30 -0.00031 -0.00007 0.00106
Os31 0.00300 -0.00138 0.00245
Os32 0.01170 0.00335 -0.00434
Os33 0.06994 -0.00646 -0.02868
Os34 -0.28948 0.01074 -0.00160
Os35 0.05052 -0.00179 0.04221
Os36 0.00319 -0.00057 -0.00024
Os37 -0.00002 0.00256 0.00109
Os38 0.00191 0.00006 -0.00183
Os39 -0.00410 -0.00042 -0.00067
Os40 0.00182 -0.00206 0.00096

Os34 moved by -0.01499 0.00058 0.00000; energy -623409.057644
Pd1 0.00010 0.00104 -0.00006
Pd2 0.00009 -0.00333 0.00003
Pd3 -0.00018 -0.00054 0.00010
Pd4 -0.00002 -0.00439 -0.00007
Pd5 -0.00018 -0.00325 0.00133
Pd6 -0.00228 0.00183 -0.00003
Pd7 -0.00011 0.00243 0.00005
Pd8 0.00005 0.00142 -0.00033
Pd9 0.00020 -0.00070 -0.00006
Pd10 -0.00023 0.00296 0.00006
Pd11 -0.00018 -0.00342 -0.00024
Pd12 0.00014 0.00149 0.00021
Pd13 0.00023 -0.00142 -0.00004
Pd14 0.00004 -0.00171 -0.00006
Pd15 -0.00001 0.00055 -0.00016
Pd16 0.00032 0.00241 -0.00011
Pd17 -0.00507 -0.00062 -0.00134
Pd18 0.00005 -0.00071 0.00008
Pd19 0.00057 0.00503 -0.00031
Pd20 -0.00031 -0.00101 0.00032
Pd21 0.00004 0.00161 0.00007
Pd22 -0.00013 -0.00177 -0.00005
Pd23 -0.00072 0.00363 -0.00025
Pd24 0.00082 -0.00324 0.00063
Os1 -0.00123 0.00074 0.00035
Os2 -0.03443 -0.00002 -0.04856
Os3 -0.00614 0.00070 0.00513
Os4 -0.04529 -0.00023 0.04202
Os5 -0.00029 0.00411 0.00019
Os6 -0.01151 -0.00168 -0.00193
Os7 0.00370 0.00067 0.00110
Os8 0.00195 -0.00006 -0.00022
Os9 -0.00031 0.00059 -0.00062
Os10 -0.00389 0.00201 0.00371
Os11 -0.00295 -0.00235 -0.00131
Os12 -0.00034 -0.00152 -0.00004
Os13 -0.00355 0.00171 0.00721
Os14 -0.00115 0.00111 0.00165
Os15 0.00064 0.00275 0.00042
Os16 -0.00109 0.00060 -0.00010
Os17 0.00061 -0.00138 -0.00038
Os18 -0.00017 -0.00306 -0.00010
Os19 0.00079 0.00111 0.00045
Os20 -0.01270 -0.00182 -0.00011
Os21 0.00090 0.00116 -0.00292
Os22 -0.00029 -0.00166 -0.00443
Os23 -0.01017 0.00387 0.00962
Os24 -0.00452 0.00463 0.00328
Os25 -0.00596 0.00223 -0.00713
Os26 -0.00077 -0.00165 -0.00034
Os27 -0.00569 -0.00024 -0.00010
Os28 0.00335 -0.00036 -0.00085
Os29 -0.00152 -0.00634 0.00011
Os30 -0.00023 -0.00027 -0.00039
Os31 -0.00336 -0.00167 -0.00292
Os32 -0.01128 0.00335 0.00420
Os33 -0.07802 -0.00097 0.03064
Os34 0.29121 -0.00632 0.00190
Os35 -0.04572 0.00245 -0.03961
Os36 -0.00310 -0.00053 -0.00020
Os37 -0.00053 0.00241 -0.00108
Os38 -0.00202 0.00026 0.00177
Os39 0.00376 -0.00047 0.00050
Os40 -0.00187 -0.00214 -0.00064

Os34 moved by -0.00167 0.00000 0.01491; energy -623409.057497
Pd1 0.00007 0.00103 0.00018
Pd2 0.00007 -0.00335 0.00025
Pd3 -0.00018 -0.00053 -0.00001
Pd4 0.00004 -0.00440 -0.00005
Pd5 0.00012 -0.00323 0.00005
Pd6 0.00027 0.00190 -0.00010
Pd7 -0.00001 0.00246 -0.00013
Pd8 -0.00019 0.00150 -0.00022
Pd9 0.00000 -0.00079 -0.00003
Pd10 -0.00022 0.00292 -0.00007
Pd11 -0.00016 -0.00346 -0.00022
Pd12 0.00008 0.00152 0.00002
Pd13 0.00018 -0.00134 -0.00008
Pd14 0.00005 -0.00167 0.00008
Pd15 0.00005 0.00060 0.00001
Pd16 -0.00008 0.00249 -0.00001
Pd17 0.00032 -0.00067 -0.00128
Pd18 -0.00009 -0.00070 -0.00005
Pd19 0.00015 0.00510 -0.00010
Pd20 -0.00023 -0.00103 0.00002
Pd21 0.00008 0.00154 0.00008
Pd22 0.00013 -0.00179 0.00010
Pd23 0.00026 0.00364 0.00043
Pd24 -0.00002 -0.00328 -0.00024
Os1 -0.00269 0.00080 -0.00318
Os2 0.04193 -0.00057 0.04144
Os3 -0.00513 -0.00004 0.03986
Os4 -0.04405 -0.00094 0.02369
Os5 0.00025 0.00396 0.00046
Os6 -0.00065 -0.00174 -0.00109
Os7 -0.00030 0.00062 0.00007
Os8 0.00042 -0.00012 0.00076
Os9 -0.00021 0.00062 -0.00058
Os10 -0.00078 0.00202 -0.00295
Os11 -0.00212 -0.00237 0.00080
Os12 0.00156 -0.00155 0.00220
Os13 -0.00724 0.00053 0.06707
Os14 -0.00171 0.00102 0.00513
Os15 -0.00015 0.00268 -0.00034
Os16 -0.00023 0.00070 0.00130
Os17 -0.00007 -0.00144 -0.00074
Os18 0.00001 -0.00299 0.00038
Os19 0.00091 0.00107 0.00060
Os20 -0.00404 -0.00195 0.00300
Os21 -0.00111 0.00116 0.00069
Os22 0.00117 -0.00167 -0.00321
Os23 -0.01164 0.00405 0.01111
Os24 -0.00386 0.00364 0.04881
Os25 0.00646 0.00244 0.01064
Os26 -0.00013 -0.00170 0.00049
Os27 -0.00007 -0.00028 -0.00122
Os28 0.00035 -0.00042 0.00044
Os29 -0.00014 -0.00637 -0.00035
Os30 -0.00020 -0.00020 0.00009
Os31 0.00477 -0.00159 -0.00118
Os32 0.00365 0.00343 0.00317
Os33 -0.04129 -0.00390 0.02428
Os34 0.03064 0.00241 -0.30212
Os35 0.03431 0.00051 0.03248
Os36 -0.00026 -0.00053 -0.00045
Os37 -0.00016 0.00243 -0.00014
Os38 0.00077 0.00020 0.00020
Os39 -0.00016 -0.00038 -0.00016
Os40 0.00049 -0.00203 -0.00009

Os34 moved by 0.00167 0.00000 -0.01491; energy -623409.057524
Pd1 -0.00003 0.00106 -0.00028
Pd2 -0.00021 -0.00328 -0.00029
Pd3 0.00009 -0.00055 0.00004
Pd4 0.00000 -0.00446 -0.00008
Pd5 0.00033 -0.00335 -0.00001
Pd6 0.00000 0.00190 -0.00007
Pd7 0.00000 0.00236 0.00011
Pd8 -0.00005 0.00134 0.00007
Pd9 0.00004 -0.00071 0.00008
Pd10 0.00004 0.00309 0.00023
Pd11 0.00007 -0.00342 -0.00002
Pd12 -0.00009 0.00149 0.00009
Pd13 0.00018 -0.00144 -0.00025
Pd14 0.00000 -0.00167 -0.00006
Pd15 -0.00018 0.00061 -0.00002
Pd16 0.00034 0.00235 -0.00004
Pd17 0.00011 -0.00064 0.00172
Pd18 0.00016 -0.00076 0.00003
Pd19 0.00006 0.00501 -0.00023
Pd20 0.00012 -0.00105 0.00019
Pd21 -0.00011 0.00165 -0.00004
Pd22 -0.00020 -0.00172 -0.00007
Pd23 -0.00040 0.00371 -0.00019
Pd24 -0.00007 -0.00326 0.00026
Os1 0.00303 0.00070 0.00340
Os2 -0.04361 -0.00076 -0.04177
Os3 0.00582 -0.00024 -0.04571
Os4 0.04588 -0.00073 -0.02355
Os5 0.00022 0.00417 -0.00048
Os6 0.00100 -0.00162 0.00125
Os7 0.00025 0.00062 0.00013
Os8 -0.00068 0.00012 -0.00057
Os9 -0.00012 0.00047 0.00024
Os10 0.00086 0.00195 0.00283
Os11 0.00218 -0.00217 -0.00101
Os12 -0.00159 -0.00145 -0.00321
Os13 0.00713 0.00082 -0.06721
Os14 0.00175 0.00090 -0.00532
Os15 0.00032 0.00274 0.00072
Os16 0.00079 0.00049 -0.00126
Os17 0.00061 -0.00138 0.00083
Os18 0.00080 -0.00311 -0.00056
Os19 -0.00017 0.00103 -0.00059
Os20 0.00443 -0.00183 -0.00341
Os21 0.00019 0.00124 -0.00022
Os22 -0.00186 -0.00169 0.00313
Os23 0.01103 0.00401 -0.01032
Os24 0.00346 0.00384 -0.04355
Os25 -0.00605 0.00252 -0.01059
Os26 -0.00039 -0.00158 -0.00048
Os27 0.00005 -0.00033 0.00107
Os28 -0.00078 -0.00033 -0.00055
Os29 0.00015 -0.00635 0.00039
Os30 -0.00033 -0.00014 0.00055
Os31 -0.00486 -0.00145 0.00093
Os32 -0.00412 0.00325 -0.00352
Os33 0.03922 -0.00378 -0.02408
Os34 -0.03057 0.00202 0.30323
Os35 -0.03281 0.00038 -0.03207
Os36 0.00035 -0.00056 0.00000
Os37 -0.00034 0.00253 0.00012
Os38 -0.00081 0.00012 -0.00022
Os39 -0.00026 -0.00051 0.00003
Os40 -0.00039 -0.00217 0.00023

Os35 moved by 0.01499 -0.00058 0.00000; energy -623409.057481
Pd1 0.00002 0.00107 -0.00006
Pd2 -0.00003 -0.00324 -0.00012
Pd3 -0.00015 -0.00057 0.00001
Pd4 -0.00023 -0.00442 -0.00001
Pd5 0.00051 -0.00325 0.00079
Pd6 -0.00126 0.00188 -0.00086
Pd7 0.00010 0.00244 0.00001
Pd8 0.00001 0.00147 -0.00026
Pd9 0.00004 -0.00073 0.00006
Pd10 -0.00009 0.00299 0.00002
Pd11 -0.00053 -0.00338 -0.00078
Pd12 -0.00001 0.00151 0.00008
Pd13 0.00018 -0.00144 -0.00004
Pd14 0.00006 -0.00168 0.00001
Pd15 -0.00017 0.00055 -0.00021
Pd16 0.00009 0.00239 -0.00010
Pd17 -0.00094 -0.00065 0.00051
Pd18 0.00004 -0.00073 0.00015
Pd19 0.00211 0.00501 -0.00032
Pd20 -0.00007 -0.00102 0.00033
Pd21 -0.00004 0.00156 -0.00002
Pd22 -0.00002 -0.00177 -0.00013
Pd23 -0.00035 0.00363 0.00021
Pd24 0.00022 -0.00327 0.00024
Os1 0.00877 0.00094 -0.00870
Os2 0.00181 -0.00069 0.00510
Os3 0.00495 0.00016 0.00876
Os4 0.00474 -0.00185 -0.00142
Os5 0.00153 0.00407 -0.00035
Os6 0.00330 -0.00163 -0.00325
Os7 0.00639 0.00077 0.00080
Os8 -0.00427 -0.00009 -0.00126
Os9 0.00072 0.00056 0.00073
Os10 0.01048 0.00194 0.00024
Os11 -0.00001 -0.00233 0.00077
Os12 0.00288 -0.00149 0.00133
Os13 0.00051 0.00056 -0.00300
Os14 0.00264 -0.00010 -0.00776
Os15 0.00002 0.00282 0.00008
Os16 0.00267 0.00063 -0.00142
Os17 0.00137 -0.00142 0.00065
Os18 -0.00008 -0.00307 -0.00052
Os19 -0.00023 0.00102 0.00012
Os20 0.00032 -0.00182 0.00099
Os21 -0.00123 0.00119 -0.00206
Os22 0.03551 -0.00229 0.04885
Os23 0.00185 0.00411 0.00026
Os24 0.04868 0.00308 -0.04187
Os25 0.00434 0.00167 -0.00498
Os26 -0.00271 -0.00158 0.00018
Os27 0.00175 -0.00028 0.00148
Os28 0.01096 -0.00028 0.00103
Os29 -0.00369 -0.00637 0.00063
Os30 0.00072 -0.00023 -0.00067
Os31 0.00332 -0.00151 0.00161
Os32 0.09351 0.00024 -0.03706
Os33 0.01286 -0.00389 -0.00463
Os34 0.04543 0.00013 0.03783
Os35 -0.31110 0.00932 0.00203
Os36 -0.00229 -0.00059 -0.00033
Os37 0.01152 0.00228 0.00422
Os38 0.00030 0.00024 -0.00017
Os39 0.00107 -0.00044 0.00142
Os40 0.00123 -0.00213 0.00082

Os35 moved by -0.01499 0.00058 0.00000; energy -623409.057459
Pd1 0.00002 0.00102 -0.00004
Pd2 -0.00012 -0.00339 0.00008
Pd3 0.00008 -0.00051 0.00003
Pd4 0.00026 -0.00444 -0.00014
Pd5 -0.00007 -0.00332 -0.00078
Pd6 0.00154 0.00192 0.00072
Pd7 -0.00012 0.00239 -0.00002
Pd8 -0.00024 0.00138 0.00012
Pd9 0.00001 -0.00077 -0.00001
Pd10 -0.00008 0.00301 0.00015
Pd11 0.00045 -0.00350 0.00057
Pd12 0.00000 0.00150 0.00004
Pd13 0.00018 -0.00134 -0.00031
Pd14 0.00000 -0.00166 0.00001
Pd15 0.00005 0.00066 0.00021
Pd16 0.00018 0.00245 0.00006
Pd17 0.00142 -0.00066 -0.00012
Pd18 0.00003 -0.00073 -0.00018
Pd19 -0.00191 0.00510 0.00000
Pd20 -0.00005 -0.00107 -0.00012
Pd21 0.00001 0.00163 0.00006
Pd22 -0.00005 -0.00175 0.00016
Pd23 0.00022 0.00372 0.00004
Pd24 -0.00033 -0.00326 -0.00026
Os1 -0.00809 0.00055 0.00890
Os2 -0.00149 -0.00064 -0.00472
Os3 -0.00540 -0.00044 -0.00863
Os4 -0.00450 0.00015 0.00300
Os5 -0.00114 0.00405 0.00032
Os6 -0.00302 -0.00173 0.00323
Os7 -0.00650 0.00047 -0.00052
Os8 0.00419 0.00009 0.00147
Os9 -0.00108 0.00054 -0.00108
Os10 -0.01081 0.00203 -0.00033
Os11 0.00016 -0.00220 -0.00109
Os12 -0.00273 -0.00152 -0.00210
Os13 -0.00069 0.00079 0.00275
Os14 -0.00281 0.00203 0.00774
Os15 0.00018 0.00260 0.00028
Os16 -0.00208 0.00057 0.00147
Os17 -0.00083 -0.00140 -0.00058
Os18 0.00088 -0.00303 0.00031
Os19 0.00095 0.00109 -0.00008
Os20 -0.00053 -0.00197 -0.00127
Os21 0.00045 0.00122 0.00254
Os22 -0.03282 -0.00111 -0.04645
Os23 -0.00214 0.00395 0.00013
Os24 -0.05276 0.00442 0.04390
Os25 -0.00410 0.00332 0.00388
Os26 0.00217 -0.00168 -0.00017
Os27 -0.00153 -0.00032 -0.00155
Os28 -0.01174 -0.00046 -0.00121
Os29 0.00384 -0.00635 -0.00056
Os30 -0.00125 -0.00011 0.00131
Os31 -0.00350 -0.00152 -0.00190
Os32 -0.08460 0.00621 0.03490
Os33 -0.01301 -0.00379 0.00479
Os34 -0.05079 0.00453 -0.04049
Os35 0.30828 -0.00840 -0.00223
Os36 0.00236 -0.00050 -0.00013
Os37 -0.01180 0.00268 -0.00410
Os38 -0.00054 0.00008 0.00014
Os39 -0.00132 -0.00046 -0.00154
Os40 -0.00135 -0.00206 -0.00058

Os35 moved by -0.00167 0.00000 0.01491; energy -623409.057403
Pd1 0.00006 0.00096 -0.00023
Pd2 -0.00006 -0.00330 -0.00001
Pd3 0.00007 -0.00045 -0.00008
Pd4 0.00004 -0.00440 -0.00004
Pd5 0.00037 -0.00329 -0.00023
Pd6 0.00028 0.00191 0.00008
Pd7 0.00003 0.00242 0.00008
Pd8 0.00000 0.00136 0.00004
Pd9 -0.00001 -0.00076 0.00003
Pd10 -0.00014 0.00299 0.00026
Pd11 0.00003 -0.00352 -0.00011
Pd12 -0.00004 0.00152 0.00010
Pd13 0.00025 -0.00140 -0.00005
Pd14 0.00004 -0.00162 0.00000
Pd15 0.00009 0.00064 -0.00006
Pd16 0.00022 0.00245 0.00014
Pd17 0.00018 -0.00063 0.00011
Pd18 0.00002 -0.00072 -0.00005
Pd19 0.00035 0.00502 0.00029
Pd20 -0.00010 -0.00103 -0.00009
Pd21 -0.00009 0.00158 0.00003
Pd22 -0.00013 -0.00179 -0.00005
Pd23 -0.00039 0.00366 0.00013
Pd24 -0.00025 -0.00327 0.00005
Os1 -0.00984 0.00069 0.01003
Os2 0.00065 -0.00071 -0.00191
Os3 0.00671 -0.00009 0.01118
Os4 -0.00494 -0.00075 0.04281
Os5 0.00005 0.00404 0.00050
Os6 0.00022 -0.00177 -0.00336
Os7 0.00009 0.00065 -0.00004
Os8 -0.00089 0.00006 -0.00046
Os9 -0.00059 0.00056 0.00016
Os10 -0.00082 0.00194 -0.00106
Os11 0.00195 -0.00230 0.00453
Os12 -0.00145 -0.00162 0.00117
Os13 -0.00317 0.00058 0.00484
Os14 -0.00650 0.00096 0.06684
Os15 0.00009 0.00275 0.00038
Os16 0.00035 0.00064 0.00160
Os17 0.00069 -0.00136 0.00049
Os18 0.00086 -0.00308 -0.00037
Os19 0.00057 0.00109 -0.00050
Os20 0.00104 -0.00194 -0.00030
Os21 -0.00020 0.00124 0.00017
Os22 0.04405 -0.00175 0.03941
Os23 -0.00267 0.00410 -0.00283
Os24 -0.04973 0.00369 0.02690
Os25 -0.00565 0.00264 0.04705
Os26 -0.00022 -0.00163 0.00008
Os27 0.00473 -0.00035 -0.00210
Os28 -0.00116 -0.00047 -0.00126
Os29 0.00131 -0.00635 0.00006
Os30 -0.00040 -0.00024 0.00063
Os31 -0.00028 -0.00151 -0.00074
Os32 -0.04239 0.00343 0.02673
Os33 0.00349 -0.00379 0.00424
Os34 0.03404 0.00222 0.03230
Os35 0.03634 0.00040 -0.31060
Os36 -0.00014 -0.00052 -0.00015
Os37 -0.00589 0.00253 0.00364
Os38 -0.00052 0.00010 -0.00076
Os39 -0.00012 -0.00040 0.00018
Os40 -0.00047 -0.00203 0.00019

Os35 moved by 0.00167 0.00000 -0.01491; energy -623409.057507
Pd1 -0.00002 0.00112 0.00014
Pd2 -0.00009 -0.00333 -0.00001
Pd3 -0.00015 -0.00063 0.00010
Pd4 0.00000 -0.00446 -0.00011
Pd5 0.00006 -0.00329 0.00027
Pd6 0.00000 0.00189 -0.00020
Pd7 -0.00005 0.00240 -0.00009
Pd8 -0.00026 0.00148 -0.00019
Pd9 0.00006 -0.00074 0.00002
Pd10 -0.00005 0.00302 -0.00011
Pd11 -0.00010 -0.00336 -0.00009
Pd12 0.00004 0.00149 0.00002
Pd13 0.00011 -0.00138 -0.00029
Pd14 0.00001 -0.00171 0.00003
Pd15 -0.00020 0.00057 0.00006
Pd16 0.00005 0.00239 -0.00019
Pd17 0.00027 -0.00068 0.00027
Pd18 0.00006 -0.00074 0.00003
Pd19 -0.00014 0.00509 -0.00063
Pd20 -0.00002 -0.00105 0.00029
Pd21 0.00006 0.00160 0.00001
Pd22 0.00006 -0.00172 0.00010
Pd23 0.00026 0.00368 0.00011
Pd24 0.00013 -0.00327 -0.00002
Os1 0.01076 0.00080 -0.01024
Os2 0.00013 -0.00061 0.00252
Os3 -0.00727 -0.00021 -0.01160
Os4 0.00582 -0.00091 -0.04794
Os5 0.00035 0.00407 -0.00050
Os6 -0.00044 -0.00160 0.00359
Os7 -0.00013 0.00059 0.00031
Os8 0.00086 -0.00006 0.00065
Os9 0.00024 0.00054 -0.00061
Os10 0.00038 0.00202 0.00090
Os11 -0.00152 -0.00224 -0.00422
Os12 0.00181 -0.00139 -0.00190
Os13 0.00267 0.00077 -0.00461
Os14 0.00632 0.00095 -0.06672
Os15 0.00008 0.00267 0.00003
Os16 0.00006 0.00055 -0.00157
Os17 -0.00012 -0.00146 -0.00036
Os18 -0.00003 -0.00301 0.00016
Os19 0.00023 0.00102 0.00054
Os20 -0.00143 -0.00185 0.00015
Os21 -0.00053 0.00117 0.00023
Os22 -0.04237 -0.00162 -0.03870
Os23 0.00266 0.00396 0.00322
Os24 0.04802 0.00377 -0.02706
Os25 0.00504 0.00233 -0.04172
Os26 -0.00040 -0.00164 -0.00008
Os27 -0.00482 -0.00026 0.00205
Os28 0.00052 -0.00028 0.00106
Os29 -0.00118 -0.00637 0.00000
Os30 -0.00012 -0.00010 -0.00001
Os31 0.00005 -0.00154 0.00047
Os32 0.04472 0.00326 -0.02672
Os33 -0.00262 -0.00389 -0.00402
Os34 -0.03657 0.00222 -0.03263
Os35 -0.03687 0.00047 0.30919
Os36 0.00017 -0.00057 -0.00027
Os37 0.00478 0.00243 -0.00365
Os38 0.00042 0.00022 0.00085
Os39 -0.00011 -0.00050 -0.00036
Os40 0.00036 -0.00215 0.00010

Os36 moved by 0.01499 -0.00058 0.00000; energy -623409.057574
Pd1 -0.00002 0.00114 -0.00015
Pd2 0.00464 -0.00327 -0.00319
Pd3 -0.00080 -0.00051 -0.00071
Pd4 0.00002 -0.00443 0.00006
Pd5 0.00039 -0.00331 -0.00017
Pd6 0.00011 0.00184 -0.00010
Pd7 0.00001 0.00229 -0.00002
Pd8 0.00506 0.00143 -0.00210
Pd9 0.00119 -0.00072 -0.00077
Pd10 -0.00012 0.00304 0.00022
Pd11 -0.00011 -0.00339 0.00005
Pd12 0.00089 0.00158 0.00019
Pd13 0.00016 -0.00148 0.00021
Pd14 0.00043 -0.00178 0.00034
Pd15 -0.00005 0.00050 -0.00008
Pd16 0.00008 0.00241 0.00006
Pd17 0.00023 -0.00061 0.00002
Pd18 -0.00028 -0.00074 -0.00022
Pd19 0.06214 0.00374 0.03198
Pd20 0.00050 -0.00094 0.00021
Pd21 -0.00056 0.00147 0.00006
Pd22 0.00016 -0.00166 0.00014
Pd23 -0.00004 0.00362 0.00009
Pd24 -0.00010 -0.00317 -0.00020
Os1 -0.00296 0.00077 0.00062
Os2 0.00086 -0.00069 0.00026
Os3 -0.00023 -0.00017 0.00001
Os4 -0.00135 -0.00084 0.00007
Os5 -0.00187 0.00325 -0.01805
Os6 0.00935 -0.00169 0.00193
Os7 0.00297 0.00058 0.00050
Os8 0.04333 -0.00057 0.05378
Os9 0.02523 -0.00033 -0.01168
Os10 -0.00047 0.00196 0.00070
Os11 0.00013 -0.00223 -0.00085
Os12 -0.00004 -0.00142 -0.00013
Os13 -0.00066 0.00081 -0.00005
Os14 -0.00019 0.00094 0.00015
Os15 0.00382 0.00185 -0.00376
Os16 0.00069 0.00059 0.00079
Os17 0.00353 -0.00128 -0.00064
Os18 0.00166 -0.00313 0.00101
Os19 0.00317 0.00107 -0.01119
Os20 -0.00035 -0.00184 -0.00069
Os21 -0.00056 0.00127 0.00060
Os22 -0.00297 -0.00167 -0.00076
Os23 0.00003 0.00393 -0.00028
Os24 -0.00081 0.00367 0.00026
Os25 0.00194 0.00249 -0.00044
Os26 -0.00015 -0.00231 0.00624
Os27 0.00427 -0.00026 0.00088
Os28 0.00378 -0.00041 -0.00280
Os29 0.01062 -0.00627 -0.00942
Os30 0.00184 -0.00009 0.00829
Os31 -0.00008 -0.00155 -0.00012
Os32 0.00199 0.00334 0.00084
Os33 -0.00039 -0.00382 -0.00041
Os34 0.00314 0.00216 0.00009
Os35 -0.00260 0.00041 -0.00049
Os36 -0.29100 0.00790 -0.01063
Os37 -0.00104 0.00252 -0.00118
Os38 0.01194 0.00014 0.00544
Os39 0.09924 -0.00398 -0.03509
Os40 0.00028 -0.00214 0.00029

Os36 moved by -0.01499 0.00058 0.00000; energy -623409.057581
Pd1 0.00006 0.00095 0.00004
Pd2 -0.00462 -0.00336 0.00314
Pd3 0.00077 -0.00057 0.00071
Pd4 0.00003 -0.00443 -0.00021
Pd5 0.00004 -0.00327 0.00019
Pd6 0.00016 0.00197 -0.00005
Pd7 -0.00002 0.00254 0.00000
Pd8 -0.00521 0.00141 0.00188
Pd9 -0.00115 -0.00078 0.00082
Pd10 -0.00005 0.00295 -0.00006
Pd11 0.00001 -0.00348 -0.00027
Pd12 -0.00090 0.00143 -0.00006
Pd13 0.00019 -0.00130 -0.00058
Pd14 -0.00038 -0.00156 -0.00031
Pd15 -0.00008 0.00071 0.00008
Pd16 0.00018 0.00243 -0.00010
Pd17 0.00026 -0.00068 0.00040
Pd18 0.00034 -0.00072 0.00019
Pd19 -0.05866 0.00622 -0.03043
Pd20 -0.00053 -0.00114 0.00007
Pd21 0.00052 0.00172 -0.00002
Pd22 -0.00023 -0.00185 -0.00010
Pd23 -0.00010 0.00372 0.00016
Pd24 -0.00003 -0.00336 0.00018
Os1 0.00317 0.00074 -0.00042
Os2 -0.00060 -0.00064 0.00014
Os3 0.00006 -0.00011 0.00013
Os4 0.00162 -0.00084 0.00018
Os5 0.00193 0.00485 0.01870
Os6 -0.00873 -0.00169 -0.00174
Os7 -0.00344 0.00066 -0.00031
Os8 -0.04685 0.00060 -0.05627
Os9 -0.02252 0.00140 0.01017
Os10 0.00013 0.00201 -0.00071
Os11 0.00012 -0.00231 0.00067
Os12 0.00023 -0.00159 -0.00057
Os13 0.00050 0.00055 -0.00014
Os14 -0.00005 0.00097 -0.00005
Os15 -0.00356 0.00357 0.00425
Os16 -0.00022 0.00060 -0.00073
Os17 -0.00298 -0.00155 0.00067
Os18 -0.00097 -0.00296 -0.00118
Os19 -0.00248 0.00103 0.01083
Os20 0.00008 -0.00194 0.00037
Os21 -0.00016 0.00114 -0.00011
Os22 0.00266 -0.00170 0.00086
Os23 -0.00012 0.00413 0.00061
Os24 0.00091 0.00380 -0.00050
Os25 -0.00186 0.00247 0.00000
Os26 -0.00066 -0.00091 -0.00713
Os27 -0.00414 -0.00035 -0.00103
Os28 -0.00462 -0.00034 0.00284
Os29 -0.01069 -0.00646 0.00950
Os30 -0.00219 -0.00026 -0.00738
Os31 -0.00001 -0.00149 -0.00013
Os32 -0.00201 0.00335 -0.00091
Os33 0.00062 -0.00387 0.00045
Os34 -0.00315 0.00229 0.00001
Os35 0.00205 0.00046 0.00035
Os36 0.29868 -0.00909 0.01001
Os37 0.00059 0.00245 0.00123
Os38 -0.01228 0.00018 -0.00563
Os39 -0.10933 0.00335 0.03735
Os40 -0.00036 -0.00205 -0.00006

Os36 moved by -0.00167 0.00000 0.01491; energy -623409.057731
Pd1 -0.00001 0.00109 0.00018
Pd2 0.00159 -0.00330 0.00211
Pd3 -0.00009 -0.00059 -0.00005
Pd4 0.00015 -0.00434 -0.00038
Pd5 0.00023 -0.00336 0.00021
Pd6 -0.00004 0.00187 -0.00014
Pd7 -0.00044 0.00240 -0.00006
Pd8 -0.00582 0.00144 0.00283
Pd9 -0.00098 -0.00069 0.00030
Pd10 -0.00001 0.00296 -0.00002
Pd11 -0.00027 -0.00341 -0.00015
Pd12 0.00021 0.00149 -0.00005
Pd13 -0.00058 -0.00142 -0.00171
Pd14 0.00081 -0.00176 0.00087
Pd15 -0.00006 0.00064 0.00002
Pd16 0.00018 0.00246 -0.00020
Pd17 0.00064 -0.00071 0.00000
Pd18 -0.00020 -0.00067 0.00011
Pd19 0.03229 0.00505 0.01631
Pd20 0.00055 -0.00100 -0.00109
Pd21 0.00021 0.00155 0.00013
Pd22 0.00002 -0.00182 0.00028
Pd23 0.00020 0.00367 0.00028
Pd24 0.00000 -0.00333 0.00023
Os1 0.00081 0.00069 -0.00067
Os2 0.00011 -0.00071 0.00079
Os3 -0.00048 -0.00014 0.00021
Os4 -0.00087 -0.00084 0.00082
Os5 -0.00104 0.00400 0.05649
Os6 0.00038 -0.00165 0.00000
Os7 0.00559 0.00061 -0.00401
Os8 0.04488 0.00006 0.04129
Os9 -0.03536 0.00055 0.01212
Os10 0.00015 0.00197 0.00004
Os11 0.00152 -0.00229 -0.00008
Os12 -0.00034 -0.00138 -0.00016
Os13 0.00085 0.00074 -0.00087
Os14 -0.00030 0.00092 0.00082
Os15 -0.00723 0.00283 0.05689
Os16 0.00100 0.00066 0.00137
Os17 0.00106 -0.00135 0.00236
Os18 -0.00041 -0.00307 0.00462
Os19 -0.00038 0.00109 0.00660
Os20 0.00004 -0.00187 0.00022
Os21 -0.00049 0.00134 0.00025
Os22 0.00127 -0.00174 0.00066
Os23 -0.00073 0.00406 -0.00021
Os24 0.00086 0.00367 0.00022
Os25 -0.00055 0.00254 -0.00060
Os26 -0.00237 -0.00189 0.04168
Os27 -0.00155 -0.00033 -0.00127
Os28 -0.00224 -0.00049 -0.00050
Os29 -0.01818 -0.00641 0.01036
Os30 0.00504 -0.00022 0.00903
Os31 -0.00035 -0.00163 -0.00089
Os32 -0.00178 0.00345 0.00070
Os33 0.00096 -0.00384 -0.00008
Os34 -0.00044 0.00221 -0.00019
Os35 -0.00009 0.00038 0.00004
Os36 0.02296 -0.00028 -0.28190
Os37 -0.00030 0.00239 0.00092
Os38 -0.00786 0.00016 0.00337
Os39 -0.03225 -0.00036 0.01968
Os40 -0.00044 -0.00201 -0.00010

Os36 moved by 0.00167 0.00000 -0.01491; energy -623409.057602
Pd1 0.00006 0.00101 -0.00029
Pd2 -0.00187 -0.00333 -0.00221
Pd3 0.00002 -0.00049 0.00009
Pd4 -0.00010 -0.00452 0.00025
Pd5 0.00020 -0.00322 -0.00018
Pd6 0.00033 0.00192 0.00001
Pd7 0.00043 0.00243 0.00004
Pd8 0.00568 0.00141 -0.00305
Pd9 0.00105 -0.00081 -0.00026
Pd10 -0.00017 0.00304 0.00016
Pd11 0.00018 -0.00347 -0.00006
Pd12 -0.00024 0.00152 0.00016
Pd13 0.00093 -0.00136 0.00140
Pd14 -0.00078 -0.00157 -0.00088
Pd15 -0.00006 0.00057 -0.00003
Pd16 0.00008 0.00238 0.00016
Pd17 -0.00014 -0.00059 0.00040
Pd18 0.00029 -0.00079 -0.00012
Pd19 -0.03106 0.00506 -0.01634
Pd20 -0.00050 -0.00109 0.00136
Pd21 -0.00028 0.00164 -0.00010
Pd22 -0.00010 -0.00169 -0.00024
Pd23 -0.00034 0.00368 -0.00002
Pd24 -0.00010 -0.00320 -0.00023
Os1 -0.00042 0.00081 0.00088
Os2 0.00013 -0.00062 -0.00041
Os3 0.00036 -0.00015 -0.00011
Os4 0.00114 -0.00083 -0.00056
Os5 0.00210 0.00412 -0.06211
Os6 -0.00012 -0.00172 0.00007
Os7 -0.00594 0.00064 0.00426
Os8 -0.04728 -0.00006 -0.04188
Os9 0.03633 0.00056 -0.01266
Os10 -0.00050 0.00200 -0.00009
Os11 -0.00140 -0.00224 -0.00012
Os12 0.00055 -0.00162 -0.00054
Os13 -0.00098 0.00062 0.00074
Os14 0.00006 0.00101 -0.00074
Os15 0.00746 0.00260 -0.05681
Os16 -0.00043 0.00053 -0.00134
Os17 -0.00043 -0.00147 -0.00233
Os18 0.00095 -0.00302 -0.00536
Os19 0.00160 0.00102 -0.00712
Os20 -0.00032 -0.00191 -0.00049
Os21 -0.00022 0.00107 0.00020
Os22 -0.00157 -0.00163 -0.00059
Os23 0.00064 0.00400 0.00056
Os24 -0.00076 0.00380 -0.00045
Os25 0.00058 0.00243 0.00017
Os26 0.00156 -0.00138 -0.03586
Os27 0.00155 -0.00028 0.00122
Os28 0.00188 -0.00025 0.00034
Os29 0.01784 -0.00632 -0.00993
Os30 -0.00538 -0.00012 -0.00813
Os31 0.00021 -0.00142 0.00063
Os32 0.00179 0.00324 -0.00078
Os33 -0.00069 -0.00384 0.00017
Os34 0.00029 0.00223 0.00027
Os35 -0.00040 0.00050 -0.00015
Os36 -0.02221 -0.00082 0.28294
Os37 -0.00031 0.00258 -0.00096
Os38 0.00836 0.00015 -0.00347
Os39 0.03009 -0.00053 -0.01982
Os40 0.00036 -0.00218 0.00035

Os37 moved by 0.01499 -0.00058 0.00000; energy -623409.057501
Pd1 0.00000 0.00102 -0.00013
Pd2 0.00045 -0.00331 0.00022
Pd3 -0.00013 -0.00051 0.00031
Pd4 0.00010 -0.00445 -0.00001
Pd5 -0.00002 -0.00333 -0.00024
Pd6 0.00001 0.00185 0.00012
Pd7 -0.00019 0.00242 0.00003
Pd8 -0.00006 0.00148 0.00014
Pd9 0.00012 -0.00077 0.00006
Pd10 -0.00005 0.00301 -0.00008
Pd11 -0.00007 -0.00347 0.00029
Pd12 0.00004 0.00151 -0.00001
Pd13 0.00076 -0.00138 -0.00019
Pd14 -0.00014 -0.00165 -0.00013
Pd15 0.00004 0.00065 -0.00002
Pd16 0.00001 0.00242 0.00024
Pd17 0.00034 -0.00064 0.00008
Pd18 0.00018 -0.00072 -0.00007
Pd19 0.00008 0.00512 0.00072
Pd20 0.00056 -0.00107 0.00002
Pd21 0.00002 0.00161 0.00010
Pd22 -0.00012 -0.00179 0.00004
Pd23 0.00016 0.00372 -0.00010
Pd24 0.00049 -0.00330 -0.00023
Os1 0.00601 0.00101 0.00851
Os2 -0.00356 -0.00061 0.00097
Os3 0.00622 -0.00018 0.00131
Os4 0.00039 -0.00083 0.00436
Os5 0.00609 0.00402 0.00307
Os6 0.00521 -0.00265 -0.00225
Os7 0.01015 0.00071 -0.00840
Os8 0.00096 0.00015 -0.00286
Os9 -0.00385 0.00053 -0.00252
Os10 -0.00211 0.00197 -0.00017
Os11 -0.00073 -0.00233 -0.00199
Os12 0.00062 -0.00146 0.00076
Os13 0.00012 0.00073 -0.00062
Os14 0.00282 0.00096 0.00158
Os15 -0.00017 0.00272 0.00058
Os16 0.00423 -0.00041 -0.00718
Os17 0.00081 -0.00157 0.00049
Os18 0.00402 -0.00295 -0.00164
Os19 0.00093 0.00096 -0.00057
Os20 -0.00425 -0.00192 -0.00074
Os21 0.00208 0.00125 0.00028
Os22 0.05038 -0.00229 -0.04452
Os23 -0.00315 0.00386 -0.00130
Os24 0.01206 0.00380 0.00065
Os25 0.00098 0.00256 0.00028
Os26 0.01172 -0.00162 0.00033
Os27 0.00571 -0.00109 -0.00483
Os28 0.03262 -0.00098 0.04682
Os29 0.00051 -0.00634 0.00197
Os30 -0.00515 -0.00020 -0.00016
Os31 0.00100 -0.00156 0.00045
Os32 0.05000 0.00135 0.04140
Os33 0.00284 -0.00390 -0.00019
Os34 0.00021 0.00223 0.00016
Os35 0.01126 0.00033 -0.00410
Os36 -0.00080 -0.00043 -0.00034
Os37 -0.30996 0.01118 0.00312
Os38 0.08844 -0.00275 -0.03769
Os39 0.01366 -0.00067 0.00431
Os40 -0.00091 -0.00197 -0.00049

Os37 moved by -0.01499 0.00058 0.00000; energy -623409.057448
Pd1 0.00004 0.00107 0.00002
Pd2 -0.00060 -0.00333 -0.00024
Pd3 0.00005 -0.00057 -0.00028
Pd4 -0.00006 -0.00440 -0.00014
Pd5 0.00045 -0.00324 0.00025
Pd6 0.00027 0.00195 -0.00026
Pd7 0.00018 0.00240 -0.00005
Pd8 -0.00018 0.00136 -0.00029
Pd9 -0.00007 -0.00073 0.00000
Pd10 -0.00013 0.00299 0.00025
Pd11 -0.00003 -0.00340 -0.00051
Pd12 -0.00006 0.00150 0.00013
Pd13 -0.00041 -0.00140 -0.00016
Pd14 0.00019 -0.00168 0.00015
Pd15 -0.00016 0.00055 0.00001
Pd16 0.00025 0.00242 -0.00029
Pd17 0.00014 -0.00067 0.00034
Pd18 -0.00011 -0.00074 0.00005
Pd19 0.00015 0.00499 -0.00104
Pd20 -0.00066 -0.00102 0.00018
Pd21 -0.00005 0.00158 -0.00005
Pd22 0.00004 -0.00172 -0.00001
Pd23 -0.00029 0.00362 0.00035
Pd24 -0.00062 -0.00323 0.00022
Os1 -0.00583 0.00050 -0.00829
Os2 0.00387 -0.00071 -0.00059
Os3 -0.00648 -0.00011 -0.00120
Os4 -0.00009 -0.00084 -0.00412
Os5 -0.00566 0.00409 -0.00303
Os6 -0.00507 -0.00074 0.00376
Os7 -0.00996 0.00052 0.00861
Os8 -0.00117 -0.00014 0.00302
Os9 0.00356 0.00057 0.00212
Os10 0.00183 0.00200 0.00013
Os11 0.00088 -0.00221 0.00175
Os12 -0.00039 -0.00154 -0.00148
Os13 -0.00030 0.00062 0.00045
Os14 -0.00310 0.00095 -0.00154
Os15 0.00040 0.00270 -0.00023
Os16 -0.00372 0.00161 0.00702
Os17 -0.00029 -0.00126 -0.00063
Os18 -0.00309 -0.00314 0.00143
Os19 -0.00021 0.00115 0.00063
Os20 0.00397 -0.00187 0.00043
Os21 -0.00279 0.00116 0.00021
Os22 -0.05496 -0.00104 0.04684
Os23 0.00298 0.00420 0.00165
Os24 -0.01195 0.00368 -0.00089
Os25 -0.00113 0.00240 -0.00064
Os26 -0.01245 -0.00165 -0.00033
Os27 -0.00552 0.00051 0.00420
Os28 -0.03057 0.00020 -0.04470
Os29 -0.00023 -0.00638 -0.00182
Os30 0.00470 -0.00014 0.00084
Os31 -0.00110 -0.00148 -0.00070
Os32 -0.05573 0.00556 -0.04434
Os33 -0.00257 -0.00378 0.00025
Os34 -0.00030 0.00222 -0.00008
Os35 -0.01206 0.00054 0.00401
Os36 0.00083 -0.00066 -0.00017
Os37 0.30816 -0.00618 -0.00306
Os38 -0.07996 0.00282 0.03551
Os39 -0.01367 -0.00021 -0.00440
Os40 0.00084 -0.00222 0.00074

Os37 moved by -0.00167 0.00000 0.01491; energy -623409.057422
Pd1 -0.00001 0.00100 -0.00010
Pd2 -0.00024 -0.00332 0.00013
Pd3 0.00000 -0.00050 0.00000
Pd4 0.00009 -0.00441 -0.00022
Pd5 0.00028 -0.00324 -0.00010
Pd6 0.00020 0.00186 0.00003
Pd7 0.00012 0.00243 0.00003
Pd8 -0.00020 0.00140 -0.00028
Pd9 0.00004 -0.00077 0.00002
Pd10 -0.00016 0.00294 0.00028
Pd11 -0.00008 -0.00346 -0.00003
Pd12 -0.00009 0.00150 0.00007
Pd13 0.00012 -0.00138 -0.00032
Pd14 0.00001 -0.00161 0.00003
Pd15 -0.00006 0.00068 -0.00005
Pd16 0.00028 0.00239 0.00001
Pd17 0.00005 -0.00063 0.00032
Pd18 0.00006 -0.00075 0.00008
Pd19 0.00002 0.00502 -0.00010
Pd20 0.00007 -0.00105 0.00014
Pd21 -0.00002 0.00158 -0.00011
Pd22 -0.00004 -0.00178 -0.00001
Pd23 -0.00031 0.00367 0.00022
Pd24 -0.00043 -0.00321 -0.00006
Os1 0.00720 0.00087 0.01114
Os2 0.00017 -0.00065 0.00052
Os3 -0.00030 -0.00015 -0.00118
Os4 0.00132 -0.00086 -0.00229
Os5 0.00003 0.00409 -0.00037
Os6 -0.00448 -0.00164 0.04402
Os7 -0.00959 0.00068 0.00980
Os8 0.00071 -0.00010 -0.00370
Os9 -0.00069 0.00057 -0.00030
Os10 0.00066 0.00202 0.00053
Os11 -0.00173 -0.00232 0.00423
Os12 -0.00087 -0.00158 -0.00137
Os13 -0.00059 0.00067 0.00072
Os14 -0.00145 0.00094 0.00111
Os15 0.00034 0.00273 0.00066
Os16 -0.00581 0.00051 0.06536
Os17 -0.00069 -0.00139 0.00502
Os18 0.00086 -0.00304 0.00181
Os19 0.00133 0.00101 0.00012
Os20 -0.00035 -0.00192 -0.00003
Os21 -0.00036 0.00119 0.00006
Os22 -0.05119 -0.00165 0.02914
Os23 -0.00002 0.00404 0.00006
Os24 -0.00051 0.00371 -0.00059
Os25 -0.00281 0.00246 -0.00437
Os26 0.00110 -0.00179 -0.00094
Os27 -0.00734 -0.00031 0.04877
Os28 0.04364 -0.00032 0.03687
Os29 0.00280 -0.00627 -0.00240
Os30 -0.00060 -0.00006 0.00069
Os31 0.00070 -0.00149 -0.00054
Os32 0.03656 0.00338 0.03348
Os33 0.00106 -0.00385 0.00059
Os34 0.00094 0.00216 0.00006
Os35 0.00287 0.00048 0.00456
Os36 -0.00104 -0.00056 0.00055
Os37 0.03730 0.00248 -0.31293
Os38 -0.04464 0.00009 0.02876
Os39 -0.00398 -0.00037 0.00176
Os40 -0.00026 -0.00213 0.00058

Os37 moved by 0.00167 0.00000 -0.01491; energy -623409.057454
Pd1 0.00006 0.00109 0.00001
Pd2 0.00009 -0.00331 -0.00017
Pd3 -0.00008 -0.00057 0.00003
Pd4 -0.00006 -0.00445 0.00007
Pd5 0.00016 -0.00334 0.00013
Pd6 0.00008 0.00194 -0.00018
Pd7 -0.00013 0.00239 -0.00004
Pd8 -0.00004 0.00144 0.00012
Pd9 -0.00001 -0.00073 0.00003
Pd10 -0.00002 0.00306 -0.00013
Pd11 -0.00002 -0.00342 -0.00019
Pd12 0.00008 0.00151 0.00005
Pd13 0.00024 -0.00140 -0.00003
Pd14 0.00004 -0.00173 -0.00001
Pd15 -0.00006 0.00052 0.00003
Pd16 -0.00002 0.00246 -0.00005
Pd17 0.00044 -0.00068 0.00008
Pd18 0.00002 -0.00070 -0.00009
Pd19 0.00022 0.00510 -0.00022
Pd20 -0.00018 -0.00103 0.00006
Pd21 -0.00002 0.00160 0.00015
Pd22 -0.00004 -0.00173 0.00004
Pd23 0.00016 0.00367 0.00005
Pd24 0.00032 -0.00332 0.00006
Os1 -0.00719 0.00063 -0.01144
Os2 -0.00004 -0.00068 -0.00014
Os3 0.00014 -0.00014 0.00128
Os4 -0.00066 -0.00081 0.00278
Os5 0.00035 0.00402 0.00040
Os6 0.00528 -0.00173 -0.04928
Os7 0.01004 0.00057 -0.00995
Os8 -0.00130 0.00010 0.00392
Os9 0.00044 0.00053 -0.00010
Os10 -0.00089 0.00194 -0.00054
Os11 0.00157 -0.00222 -0.00403
Os12 0.00104 -0.00142 0.00064
Os13 0.00045 0.00068 -0.00087
Os14 0.00139 0.00098 -0.00102
Os15 -0.00013 0.00269 -0.00028
Os16 0.00644 0.00069 -0.06535
Os17 0.00139 -0.00144 -0.00459
Os18 -0.00017 -0.00305 -0.00199
Os19 -0.00055 0.00110 -0.00009
Os20 0.00014 -0.00186 -0.00022
Os21 -0.00039 0.00122 0.00039
Os22 0.04912 -0.00172 -0.02882
Os23 -0.00012 0.00402 0.00028
Os24 0.00054 0.00376 0.00034
Os25 0.00292 0.00251 0.00396
Os26 -0.00157 -0.00147 0.00096
Os27 0.00663 -0.00030 -0.04300
Os28 -0.04248 -0.00042 -0.03638
Os29 -0.00281 -0.00646 0.00247
Os30 0.00008 -0.00028 -0.00007
Os31 -0.00076 -0.00155 0.00025
Os32 -0.03891 0.00330 -0.03407
Os33 -0.00080 -0.00383 -0.00059
Os34 -0.00115 0.00228 0.00011
Os35 -0.00282 0.00040 -0.00457
Os36 0.00118 -0.00053 -0.00108
Os37 -0.03769 0.00249 0.31187
Os38 0.04687 0.00022 -0.02894
Os39 0.00304 -0.00052 -0.00169
Os40 0.00017 -0.00206 -0.00036

Os38 moved by 0.01499 -0.00058 0.00000; energy -623409.057510
Pd1 -0.00001 0.00102 0.00002
Pd2 -0.00175 -0.00329 -0.00019
Pd3 0.00058 -0.00055 -0.00023
Pd4 -0.00017 -0.00445 -0.00007
Pd5 0.00031 -0.00325 0.00008
Pd6 0.00031 0.00193 0.00018
Pd7 0.00001 0.00244 0.00010
Pd8 -0.00079 0.00140 -0.00049
Pd9 -0.00057 -0.00080 0.00013
Pd10 0.00009 0.00298 0.00016
Pd11 -0.00013 -0.00343 -0.00019
Pd12 -0.00011 0.00151 -0.00011
Pd13 -0.00114 -0.00138 -0.00094
Pd14 0.00011 -0.00167 0.00033
Pd15 -0.00030 0.00061 -0.00008
Pd16 0.00033 0.00247 -0.00013
Pd17 0.00056 -0.00066 0.00017
Pd18 -0.00006 -0.00069 -0.00004
Pd19 0.00008 0.00512 -0.00056
Pd20 -0.00028 -0.00104 0.00014
Pd21 -0.00052 0.00155 -0.00042
Pd22 0.00006 -0.00178 0.00009
Pd23 -0.00030 0.00366 0.00004
Pd24 -0.00055 -0.00329 -0.00001
Os1 0.00116 0.00075 0.00099
Os2 -0.00169 -0.00066 0.00055
Os3 -0.00368 -0.00013 -0.00032
Os4 0.01171 -0.00074 0.00231
Os5 0.00166 0.00414 0.00015
Os6 0.03079 -0.00219 0.04518
Os7 0.00502 -0.00025 -0.00461
Os8 0.05060 -0.00064 -0.04640
Os9 0.01082 0.00049 0.00020
Os10 0.00049 0.00197 0.00115
Os11 0.00278 -0.00226 -0.00193
Os12 -0.00036 -0.00151 -0.00035
Os13 -0.00024 0.00069 -0.00072
Os14 0.00050 0.00100 0.00025
Os15 0.00288 0.00274 0.00131
Os16 -0.00049 0.00050 0.00074
Os17 0.00373 -0.00248 -0.00807
Os18 0.00117 -0.00315 -0.00124
Os19 0.00137 0.00108 0.00050
Os20 0.00519 -0.00187 0.00092
Os21 -0.00109 0.00120 0.00025
Os22 0.00060 -0.00177 -0.00233
Os23 0.00167 0.00419 0.00017
Os24 -0.00437 0.00368 -0.00086
Os25 0.00768 0.00256 0.00067
Os26 0.00135 -0.00168 0.00371
Os27 0.01000 -0.00019 -0.00949
Os28 0.00328 -0.00120 -0.00294
Os29 0.00416 -0.00610 0.00854
Os30 0.00531 -0.00015 0.00444
Os31 -0.00003 -0.00149 -0.00085
Os32 0.01315 0.00329 0.00550
Os33 -0.00429 -0.00387 -0.00090
Os34 0.00191 0.00222 0.00106
Os35 0.00021 0.00048 -0.00051
Os36 0.01231 -0.00071 -0.00706
Os37 0.07958 -0.00030 -0.03556
Os38 -0.30477 0.00885 0.00121
Os39 0.05466 -0.00271 0.04720
Os40 -0.00051 -0.00221 -0.00080

Os38 moved by -0.01499 0.00058 0.00000; energy -623409.057494
Pd1 0.00004 0.00106 -0.00012
Pd2 0.00160 -0.00334 0.00017
Pd3 -0.00066 -0.00052 0.00024
Pd4 0.00021 -0.00441 -0.00008
Pd5 0.00012 -0.00332 -0.00006
Pd6 -0.00002 0.00187 -0.00034
Pd7 -0.00003 0.00238 -0.00011
Pd8 0.00055 0.00144 0.00034
Pd9 0.00062 -0.00070 -0.00009
Pd10 -0.00026 0.00302 0.00001
Pd11 0.00003 -0.00344 -0.00003
Pd12 0.00009 0.00150 0.00024
Pd13 0.00148 -0.00141 0.00058
Pd14 -0.00007 -0.00167 -0.00031
Pd15 0.00018 0.00059 0.00008
Pd16 -0.00006 0.00237 0.00010
Pd17 -0.00007 -0.00064 0.00025
Pd18 0.00012 -0.00078 0.00002
Pd19 0.00008 0.00500 0.00023
Pd20 0.00018 -0.00105 0.00006
Pd21 0.00049 0.00164 0.00046
Pd22 -0.00014 -0.00173 -0.00006
Pd23 0.00015 0.00368 0.00021
Pd24 0.00042 -0.00324 0.00001
Os1 -0.00105 0.00075 -0.00086
Os2 0.00196 -0.00066 -0.00016
Os3 0.00346 -0.00016 0.00043
Os4 -0.01131 -0.00094 -0.00200
Os5 -0.00106 0.00398 -0.00019
Os6 -0.03324 -0.00114 -0.04734
Os7 -0.00534 0.00146 0.00555
Os8 -0.04659 0.00061 0.04444
Os9 -0.01112 0.00061 -0.00051
Os10 -0.00080 0.00199 -0.00119
Os11 -0.00262 -0.00228 0.00175
Os12 0.00055 -0.00149 -0.00032
Os13 0.00009 0.00067 0.00052
Os14 -0.00075 0.00092 -0.00016
Os15 -0.00264 0.00268 -0.00089
Os16 0.00105 0.00070 -0.00051
Os17 -0.00321 -0.00036 0.00819
Os18 -0.00032 -0.00293 0.00107
Os19 -0.00062 0.00103 -0.00047
Os20 -0.00543 -0.00191 -0.00120
Os21 0.00034 0.00120 0.00021
Os22 -0.00086 -0.00160 0.00250
Os23 -0.00173 0.00387 0.00018
Os24 0.00439 0.00378 0.00066
Os25 -0.00761 0.00241 -0.00113
Os26 -0.00192 -0.00160 -0.00368
Os27 -0.01030 -0.00040 0.00938
Os28 -0.00383 0.00047 0.00150
Os29 -0.00381 -0.00663 -0.00851
Os30 -0.00580 -0.00018 -0.00372
Os31 -0.00007 -0.00156 0.00061
Os32 -0.01349 0.00340 -0.00565
Os33 0.00453 -0.00381 0.00096
Os34 -0.00203 0.00222 -0.00097
Os35 -0.00063 0.00040 0.00034
Os36 -0.01188 -0.00038 0.00652
Os37 -0.08882 0.00551 0.03766
Os38 0.30627 -0.00856 -0.00134
Os39 -0.04929 0.00160 -0.04446
Os40 0.00046 -0.00198 0.00100

Os38 moved by -0.00167 0.00000 0.01491; energy -623409.057467
Pd1 0.00009 0.00100 -0.00001
Pd2 0.00024 -0.00327 0.00031
Pd3 0.00005 -0.00052 0.00001
Pd4 0.00003 -0.00434 -0.00004
Pd5 0.00026 -0.00326 0.00012
Pd6 -0.00010 0.00182 -0.00008
Pd7 -0.00009 0.00244 -0.00008
Pd8 -0.00032 0.00143 0.00007
Pd9 -0.00010 -0.00075 0.00012
Pd10 -0.00016 0.00292 -0.00014
Pd11 -0.00006 -0.00348 -0.00013
Pd12 -0.00005 0.00153 -0.00005
Pd13 0.00030 -0.00137 -0.00022
Pd14 0.00003 -0.00171 0.00015
Pd15 0.00002 0.00062 0.00007
Pd16 0.00000 0.00247 -0.00009
Pd17 0.00071 -0.00061 0.00017
Pd18 0.00014 -0.00067 0.00000
Pd19 0.00025 0.00505 -0.00095
Pd20 0.00003 -0.00100 0.00018
Pd21 -0.00005 0.00153 -0.00004
Pd22 0.00002 -0.00188 0.00007
Pd23 0.00010 0.00369 0.00027
Pd24 0.00012 -0.00325 0.00009
Os1 0.00417 0.00071 -0.00268
Os2 0.00032 -0.00066 0.00041
Os3 0.00157 -0.00012 0.00024
Os4 -0.00016 -0.00086 -0.00086
Os5 -0.00226 0.00391 -0.00351
Os6 0.04307 -0.00161 0.03820
Os7 -0.00572 0.00056 0.04180
Os8 -0.04709 -0.00013 0.02536
Os9 -0.00053 0.00060 -0.00135
Os10 -0.00084 0.00195 0.00056
Os11 0.00116 -0.00217 0.00208
Os12 -0.00045 -0.00146 0.00015
Os13 0.00082 0.00068 -0.00018
Os14 0.00018 0.00100 -0.00019
Os15 -0.00194 0.00263 0.00287
Os16 0.00202 0.00064 0.00413
Os17 -0.00690 -0.00152 0.06772
Os18 -0.00210 -0.00289 0.00339
Os19 -0.00019 0.00110 -0.00060
Os20 -0.00042 -0.00192 -0.00033
Os21 -0.00058 0.00121 0.00038
Os22 0.00327 -0.00176 -0.00362
Os23 -0.00022 0.00409 -0.00002
Os24 0.00001 0.00365 -0.00058
Os25 -0.00122 0.00244 -0.00010
Os26 0.00015 -0.00177 -0.00304
Os27 -0.01184 -0.00023 0.00971
Os28 -0.00482 -0.00047 0.04422
Os29 0.00735 -0.00640 0.01070
Os30 -0.00054 -0.00015 0.00003
Os31 -0.00054 -0.00161 0.00011
Os32 -0.00566 0.00335 0.00381
Os33 0.00075 -0.00382 -0.00038
Os34 -0.00211 0.00227 -0.00005
Os35 -0.00042 0.00041 -0.00092
Os36 0.00396 -0.00040 0.00456
Os37 -0.04718 0.00240 0.02889
Os38 0.03523 0.00039 -0.30571
Os39 0.03779 -0.00038 0.03520
Os40 0.00046 -0.00210 -0.00022

Os38 moved by 0.00167 0.00000 -0.01491; energy -623409.057491
Pd1 -0.00005 0.00108 -0.00009
Pd2 -0.00042 -0.00337 -0.00034
Pd3 -0.00013 -0.00056 0.00002
Pd4 0.00001 -0.00452 -0.00010
Pd5 0.00018 -0.00331 -0.00009
Pd6 0.00039 0.00198 -0.00005
Pd7 0.00007 0.00238 0.00006
Pd8 0.00007 0.00141 -0.00022
Pd9 0.00015 -0.00074 -0.00006
Pd10 -0.00002 0.00308 0.00030
Pd11 -0.00003 -0.00340 -0.00009
Pd12 0.00004 0.00148 0.00017
Pd13 0.00005 -0.00142 -0.00015
Pd14 0.00001 -0.00162 -0.00012
Pd15 -0.00014 0.00058 -0.00008
Pd16 0.00027 0.00237 0.00005
Pd17 -0.00024 -0.00069 0.00023
Pd18 -0.00007 -0.00080 -0.00003
Pd19 -0.00004 0.00506 0.00058
Pd20 -0.00016 -0.00109 0.00004
Pd21 0.00003 0.00166 0.00008
Pd22 -0.00010 -0.00163 -0.00003
Pd23 -0.00023 0.00365 -0.00002
Pd24 -0.00023 -0.00328 -0.00008
Os1 -0.00378 0.00079 0.00281
Os2 0.00002 -0.00067 -0.00003
Os3 -0.00173 -0.00017 -0.00015
Os4 0.00039 -0.00081 0.00114
Os5 0.00263 0.00421 0.00352
Os6 -0.04458 -0.00175 -0.03878
Os7 0.00623 0.00068 -0.04732
Os8 0.04864 0.00013 -0.02513
Os9 0.00033 0.00050 0.00089
Os10 0.00055 0.00202 -0.00056
Os11 -0.00088 -0.00236 -0.00219
Os12 0.00065 -0.00155 -0.00092
Os13 -0.00099 0.00068 0.00004
Os14 -0.00040 0.00092 0.00020
Os15 0.00203 0.00279 -0.00250
Os16 -0.00171 0.00055 -0.00452
Os17 0.00744 -0.00131 -0.06776
Os18 0.00326 -0.00320 -0.00397
Os19 0.00097 0.00101 0.00066
Os20 0.00014 -0.00187 0.00005
Os21 -0.00015 0.00119 0.00008
Os22 -0.00298 -0.00160 0.00356
Os23 0.00013 0.00397 0.00036
Os24 -0.00008 0.00381 0.00038
Os25 0.00119 0.00253 -0.00033
Os26 -0.00106 -0.00150 0.00278
Os27 0.01138 -0.00038 -0.00939
Os28 0.00354 -0.00028 -0.03899
Os29 -0.00691 -0.00632 -0.01017
Os30 0.00005 -0.00020 0.00056
Os31 0.00041 -0.00144 -0.00035
Os32 0.00617 0.00334 -0.00380
Os33 -0.00044 -0.00386 0.00043
Os34 0.00190 0.00218 0.00016
Os35 -0.00003 0.00047 0.00062
Os36 -0.00437 -0.00069 -0.00505
Os37 0.04432 0.00256 -0.02881
Os38 -0.03537 -0.00008 0.30694
Os39 -0.03578 -0.00050 -0.03495
Os40 -0.00056 -0.00209 0.00048

Os39 moved by 0.01499 -0.00058 0.00000; energy -623409.057340
Pd1 -0.00015 0.00095 0.00017
Pd2 -0.00070 -0.00331 0.00100
Pd3 -0.00040 -0.00048 0.00025
Pd4 0.00014 -0.00434 -0.00021
Pd5 0.00017 -0.00326 0.00035
Pd6 -0.00015 0.00187 -0.00006
Pd7 0.00019 0.00251 -0.00021
Pd8 0.00058 0.00144 -0.00042
Pd9 0.00040 -0.00076 0.00003
Pd10 -0.00036 0.00293 -0.00010
Pd11 0.00006 -0.00339 -0.00036
Pd12 -0.00010 0.00144 0.00041
Pd13 0.00090 -0.00133 0.00056
Pd14 0.00010 -0.00167 -0.00005
Pd15 0.00013 0.00062 -0.00003
Pd16 0.00003 0.00240 -0.00004
Pd17 0.00019 -0.00079 0.00032
Pd18 0.00007 -0.00071 0.00010
Pd19 0.00689 0.00498 0.00261
Pd20 -0.00023 -0.00106 0.00043
Pd21 0.00078 0.00158 0.00021
Pd22 -0.00023 -0.00174 0.00009
Pd23 0.00013 0.00363 0.00018
Pd24 -0.00010 -0.00324 0.00006
Os1 0.00553 0.00073 0.00010
Os2 0.00050 -0.00056 0.00004
Os3 0.00145 -0.00014 -0.00011
Os4 -0.00385 -0.00084 -0.00072
Os5 0.00942 0.00416 -0.00724
Os6 0.00161 -0.00165 0.00398
Os7 0.00553 0.00089 0.00803
Os8 0.00212 -0.00099 -0.00852
Os9 0.00744 0.00075 -0.00997
Os10 -0.00006 0.00198 0.00008
Os11 0.00177 -0.00218 0.00027
Os12 -0.00047 -0.00157 -0.00066
Os13 0.00049 0.00073 -0.00003
Os14 -0.00069 0.00094 0.00072
Os15 0.00021 0.00272 0.00207
Os16 0.00270 0.00066 0.00142
Os17 0.00067 -0.00148 -0.00183
Os18 0.00391 -0.00413 -0.00628
Os19 0.00162 0.00112 -0.00014
Os20 -0.00196 -0.00189 0.00007
Os21 -0.00013 0.00111 -0.00032
Os22 0.01119 -0.00161 0.00175
Os23 0.00043 0.00396 -0.00026
Os24 -0.00136 0.00375 -0.00016
Os25 -0.00431 0.00232 -0.00190
Os26 0.02955 -0.00208 0.04142
Os27 0.00186 -0.00032 -0.00024
Os28 0.04621 -0.00091 -0.04362
Os29 0.00727 -0.00709 -0.00774
Os30 0.00526 -0.00018 -0.00079
Os31 -0.00027 -0.00155 0.00017
Os32 0.00072 0.00327 0.00091
Os33 0.00448 -0.00386 0.00074
Os34 -0.00397 0.00223 -0.00033
Os35 0.00095 0.00043 0.00003
Os36 0.10911 -0.00413 -0.02107
Os37 0.01321 0.00251 -0.00199
Os38 0.04916 -0.00202 0.04139
Os39 -0.31556 0.00862 0.00523
Os40 -0.00008 -0.00199 0.00022

Os39 moved by -0.01499 0.00058 0.00000; energy -623409.057538
Pd1 0.00020 0.00113 -0.00029
Pd2 0.00055 -0.00332 -0.00104
Pd3 0.00033 -0.00059 -0.00022
Pd4 -0.00010 -0.00452 0.00006
Pd5 0.00027 -0.00331 -0.00034
Pd6 0.00044 0.00193 -0.00008
Pd7 -0.00020 0.00231 0.00019
Pd8 -0.00084 0.00140 0.00028
Pd9 -0.00038 -0.00074 0.00002
Pd10 0.00018 0.00307 0.00026
Pd11 -0.00015 -0.00349 0.00014
Pd12 0.00009 0.00157 -0.00031
Pd13 -0.00063 -0.00145 -0.00094
Pd14 -0.00005 -0.00166 0.00006
Pd15 -0.00026 0.00059 0.00003
Pd16 0.00025 0.00245 0.00000
Pd17 0.00029 -0.00052 0.00009
Pd18 0.00000 -0.00076 -0.00012
Pd19 -0.00659 0.00515 -0.00285
Pd20 0.00015 -0.00103 -0.00024
Pd21 -0.00082 0.00161 -0.00017
Pd22 0.00015 -0.00177 -0.00005
Pd23 -0.00027 0.00371 0.00008
Pd24 -0.00003 -0.00329 -0.00006
Os1 -0.00527 0.00077 0.00009
Os2 -0.00022 -0.00077 0.00037
Os3 -0.00161 -0.00016 0.00025
Os4 0.00414 -0.00083 0.00095
Os5 -0.00876 0.00395 0.00706
Os6 -0.00131 -0.00172 -0.00392
Os7 -0.00599 0.00035 -0.00773
Os8 -0.00234 0.00097 0.01052
Os9 -0.00770 0.00035 0.00959
Os10 -0.00029 0.00198 -0.00013
Os11 -0.00163 -0.00236 -0.00042
Os12 0.00069 -0.00143 -0.00008
Os13 -0.00066 0.00062 -0.00012
Os14 0.00049 0.00098 -0.00067
Os15 0.00006 0.00270 -0.00181
Os16 -0.00227 0.00054 -0.00143
Os17 -0.00015 -0.00135 0.00184
Os18 -0.00305 -0.00197 0.00570
Os19 -0.00092 0.00099 0.00014
Os20 0.00168 -0.00190 -0.00034
Os21 -0.00060 0.00129 0.00080
Os22 -0.01147 -0.00176 -0.00177
Os23 -0.00054 0.00411 0.00060
Os24 0.00143 0.00372 -0.00009
Os25 0.00439 0.00265 0.00149
Os26 -0.02717 -0.00122 -0.03922
Os27 -0.00188 -0.00029 0.00016
Os28 -0.05103 0.00020 0.04573
Os29 -0.00685 -0.00560 0.00733
Os30 -0.00551 -0.00015 0.00179
Os31 0.00015 -0.00149 -0.00045
Os32 -0.00069 0.00342 -0.00092
Os33 -0.00423 -0.00382 -0.00068
Os34 0.00390 0.00222 0.00044
Os35 -0.00143 0.00045 -0.00023
Os36 -0.09949 0.00276 0.01832
Os37 -0.01414 0.00245 0.00200
Os38 -0.05478 0.00256 -0.04427
Os39 0.31248 -0.00947 -0.00547
Os40 0.00001 -0.00221 0.00007

Os39 moved by -0.00167 0.00000 0.01491; energy -623409.057357
Pd1 0.00009 0.00098 -0.00023
Pd2 0.00025 -0.00334 -0.00015
Pd3 -0.00061 -0.00041 0.00020
Pd4 0.00001 -0.00439 0.00003
Pd5 0.00023 -0.00320 0.00001
Pd6 0.00024 0.00194 -0.00021
Pd7 0.00009 0.00242 0.00010
Pd8 0.00135 0.00138 -0.00059
Pd9 0.00011 -0.00078 -0.00025
Pd10 -0.00012 0.00299 0.00017
Pd11 -0.00002 -0.00352 -0.00006
Pd12 -0.00007 0.00151 0.00012
Pd13 0.00079 -0.00137 0.00033
Pd14 0.00002 -0.00164 -0.00007
Pd15 -0.00003 0.00062 -0.00016
Pd16 0.00009 0.00239 0.00009
Pd17 -0.00005 -0.00056 0.00009
Pd18 0.00004 -0.00071 -0.00007
Pd19 0.00034 0.00512 0.00057
Pd20 -0.00027 -0.00104 0.00015
Pd21 0.00021 0.00159 0.00006
Pd22 -0.00006 -0.00174 0.00002
Pd23 -0.00029 0.00352 -0.00015
Pd24 -0.00020 -0.00324 0.00003
Os1 -0.00036 0.00080 -0.00130
Os2 0.00015 -0.00065 0.00082
Os3 -0.00018 -0.00007 -0.00035
Os4 0.00172 -0.00081 0.00092
Os5 -0.01133 0.00410 0.01211
Os6 0.00148 -0.00167 -0.00354
Os7 0.00623 0.00058 0.01198
Os8 -0.00587 0.00007 0.04890
Os9 -0.00393 0.00046 0.00281
Os10 0.00015 0.00201 0.00018
Os11 -0.00090 -0.00229 0.00032
Os12 -0.00046 -0.00155 -0.00056
Os13 -0.00067 0.00062 0.00055
Os14 0.00004 0.00092 -0.00062
Os15 0.00140 0.00276 0.00263
Os16 -0.00072 0.00048 0.00127
Os17 -0.00195 -0.00152 0.00444
Os18 -0.00725 -0.00307 0.06352
Os19 0.00048 0.00109 -0.00005
Os20 0.00089 -0.00191 -0.00017
Os21 -0.00069 0.00120 0.00016
Os22 0.00018 -0.00182 -0.00040
Os23 -0.00016 0.00411 0.00053
Os24 -0.00043 0.00361 0.00053
Os25 -0.00032 0.00253 -0.00077
Os26 0.04084 -0.00157 0.04878
Os27 -0.00469 -0.00027 -0.00386
Os28 -0.04997 -0.00052 0.02896
Os29 -0.00468 -0.00630 0.04707
Os30 0.00319 -0.00039 -0.00410
Os31 0.00036 -0.00151 0.00020
Os32 -0.00035 0.00334 -0.00043
Os33 -0.00070 -0.00384 0.00004
Os34 -0.00018 0.00223 -0.00006
Os35 0.00105 0.00053 0.00032
Os36 -0.04651 -0.00060 0.01780
Os37 0.00285 0.00265 0.00260
Os38 0.03853 0.00029 0.03517
Os39 0.04028 -0.00034 -0.31624
Os40 0.00038 -0.00216 -0.00019

Os39 moved by 0.00167 0.00000 -0.01491; energy -623409.057458
Pd1 -0.00004 0.00111 0.00014
Pd2 -0.00035 -0.00329 0.00010
Pd3 0.00053 -0.00067 -0.00018
Pd4 0.00004 -0.00446 -0.00018
Pd5 0.00021 -0.00337 0.00002
Pd6 0.00004 0.00186 0.00007
Pd7 -0.00010 0.00240 -0.00012
Pd8 -0.00162 0.00146 0.00045
Pd9 -0.00008 -0.00071 0.00030
Pd10 -0.00006 0.00301 -0.00002
Pd11 -0.00008 -0.00336 -0.00015
Pd12 0.00007 0.00150 0.00000
Pd13 -0.00038 -0.00142 -0.00069
Pd14 0.00003 -0.00170 0.00009
Pd15 -0.00009 0.00058 0.00016
Pd16 0.00017 0.00245 -0.00013
Pd17 0.00053 -0.00074 0.00031
Pd18 0.00003 -0.00074 0.00004
Pd19 -0.00040 0.00500 -0.00080
Pd20 0.00017 -0.00104 0.00002
Pd21 -0.00024 0.00160 -0.00002
Pd22 -0.00002 -0.00177 0.00003
Pd23 0.00015 0.00382 0.00041
Pd24 0.00008 -0.00329 -0.00004
Os1 0.00078 0.00070 0.00155
Os2 0.00012 -0.00067 -0.00043
Os3 0.00006 -0.00022 0.00048
Os4 -0.00161 -0.00087 -0.00073
Os5 0.01221 0.00402 -0.01263
Os6 -0.00086 -0.00169 0.00374
Os7 -0.00678 0.00066 -0.01224
Os8 0.00639 -0.00005 -0.05402
Os9 0.00319 0.00064 -0.00302
Os10 -0.00051 0.00196 -0.00020
Os11 0.00108 -0.00224 -0.00047
Os12 0.00070 -0.00145 -0.00019
Os13 0.00050 0.00073 -0.00070
Os14 -0.00024 0.00100 0.00066
Os15 -0.00097 0.00266 -0.00192
Os16 0.00134 0.00071 -0.00121
Os17 0.00220 -0.00131 -0.00399
Os18 0.00799 -0.00302 -0.06392
Os19 0.00006 0.00102 0.00011
Os20 -0.00122 -0.00188 -0.00014
Os21 -0.00001 0.00122 0.00033
Os22 -0.00040 -0.00155 0.00036
Os23 0.00000 0.00396 -0.00024
Os24 0.00063 0.00386 -0.00073
Os25 0.00027 0.00243 0.00033
Os26 -0.03966 -0.00169 -0.04797
Os27 0.00484 -0.00033 0.00378
Os28 0.04736 -0.00024 -0.02891
Os29 0.00426 -0.00641 -0.04125
Os30 -0.00377 0.00004 0.00463
Os31 -0.00042 -0.00154 -0.00042
Os32 0.00026 0.00335 0.00047
Os33 0.00106 -0.00384 0.00001
Os34 0.00010 0.00222 0.00017
Os35 -0.00164 0.00035 -0.00052
Os36 0.04871 -0.00050 -0.01801
Os37 -0.00279 0.00232 -0.00228
Os38 -0.04100 0.00002 -0.03565
Os39 -0.04030 -0.00055 0.31487
Os40 -0.00049 -0.00202 0.00046

Os40 moved by 0.01499 -0.00058 0.00000; energy -623409.057704
Pd1 -0.00010 0.00097 -0.00035
Pd2 -0.00019 -0.00331 0.00008
Pd3 -0.00021 -0.00044 0.00001
Pd4 -0.00009 -0.00443 0.00051
Pd5 -0.00062 -0.00326 -0.00131
Pd6 0.01869 0.00165 0.01822
Pd7 0.00025 0.00243 0.00006
Pd8 0.00011 0.00135 -0.00006
Pd9 0.00041 -0.00074 -0.00013
Pd10 -0.00055 0.00292 -0.00003
Pd11 -0.00035 -0.00343 0.00054
Pd12 -0.00022 0.00145 0.00017
Pd13 0.00014 -0.00136 -0.00021
Pd14 -0.00016 -0.00173 0.00019
Pd15 -0.00005 0.00062 -0.00056
Pd16 0.00021 0.00244 -0.00045
Pd17 0.00328 -0.00060 -0.00588
Pd18 0.00051 -0.00070 0.00004
Pd19 0.00056 0.00507 -0.00042
Pd20 0.00001 -0.00098 0.00000
Pd21 -0.00002 0.00151 -0.00008
Pd22 -0.00044 -0.00166 0.00032
Pd23 0.00344 0.00365 0.00032
Pd24 0.05995 -0.00420 -0.01030
Os1 -0.00354 0.00087 -0.00029
Os2 0.00870 -0.00064 0.00842
Os3 0.00115 -0.00006 0.00482
Os4 0.00631 -0.00090 0.00068
Os5 -0.00029 0.00407 -0.00060
Os6 0.00149 -0.00173 0.00058
Os7 -0.00063 0.00077 -0.00064
Os8 0.00066 -0.00014 0.00004
Os9 -0.00095 0.00055 0.00065
Os10 -0.00048 0.00178 0.00479
Os11 0.00106 -0.00230 -0.00054
Os12 0.09701 -0.00439 0.05706
Os13 0.01388 0.00054 -0.00229
Os14 -0.00167 0.00101 0.00073
Os15 -0.00024 0.00275 0.00064
Os16 -0.00206 0.00059 -0.00056
Os17 0.00357 -0.00150 0.00134
Os18 -0.00022 -0.00302 -0.00031
Os19 0.00070 0.00098 -0.00043
Os20 0.00053 -0.00286 -0.00479
Os21 0.00145 0.00107 0.00776
Os22 -0.00231 -0.00174 -0.00040
Os23 0.07858 0.00339 -0.05437
Os24 0.00482 0.00379 0.00005
Os25 0.00771 0.00245 -0.00010
Os26 -0.00108 -0.00174 0.00012
Os27 -0.00193 -0.00039 -0.00067
Os28 0.00067 -0.00035 -0.00028
Os29 0.00051 -0.00629 -0.00047
Os30 0.00024 -0.00019 0.00068
Os31 -0.00254 -0.00185 -0.02393
Os32 0.00068 0.00322 0.00110
Os33 0.00043 -0.00383 -0.00186
Os34 0.00173 0.00215 0.00074
Os35 0.00109 0.00054 -0.00036
Os36 0.00031 -0.00053 -0.00057
Os37 -0.00111 0.00261 -0.00033
Os38 -0.00054 0.00011 0.00043
Os39 -0.00018 -0.00036 0.00032
Os40 -0.29805 0.00435 0.00217

Os40 moved by -0.01499 0.00058 0.00000; energy -623409.057503
Pd1 0.00013 0.00112 0.00025
Pd2 0.00003 -0.00332 -0.00010
Pd3 0.00013 -0.00064 0.00002
Pd4 0.00013 -0.00443 -0.00064
Pd5 0.00102 -0.00331 0.00132
Pd6 -0.01933 0.00215 -0.01903
Pd7 -0.00029 0.00239 -0.00008
Pd8 -0.00034 0.00149 -0.00009
Pd9 -0.00039 -0.00076 0.00018
Pd10 0.00039 0.00308 0.00020
Pd11 0.00027 -0.00344 -0.00072
Pd12 0.00021 0.00156 -0.00005
Pd13 0.00023 -0.00142 -0.00014
Pd14 0.00022 -0.00161 -0.00017
Pd15 -0.00006 0.00058 0.00055
Pd16 -0.00001 0.00241 0.00045
Pd17 -0.00287 -0.00070 0.00637
Pd18 -0.00044 -0.00075 -0.00006
Pd19 -0.00034 0.00505 0.00008
Pd20 -0.00011 -0.00110 0.00021
Pd21 -0.00001 0.00167 0.00012
Pd22 0.00037 -0.00186 -0.00031
Pd23 -0.00380 0.00369 -0.00010
Pd24 -0.06374 -0.00219 0.01119
Os1 0.00409 0.00063 0.00050
Os2 -0.00847 -0.00069 -0.00804
Os3 -0.00086 -0.00023 -0.00453
Os4 -0.00638 -0.00076 -0.00042
Os5 0.00078 0.00403 0.00060
Os6 -0.00136 -0.00163 -0.00046
Os7 0.00056 0.00047 0.00091
Os8 -0.00083 0.00014 0.00020
Os9 0.00061 0.00055 -0.00102
Os10 0.00047 0.00218 -0.00450
Os11 -0.00103 -0.00224 0.00028
Os12 -0.08843 0.00112 -0.05379
Os13 -0.01350 0.00083 0.00209
Os14 0.00129 0.00092 -0.00062
Os15 0.00045 0.00267 -0.00029
Os16 0.00278 0.00060 0.00068
Os17 -0.00321 -0.00132 -0.00138
Os18 0.00112 -0.00307 0.00008
Os19 -0.00002 0.00113 0.00047
Os20 -0.00084 -0.00091 0.00474
Os21 -0.00218 0.00133 -0.00749
Os22 0.00222 -0.00163 0.00053
Os23 -0.07332 0.00464 0.05172
Os24 -0.00420 0.00368 -0.00024
Os25 -0.00820 0.00251 -0.00030
Os26 0.00060 -0.00151 -0.00016
Os27 0.00195 -0.00021 0.00055
Os28 -0.00122 -0.00039 0.00020
Os29 -0.00057 -0.00645 0.00059
Os30 -0.00079 -0.00016 -0.00002
Os31 0.00320 -0.00121 0.02232
Os32 -0.00070 0.00347 -0.00117
Os33 -0.00002 -0.00385 0.00172
Os34 -0.00196 0.00230 -0.00055
Os35 -0.00150 0.00033 0.00019
Os36 -0.00033 -0.00056 0.00018
Os37 0.00064 0.00235 0.00030
Os38 0.00042 0.00022 -0.00049
Os39 -0.00010 -0.00053 -0.00055
Os40 0.28745 -0.00840 -0.00225

Os40 moved by -0.00167 0.00000 0.01491; energy -623409.057961
Pd1 -0.00030 0.00096 -0.00004
Pd2 -0.00026 -0.00320 0.00027
Pd3 0.00009 -0.00057 0.00028
Pd4 -0.00026 -0.00433 -0.00011
Pd5 0.00123 -0.00322 0.00060
Pd6 0.02684 0.00190 0.01572
Pd7 0.00025 0.00240 0.00004
Pd8 0.00009 0.00135 0.00000
Pd9 -0.00005 -0.00078 0.00012
Pd10 0.00041 0.00297 0.00002
Pd11 -0.00041 -0.00343 -0.00101
Pd12 -0.00029 0.00158 -0.00002
Pd13 0.00003 -0.00132 -0.00014
Pd14 0.00011 -0.00167 -0.00005
Pd15 0.00005 0.00065 0.00017
Pd16 -0.00095 0.00243 -0.00008
Pd17 -0.00458 -0.00069 0.00451
Pd18 0.00030 -0.00067 0.00016
Pd19 -0.00009 0.00505 -0.00001
Pd20 -0.00003 -0.00113 0.00021
Pd21 -0.00013 0.00158 -0.00023
Pd22 -0.00032 -0.00190 -0.00060
Pd23 0.00045 0.00371 0.00010
Pd24 -0.03362 -0.00327 0.00826
Os1 -0.00071 0.00074 0.00144
Os2 0.01083 -0.00071 0.01434
Os3 0.00045 -0.00020 -0.00169
Os4 0.00330 -0.00088 0.00055
Os5 0.00002 0.00403 -0.00013
Os6 0.00110 -0.00160 -0.00055
Os7 -0.00071 0.00056 0.00096
Os8 0.00026 -0.00007 0.00051
Os9 0.00025 0.00040 -0.00055
Os10 -0.01531 0.00200 0.03030
Os11 0.00294 -0.00226 0.00036
Os12 0.04243 -0.00133 0.03411
Os13 0.00201 0.00067 0.00120
Os14 -0.00095 0.00098 -0.00091
Os15 0.00013 0.00258 0.00013
Os16 -0.00021 0.00059 0.00047
Os17 0.00033 -0.00134 0.00024
Os18 0.00000 -0.00293 -0.00053
Os19 -0.00039 0.00099 0.00037
Os20 -0.00877 -0.00193 0.06771
Os21 -0.00049 0.00114 0.00609
Os22 -0.00133 -0.00158 -0.00048
Os23 -0.05159 0.00410 0.03920
Os24 -0.00422 0.00366 -0.00198
Os25 -0.00339 0.00245 -0.00206
Os26 0.00005 -0.00173 -0.00008
Os27 0.00082 -0.00026 0.00047
Os28 0.00006 -0.00033 0.00087
Os29 0.00028 -0.00634 -0.00018
Os30 0.00017 0.00004 -0.00030
Os31 0.00729 -0.00158 0.03048
Os32 -0.00050 0.00334 0.00038
Os33 -0.00541 -0.00384 0.00716
Os34 0.00051 0.00219 -0.00006
Os35 0.00031 0.00044 0.00007
Os36 0.00016 -0.00041 -0.00038
Os37 -0.00076 0.00238 0.00043
Os38 -0.00092 0.00019 -0.00053
Os39 -0.00005 -0.00055 -0.00045
Os40 0.03349 -0.00203 -0.25516

Os40 moved by 0.00167 0.00000 -0.01491; energy -623409.057750
Pd1 0.00035 0.00113 -0.00007
Pd2 0.00012 -0.00343 -0.00029
Pd3 -0.00018 -0.00051 -0.00024
Pd4 0.00034 -0.00453 -0.00005
Pd5 -0.00086 -0.00336 -0.00057
Pd6 -0.02756 0.00189 -0.01587
Pd7 -0.00030 0.00242 -0.00007
Pd8 -0.00033 0.00149 -0.00016
Pd9 0.00010 -0.00072 -0.00006
Pd10 -0.00058 0.00303 0.00017
Pd11 0.00027 -0.00345 0.00078
Pd12 0.00026 0.00143 0.00013
Pd13 0.00034 -0.00147 -0.00020
Pd14 -0.00006 -0.00166 0.00007
Pd15 -0.00015 0.00055 -0.00018
Pd16 0.00103 0.00241 0.00000
Pd17 0.00501 -0.00062 -0.00411
Pd18 -0.00024 -0.00079 -0.00017
Pd19 0.00030 0.00506 -0.00034
Pd20 -0.00008 -0.00095 0.00001
Pd21 0.00012 0.00161 0.00026
Pd22 0.00025 -0.00161 0.00064
Pd23 -0.00073 0.00363 0.00016
Pd24 0.03280 -0.00326 -0.00811
Os1 0.00113 0.00076 -0.00122
Os2 -0.01024 -0.00061 -0.01347
Os3 -0.00066 -0.00010 0.00169
Os4 -0.00310 -0.00079 -0.00031
Os5 0.00047 0.00408 0.00014
Os6 -0.00086 -0.00176 0.00067
Os7 0.00059 0.00069 -0.00067
Os8 -0.00043 0.00007 -0.00030
Os9 -0.00063 0.00071 0.00015
Os10 0.01644 0.00196 -0.03660
Os11 -0.00279 -0.00227 -0.00050
Os12 -0.04089 -0.00166 -0.03472
Os13 -0.00203 0.00068 -0.00152
Os14 0.00067 0.00094 0.00095
Os15 0.00011 0.00285 0.00026
Os16 0.00094 0.00060 -0.00044
Os17 0.00009 -0.00148 -0.00015
Os18 0.00078 -0.00316 0.00029
Os19 0.00112 0.00111 -0.00036
Os20 0.00847 -0.00186 -0.06746
Os21 -0.00035 0.00127 -0.00600
Os22 0.00106 -0.00179 0.00062
Os23 0.05353 0.00396 -0.03956
Os24 0.00466 0.00382 0.00178
Os25 0.00315 0.00251 0.00161
Os26 -0.00048 -0.00154 0.00013
Os27 -0.00078 -0.00035 -0.00060
Os28 -0.00064 -0.00042 -0.00093
Os29 -0.00029 -0.00638 0.00021
Os30 -0.00074 -0.00039 0.00090
Os31 -0.00814 -0.00148 -0.02620
Os32 0.00051 0.00335 -0.00044
Os33 0.00608 -0.00384 -0.00761
Os34 -0.00067 0.00226 0.00023
Os35 -0.00080 0.00044 -0.00024
Os36 -0.00012 -0.00069 -0.00005
Os37 0.00027 0.00258 -0.00044
Os38 0.00076 0.00013 0.00047
Os39 -0.00021 -0.00035 0.00028
Os40 -0.03617 -0.00215 0.25766
```

The force constants are Φ(iα, jβ) = −ΔF(jβ)/Δu(iα), with the forces at rest taken off. In the first cell the force on Pd1 changes by -0.14237 eV/Å along its shift, so its spring that way is 0.14237/0.015 = 9.491 eV/Å² from this one sense. The two senses are averaged, and symmetry supplies the other atoms.

An exact Φ is symmetric, and each row sums to zero over the atoms, since moving the whole crystal costs nothing. The raw one is asymmetric by 0.04 eV/Å² in root mean square and 0.7 at most, and its sums miss zero by up to 0.0025. Both faults were taken out. That repair, weighted by the masses and applied to a mode's eigenvector, measures the mode's noise, which is taken as no less than the root-mean-square asymmetry divided by the mode's mean mass, weighted by the squared displacements. For the lowest mode its size is 0.00029 eV/Å²/amu, which is worth 521.47 × √0.00029 = 8.9 cm⁻¹. A mode whose frequency is under its own noise can't be told from zero.

Each site's own block of Φ gives the springs that hold it when all other atoms stand still, and the frequencies at which it would rattle alone:

| Site | Atoms | Principal springs (eV/Å²) | Lone frequencies (cm⁻¹) |
| --- | --- | --- | --- |
| Pd1 | 1 | 4.10 9.47 10.16 | 102 156 161 |
| Pd2 | 1 | 4.56 10.39 11.51 | 108 163 171 |
| Pd3 | 1 | 4.51 9.28 10.25 | 107 154 162 |
| Pd4 | 1 | 4.31 9.25 10.16 | 105 154 161 |
| Pd5 | 1 | 3.79 9.57 11.31 | 98 156 170 |
| Pd6 | 1 | 6.75 12.50 14.52 | 131 179 193 |
| Pd7 | 1 | 4.27 9.56 10.04 | 104 156 160 |
| Pd8 | 1 | 4.95 11.23 12.01 | 112 169 175 |
| Pd9 | 1 | 4.47 9.46 10.28 | 107 156 162 |
| Pd10 | 1 | 4.23 9.32 10.30 | 104 154 162 |
| Pd11 | 1 | 4.55 9.37 10.42 | 108 155 163 |
| Pd12 | 1 | 4.28 9.72 10.13 | 105 158 161 |
| Pd13 | 1 | 5.00 11.65 11.95 | 113 173 175 |
| Pd14 | 1 | 4.50 9.87 10.27 | 107 159 162 |
| Pd15 | 1 | 4.24 9.35 9.99 | 104 155 160 |
| Pd16 | 1 | 3.93 9.22 10.12 | 100 153 161 |
| Pd17 | 1 | 5.37 11.41 15.22 | 117 171 197 |
| Pd18 | 1 | 4.16 9.73 10.17 | 103 158 161 |
| Pd19 | 1 | 5.74 11.32 15.32 | 121 170 198 |
| Pd20 | 1 | 4.82 10.05 11.37 | 111 160 170 |
| Pd21 | 1 | 4.26 9.15 10.23 | 104 153 162 |
| Pd22 | 1 | 4.06 9.59 9.94 | 102 157 159 |
| Pd23 | 1 | 3.76 9.42 9.91 | 98 155 159 |
| Pd24 | 1 | 4.65 10.46 12.03 | 109 163 175 |
| Os1 | 1 | 15.47 21.04 21.19 | 149 173 174 |
| Os2 | 1 | 15.82 21.89 23.12 | 150 177 182 |
| Os3 | 1 | 14.77 20.09 20.29 | 145 169 170 |
| Os4 | 1 | 15.07 19.95 20.64 | 147 169 172 |
| Os5 | 1 | 16.15 21.73 23.35 | 152 176 183 |
| Os6 | 1 | 15.29 20.74 21.30 | 148 172 174 |
| Os7 | 1 | 14.89 19.77 20.26 | 146 168 170 |
| Os8 | 1 | 15.65 20.43 20.67 | 150 171 172 |
| Os9 | 1 | 10.04 13.34 18.20 | 120 138 161 |
| Os10 | 1 | 14.41 16.96 20.48 | 144 156 171 |
| Os11 | 1 | 15.36 21.02 21.22 | 148 173 174 |
| Os12 | 1 | 16.29 22.34 23.07 | 153 179 182 |
| Os13 | 1 | 14.98 19.92 20.47 | 146 169 171 |
| Os14 | 1 | 14.77 20.00 20.51 | 145 169 171 |
| Os15 | 1 | 16.55 21.98 24.21 | 154 177 186 |
| Os16 | 1 | 15.27 20.86 20.99 | 148 173 173 |
| Os17 | 1 | 14.63 19.76 20.13 | 145 168 170 |
| Os18 | 1 | 15.08 20.31 20.76 | 147 170 172 |
| Os19 | 1 | 9.19 16.32 18.43 | 115 153 162 |
| Os20 | 1 | 13.32 18.84 20.77 | 138 164 172 |
| Os21 | 1 | 8.73 13.62 15.94 | 112 140 151 |
| Os22 | 1 | 15.37 20.91 21.21 | 148 173 174 |
| Os23 | 1 | 16.30 21.57 22.09 | 153 176 178 |
| Os24 | 1 | 14.82 19.68 20.19 | 146 168 170 |
| Os25 | 1 | 14.88 20.48 20.82 | 146 171 173 |
| Os26 | 1 | 12.61 18.77 21.07 | 134 164 174 |
| Os27 | 1 | 15.08 20.51 20.85 | 147 171 173 |
| Os28 | 1 | 14.71 19.50 20.52 | 145 167 171 |
| Os29 | 1 | 14.57 20.24 20.95 | 144 170 173 |
| Os30 | 1 | 8.43 14.26 18.00 | 110 143 160 |
| Os31 | 1 | 12.31 16.76 20.06 | 133 155 169 |
| Os32 | 1 | 15.15 20.79 21.28 | 147 172 174 |
| Os33 | 1 | 15.01 20.66 21.75 | 147 172 176 |
| Os34 | 1 | 14.72 19.36 20.33 | 145 166 170 |
| Os35 | 1 | 15.30 20.57 20.87 | 148 171 173 |
| Os36 | 1 | 14.67 18.59 20.11 | 145 163 170 |
| Os37 | 1 | 14.98 20.52 21.04 | 146 171 173 |
| Os38 | 1 | 15.03 20.35 20.58 | 147 171 172 |
| Os39 | 1 | 15.62 20.67 21.41 | 149 172 175 |
| Os40 | 1 | 11.00 17.18 19.54 | 125 157 167 |

### The modes

Dividing Φ by the square roots of the two masses gives the dynamical matrix, whose eigenvalues are the squared frequencies. Three are the crystal's rigid translations, which leaves 189 optical modes. The matrix was first split by the point group's representations, so that each mode has a label however close two frequencies lie. By symmetry the optical modes are 126A′ + 63A″, allowed in both Raman and infrared spectra.

For the highest mode the eigenvalue is 0.2118 eV/Å²/amu, and 521.47 × √0.2118 = 240.0 cm⁻¹. The number of atoms that take part is the inverse of the sum of the squares of their shares of the kinetic energy.

| Mode | cm⁻¹ | THz | Symmetry | Allowed in | Atoms taking part | Kinetic energy and motion |
| --- | --- | --- | --- | --- | --- | --- |
| 1 | 25.5 | 0.77 | A′ | Raman and infrared | 40.9 | Os 53%, Pd 47% |
| 2 | 25.8 | 0.77 | A″ | Raman and infrared | 22.2 | Pd 77%, Os 23% |
| 3 | 26.1 | 0.78 | A′ | Raman and infrared | 32.3 | Pd 61%, Os 39% |
| 4 | 26.2 | 0.79 | A″ | Raman and infrared | 41.8 | Os 70%, Pd 30% |
| 5 | 48.3 | 1.45 | A′ | Raman and infrared | 26.2 | Pd 71%, Os 29% |
| 6 | 49.4 | 1.48 | A″ | Raman and infrared | 39.5 | Os 52%, Pd 48% |
| 7 | 49.5 | 1.48 | A′ | Raman and infrared | 42.3 | Os 63%, Pd 37% |
| 8 | 49.7 | 1.49 | A″ | Raman and infrared | 31.1 | Pd 60%, Os 40% |
| 9 | 51.8 | 1.55 | A′ | Raman and infrared | 39.0 | Os 78%, Pd 22% |
| 10 | 57.6 | 1.73 | A′ | Raman and infrared | 30.5 | Pd 68%, Os 32% |
| 11 | 66.7 | 2.00 | A′ | Raman and infrared | 28.9 | Pd 70%, Os 30% |
| 12 | 68.0 | 2.04 | A″ | Raman and infrared | 33.2 | Pd 63%, Os 37% |
| 13 | 69.1 | 2.07 | A′ | Raman and infrared | 38.3 | Os 51%, Pd 49% |
| 14 | 71.1 | 2.13 | A″ | Raman and infrared | 38.8 | Os 59%, Pd 41% |
| 15 | 73.3 | 2.20 | A″ | Raman and infrared | 8.9 | Pd 97% |
| 16 | 74.1 | 2.22 | A″ | Raman and infrared | 8.5 | Pd 99% |
| 17 | 75.1 | 2.25 | A′ | Raman and infrared | 17.5 | Pd 86% |
| 18 | 75.5 | 2.26 | A′ | Raman and infrared | 17.5 | Pd 91% |
| 19 | 83.4 | 2.50 | A′ | Raman and infrared | 31.3 | Pd 70%, Os 30% |
| 20 | 84.3 | 2.53 | A″ | Raman and infrared | 13.1 | Pd 90% |
| 21 | 86.4 | 2.59 | A″ | Raman and infrared | 20.4 | Pd 62%, Os 38% |
| 22 | 86.7 | 2.60 | A′ | Raman and infrared | 37.9 | Os 53%, Pd 47% |
| 23 | 87.6 | 2.63 | A″ | Raman and infrared | 14.6 | Pd 84%, Os 16% |
| 24 | 90.6 | 2.72 | A″ | Raman and infrared | 24.5 | Pd 54%, Os 46% |
| 25 | 93.6 | 2.81 | A″ | Raman and infrared | 13.7 | Pd 65%, Os 35% |
| 26 | 94.2 | 2.82 | A′ | Raman and infrared | 24.6 | Pd 79%, Os 21% |
| 27 | 95.9 | 2.87 | A″ | Raman and infrared | 18.9 | Pd 60%, Os 40% |
| 28 | 96.4 | 2.89 | A′ | Raman and infrared | 27.7 | Pd 67%, Os 33% |
| 29 | 97.7 | 2.93 | A′ | Raman and infrared | 32.7 | Os 58%, Pd 42% |
| 30 | 98.7 | 2.96 | A″ | Raman and infrared | 18.7 | Pd 85% |
| 31 | 99.1 | 2.97 | A′ | Raman and infrared | 29.7 | Os 70%, Pd 30% |
| 32 | 99.8 | 2.99 | A″ | Raman and infrared | 23.2 | Pd 57%, Os 43% |
| 33 | 101.0 | 3.03 | A′ | Raman and infrared | 28.7 | Os 74%, Pd 26% |
| 34 | 101.8 | 3.05 | A″ | Raman and infrared | 20.4 | Os 78%, Pd 22% |
| 35 | 103.9 | 3.12 | A′ | Raman and infrared | 20.8 | Os 66%, Pd 34% |
| 36 | 104.2 | 3.12 | A″ | Raman and infrared | 20.3 | Os 61%, Pd 39% |
| 37 | 106.4 | 3.19 | A″ | Raman and infrared | 35.6 | Os 57%, Pd 43% |
| 38 | 106.9 | 3.20 | A′ | Raman and infrared | 19.9 | Os 62%, Pd 38% |
| 39 | 107.1 | 3.21 | A′ | Raman and infrared | 24.1 | Os 77%, Pd 23% |
| 40 | 107.9 | 3.23 | A″ | Raman and infrared | 15.5 | Os 69%, Pd 31% |
| 41 | 109.1 | 3.27 | A″ | Raman and infrared | 22.4 | Os 87% |
| 42 | 110.0 | 3.30 | A′ | Raman and infrared | 41.9 | Os 71%, Pd 29% |
| 43 | 110.1 | 3.30 | A″ | Raman and infrared | 20.6 | Os 82%, Pd 18% |
| 44 | 111.5 | 3.34 | A′ | Raman and infrared | 29.8 | Os 79%, Pd 21% |
| 45 | 111.8 | 3.35 | A″ | Raman and infrared | 23.4 | Pd 51%, Os 49% |
| 46 | 113.1 | 3.39 | A″ | Raman and infrared | 28.6 | Os 66%, Pd 34% |
| 47 | 113.5 | 3.40 | A′ | Raman and infrared | 22.1 | Os 86% |
| 48 | 114.3 | 3.43 | A′ | Raman and infrared | 36.3 | Os 72%, Pd 28% |
| 49 | 115.6 | 3.47 | A″ | Raman and infrared | 28.8 | Pd 51%, Os 49% |
| 50 | 116.6 | 3.50 | A′ | Raman and infrared | 38.7 | Os 65%, Pd 35% |
| 51 | 116.6 | 3.50 | A″ | Raman and infrared | 20.9 | Pd 62%, Os 38% |
| 52 | 117.1 | 3.51 | A′ | Raman and infrared | 32.2 | Os 73%, Pd 27% |
| 53 | 117.3 | 3.52 | A″ | Raman and infrared | 20.2 | Pd 75%, Os 25% |
| 54 | 118.7 | 3.56 | A″ | Raman and infrared | 23.2 | Pd 54%, Os 46% |
| 55 | 119.0 | 3.57 | A′ | Raman and infrared | 27.4 | Os 64%, Pd 36% |
| 56 | 120.3 | 3.61 | A′ | Raman and infrared | 30.7 | Pd 53%, Os 47% |
| 57 | 121.7 | 3.65 | A″ | Raman and infrared | 27.2 | Pd 58%, Os 42% |
| 58 | 122.0 | 3.66 | A′ | Raman and infrared | 34.5 | Os 68%, Pd 32% |
| 59 | 122.6 | 3.68 | A″ | Raman and infrared | 20.6 | Pd 70%, Os 30% |
| 60 | 123.6 | 3.71 | A″ | Raman and infrared | 23.5 | Os 60%, Pd 40% |
| 61 | 125.2 | 3.75 | A″ | Raman and infrared | 26.0 | Os 68%, Pd 32% |
| 62 | 125.8 | 3.77 | A′ | Raman and infrared | 30.3 | Os 88% |
| 63 | 126.1 | 3.78 | A″ | Raman and infrared | 32.1 | Os 61%, Pd 39% |
| 64 | 126.5 | 3.79 | A′ | Raman and infrared | 38.2 | Pd 52%, Os 48% |
| 65 | 127.1 | 3.81 | A″ | Raman and infrared | 25.0 | Pd 51%, Os 49% |
| 66 | 127.6 | 3.83 | A′ | Raman and infrared | 36.6 | Os 75%, Pd 25% |
| 67 | 127.6 | 3.83 | A″ | Raman and infrared | 24.4 | Pd 54%, Os 46% |
| 68 | 128.3 | 3.85 | A′ | Raman and infrared | 33.0 | Os 64%, Pd 36% |
| 69 | 129.6 | 3.89 | A′ | Raman and infrared | 36.4 | Os 91% |
| 70 | 130.6 | 3.91 | A″ | Raman and infrared | 27.1 | Pd 56%, Os 44% |
| 71 | 131.9 | 3.95 | A′ | Raman and infrared | 32.6 | Os 76%, Pd 24% |
| 72 | 133.4 | 4.00 | A′ | Raman and infrared | 38.2 | Os 72%, Pd 28% |
| 73 | 133.4 | 4.00 | A″ | Raman and infrared | 21.0 | Os 59%, Pd 41% |
| 74 | 135.1 | 4.05 | A″ | Raman and infrared | 12.7 | Pd 57%, Os 43% |
| 75 | 136.0 | 4.08 | A′ | Raman and infrared | 29.9 | Pd 66%, Os 34% |
| 76 | 137.1 | 4.11 | A″ | Raman and infrared | 27.1 | Os 77%, Pd 23% |
| 77 | 138.8 | 4.16 | A′ | Raman and infrared | 43.4 | Os 63%, Pd 37% |
| 78 | 139.0 | 4.17 | A′ | Raman and infrared | 34.5 | Os 61%, Pd 39% |
| 79 | 140.8 | 4.22 | A′ | Raman and infrared | 32.5 | Os 77%, Pd 23% |
| 80 | 142.0 | 4.26 | A″ | Raman and infrared | 18.4 | Os 89% |
| 81 | 142.7 | 4.28 | A″ | Raman and infrared | 24.5 | Os 66%, Pd 34% |
| 82 | 142.9 | 4.28 | A′ | Raman and infrared | 30.7 | Os 84%, Pd 16% |
| 83 | 143.6 | 4.31 | A′ | Raman and infrared | 38.7 | Os 70%, Pd 30% |
| 84 | 145.3 | 4.36 | A′ | Raman and infrared | 34.7 | Os 72%, Pd 28% |
| 85 | 145.6 | 4.37 | A″ | Raman and infrared | 31.7 | Pd 60%, Os 40% |
| 86 | 146.2 | 4.38 | A″ | Raman and infrared | 27.4 | Os 82%, Pd 18% |
| 87 | 146.3 | 4.39 | A′ | Raman and infrared | 37.4 | Os 70%, Pd 30% |
| 88 | 147.7 | 4.43 | A′ | Raman and infrared | 38.5 | Os 60%, Pd 40% |
| 89 | 148.4 | 4.45 | A″ | Raman and infrared | 17.2 | Os 72%, Pd 28% |
| 90 | 149.0 | 4.47 | A′ | Raman and infrared | 32.6 | Os 52%, Pd 48% |
| 91 | 149.8 | 4.49 | A′ | Raman and infrared | 40.6 | Os 52%, Pd 48% |
| 92 | 151.6 | 4.54 | A′ | Raman and infrared | 44.5 | Os 64%, Pd 36% |
| 93 | 152.6 | 4.58 | A′ | Raman and infrared | 29.3 | Pd 57%, Os 43% |
| 94 | 153.5 | 4.60 | A′ | Raman and infrared | 35.8 | Os 75%, Pd 25% |
| 95 | 153.6 | 4.61 | A″ | Raman and infrared | 31.3 | Os 55%, Pd 45% |
| 96 | 155.2 | 4.65 | A″ | Raman and infrared | 33.5 | Pd 68%, Os 32% |
| 97 | 155.4 | 4.66 | A′ | Raman and infrared | 32.2 | Pd 56%, Os 44% |
| 98 | 156.6 | 4.69 | A′ | Raman and infrared | 36.7 | Os 80%, Pd 20% |
| 99 | 156.7 | 4.70 | A″ | Raman and infrared | 16.7 | Os 97% |
| 100 | 157.0 | 4.71 | A′ | Raman and infrared | 24.6 | Pd 66%, Os 34% |
| 101 | 157.1 | 4.71 | A″ | Raman and infrared | 19.5 | Os 96% |
| 102 | 158.4 | 4.75 | A′ | Raman and infrared | 35.3 | Os 55%, Pd 45% |
| 103 | 159.4 | 4.78 | A′ | Raman and infrared | 29.7 | Pd 61%, Os 39% |
| 104 | 159.6 | 4.79 | A″ | Raman and infrared | 18.1 | Os 97% |
| 105 | 160.4 | 4.81 | A′ | Raman and infrared | 19.8 | Pd 71%, Os 29% |
| 106 | 161.3 | 4.84 | A′ | Raman and infrared | 39.9 | Os 71%, Pd 29% |
| 107 | 162.0 | 4.86 | A′ | Raman and infrared | 34.1 | Pd 58%, Os 42% |
| 108 | 162.7 | 4.88 | A′ | Raman and infrared | 28.3 | Pd 53%, Os 47% |
| 109 | 164.2 | 4.92 | A′ | Raman and infrared | 33.9 | Os 60%, Pd 40% |
| 110 | 164.4 | 4.93 | A′ | Raman and infrared | 32.3 | Os 91% |
| 111 | 165.0 | 4.95 | A″ | Raman and infrared | 14.2 | Os 98% |
| 112 | 165.1 | 4.95 | A′ | Raman and infrared | 33.0 | Os 85%, Pd 15% |
| 113 | 166.0 | 4.98 | A″ | Raman and infrared | 17.9 | Os 97% |
| 114 | 166.8 | 5.00 | A′ | Raman and infrared | 24.4 | Pd 68%, Os 32% |
| 115 | 167.4 | 5.02 | A′ | Raman and infrared | 27.1 | Os 65%, Pd 35% |
| 116 | 167.9 | 5.03 | A′ | Raman and infrared | 30.7 | Os 80%, Pd 20% |
| 117 | 168.4 | 5.05 | A″ | Raman and infrared | 17.0 | Os 99% |
| 118 | 169.1 | 5.07 | A′ | Raman and infrared | 37.6 | Os 65%, Pd 35% |
| 119 | 169.2 | 5.07 | A″ | Raman and infrared | 16.4 | Os 99% |
| 120 | 170.2 | 5.10 | A′ | Raman and infrared | 27.1 | Os 98% |
| 121 | 171.2 | 5.13 | A″ | Raman and infrared | 15.8 | Os 99% |
| 122 | 171.9 | 5.15 | A′ | Raman and infrared | 31.9 | Os 57%, Pd 43% |
| 123 | 172.7 | 5.18 | A′ | Raman and infrared | 26.7 | Os 82%, Pd 18% |
| 124 | 173.7 | 5.21 | A′ | Raman and infrared | 25.5 | Os 89% |
| 125 | 174.6 | 5.23 | A′ | Raman and infrared | 33.3 | Os 66%, Pd 34% |
| 126 | 175.2 | 5.25 | A″ | Raman and infrared | 18.6 | Os 99% |
| 127 | 177.6 | 5.33 | A′ | Raman and infrared | 30.9 | Pd 53%, Os 47% |
| 128 | 177.9 | 5.33 | A″ | Raman and infrared | 16.1 | Os 100% |
| 129 | 178.1 | 5.34 | A′ | Raman and infrared | 31.8 | Os 71%, Pd 29% |
| 130 | 179.0 | 5.37 | A′ | Raman and infrared | 26.1 | Os 85% |
| 131 | 179.5 | 5.38 | A′ | Raman and infrared | 36.2 | Pd 54%, Os 46% |
| 132 | 180.2 | 5.40 | A′ | Raman and infrared | 31.2 | Os 78%, Pd 22% |
| 133 | 181.5 | 5.44 | A″ | Raman and infrared | 13.6 | Os 100% |
| 134 | 183.3 | 5.50 | A′ | Raman and infrared | 18.1 | Os 53%, Pd 47% |
| 135 | 183.5 | 5.50 | A″ | Raman and infrared | 16.3 | Os 99% |
| 136 | 183.6 | 5.51 | A″ | Raman and infrared | 18.9 | Os 99% |
| 137 | 183.8 | 5.51 | A′ | Raman and infrared | 40.6 | Os 62%, Pd 38% |
| 138 | 185.1 | 5.55 | A′ | Raman and infrared | 30.7 | Os 83%, Pd 17% |
| 139 | 186.0 | 5.58 | A″ | Raman and infrared | 16.4 | Os 100% |
| 140 | 186.6 | 5.59 | A″ | Raman and infrared | 17.4 | Os 99% |
| 141 | 187.0 | 5.61 | A′ | Raman and infrared | 26.9 | Os 66%, Pd 34% |
| 142 | 188.2 | 5.64 | A′ | Raman and infrared | 32.3 | Pd 53%, Os 47% |
| 143 | 189.0 | 5.67 | A′ | Raman and infrared | 28.6 | Os 74%, Pd 26% |
| 144 | 189.1 | 5.67 | A′ | Raman and infrared | 38.0 | Os 70%, Pd 30% |
| 145 | 189.6 | 5.68 | A″ | Raman and infrared | 15.4 | Os 100% |
| 146 | 190.5 | 5.71 | A′ | Raman and infrared | 23.5 | Os 72%, Pd 28% |
| 147 | 190.6 | 5.71 | A″ | Raman and infrared | 15.2 | Os 100% |
| 148 | 191.9 | 5.75 | A′ | Raman and infrared | 34.0 | Os 74%, Pd 26% |
| 149 | 192.4 | 5.77 | A′ | Raman and infrared | 33.1 | Os 70%, Pd 30% |
| 150 | 193.6 | 5.80 | A′ | Raman and infrared | 36.5 | Os 53%, Pd 47% |
| 151 | 196.3 | 5.89 | A′ | Raman and infrared | 28.6 | Os 87% |
| 152 | 197.5 | 5.92 | A′ | Raman and infrared | 35.1 | Os 64%, Pd 36% |
| 153 | 197.7 | 5.93 | A′ | Raman and infrared | 34.3 | Os 57%, Pd 43% |
| 154 | 198.7 | 5.96 | A′ | Raman and infrared | 38.9 | Os 71%, Pd 29% |
| 155 | 199.4 | 5.98 | A′ | Raman and infrared | 34.9 | Os 66%, Pd 34% |
| 156 | 200.8 | 6.02 | A′ | Raman and infrared | 27.5 | Os 70%, Pd 30% |
| 157 | 202.2 | 6.06 | A′ | Raman and infrared | 34.9 | Os 75%, Pd 25% |
| 158 | 204.6 | 6.13 | A′ | Raman and infrared | 32.3 | Os 76%, Pd 24% |
| 159 | 205.7 | 6.17 | A′ | Raman and infrared | 17.6 | Pd 76%, Os 24% |
| 160 | 206.4 | 6.19 | A′ | Raman and infrared | 34.2 | Os 69%, Pd 31% |
| 161 | 207.5 | 6.22 | A′ | Raman and infrared | 30.4 | Pd 52%, Os 48% |
| 162 | 208.2 | 6.24 | A′ | Raman and infrared | 20.9 | Os 88% |
| 163 | 208.8 | 6.26 | A′ | Raman and infrared | 35.6 | Os 64%, Pd 36% |
| 164 | 210.8 | 6.32 | A′ | Raman and infrared | 31.6 | Os 76%, Pd 24% |
| 165 | 211.7 | 6.35 | A′ | Raman and infrared | 30.8 | Os 70%, Pd 30% |
| 166 | 212.0 | 6.36 | A′ | Raman and infrared | 31.5 | Os 68%, Pd 32% |
| 167 | 213.2 | 6.39 | A′ | Raman and infrared | 27.9 | Os 81%, Pd 19% |
| 168 | 213.7 | 6.41 | A′ | Raman and infrared | 27.3 | Os 72%, Pd 28% |
| 169 | 215.9 | 6.47 | A′ | Raman and infrared | 22.7 | Os 95% |
| 170 | 217.3 | 6.51 | A′ | Raman and infrared | 34.6 | Os 74%, Pd 26% |
| 171 | 217.8 | 6.53 | A′ | Raman and infrared | 26.9 | Os 91% |
| 172 | 218.0 | 6.54 | A′ | Raman and infrared | 27.5 | Os 91% |
| 173 | 218.4 | 6.55 | A′ | Raman and infrared | 21.7 | Os 97% |
| 174 | 220.0 | 6.59 | A′ | Raman and infrared | 24.0 | Os 84%, Pd 16% |
| 175 | 220.3 | 6.60 | A′ | Raman and infrared | 27.7 | Os 87% |
| 176 | 220.9 | 6.62 | A′ | Raman and infrared | 34.7 | Os 83%, Pd 17% |
| 177 | 221.4 | 6.64 | A′ | Raman and infrared | 28.5 | Pd 51%, Os 49% |
| 178 | 221.9 | 6.65 | A′ | Raman and infrared | 23.9 | Pd 56%, Os 44% |
| 179 | 222.6 | 6.67 | A′ | Raman and infrared | 38.3 | Os 69%, Pd 31% |
| 180 | 222.9 | 6.68 | A′ | Raman and infrared | 32.2 | Os 84%, Pd 16% |
| 181 | 223.5 | 6.70 | A′ | Raman and infrared | 25.2 | Pd 52%, Os 48% |
| 182 | 224.3 | 6.72 | A′ | Raman and infrared | 23.1 | Os 53%, Pd 47% |
| 183 | 226.2 | 6.78 | A′ | Raman and infrared | 10.7 | Os 86% |
| 184 | 227.0 | 6.81 | A′ | Raman and infrared | 28.0 | Pd 59%, Os 41% |
| 185 | 229.6 | 6.88 | A′ | Raman and infrared | 32.1 | Pd 65%, Os 35% |
| 186 | 230.9 | 6.92 | A′ | Raman and infrared | 7.0 | Pd 62%, Os 38% |
| 187 | 232.3 | 6.96 | A′ | Raman and infrared | 22.2 | Pd 78%, Os 22% |
| 188 | 235.9 | 7.07 | A′ | Raman and infrared | 15.5 | Pd 78%, Os 22% |
| 189 | 240.0 | 7.19 | A′ | Raman and infrared | 7.1 | Pd 91% |

The eigenvectors of the lowest and highest modes follow, weighted by mass and of unit length, with one partner of any degenerate set:

| Atom | 26 cm⁻¹ (A′) | 26 cm⁻¹ (A″) | 26 cm⁻¹ (A′) | 236 cm⁻¹ (A′) | 240 cm⁻¹ (A′) |
| --- | --- | --- | --- | --- | --- |
| Pd1 | 0.023 0.000 -0.172 | 0.000 0.269 0.000 | 0.023 0.000 -0.202 | -0.095 0.000 0.097 | -0.010 0.000 0.083 |
| Pd2 | 0.019 0.000 -0.157 | 0.000 0.073 0.000 | -0.005 0.000 0.025 | -0.038 0.000 0.005 | 0.190 0.000 -0.357 |
| Pd3 | 0.023 0.000 -0.199 | 0.000 0.189 0.000 | 0.011 0.000 -0.098 | 0.013 0.000 0.069 | -0.104 0.000 0.107 |
| Pd4 | 0.015 0.000 -0.087 | 0.000 0.250 0.000 | 0.028 0.000 -0.236 | 0.013 0.000 0.142 | -0.027 0.000 0.032 |
| Pd5 | 0.003 0.000 0.037 | 0.000 0.126 0.000 | 0.026 0.000 -0.187 | -0.077 0.000 -0.268 | 0.006 0.000 -0.019 |
| Pd6 | -0.018 0.000 0.111 | 0.000 0.012 0.000 | 0.002 0.000 -0.103 | 0.338 0.000 0.030 | 0.008 0.000 0.002 |
| Pd7 | 0.016 0.000 -0.174 | 0.000 0.265 0.000 | 0.021 0.000 -0.202 | -0.007 0.000 -0.105 | 0.043 0.000 -0.083 |
| Pd8 | 0.017 0.000 -0.160 | 0.000 0.067 0.000 | -0.004 0.000 0.022 | -0.044 0.000 0.009 | -0.039 0.000 0.340 |
| Pd9 | 0.018 0.000 -0.200 | 0.000 0.187 0.000 | 0.008 0.000 -0.098 | 0.063 0.000 -0.066 | 0.048 0.000 -0.098 |
| Pd10 | 0.008 0.000 -0.086 | 0.000 0.253 0.000 | 0.027 0.000 -0.236 | 0.144 0.000 -0.129 | 0.014 0.000 -0.035 |
| Pd11 | -0.012 0.000 0.034 | 0.000 0.126 0.000 | 0.017 0.000 -0.190 | -0.190 0.000 0.224 | -0.007 0.000 0.021 |
| Pd12 | 0.015 0.000 -0.174 | 0.000 0.268 0.000 | 0.021 0.000 -0.201 | -0.101 0.000 0.091 | 0.003 0.000 0.092 |
| Pd13 | 0.014 0.000 -0.162 | 0.000 0.061 0.000 | -0.005 0.000 0.020 | -0.013 0.000 -0.012 | 0.087 0.000 -0.343 |
| Pd14 | 0.022 0.000 -0.200 | 0.000 0.188 0.000 | 0.013 0.000 -0.098 | 0.028 0.000 0.081 | -0.139 0.000 0.068 |
| Pd15 | 0.003 0.000 -0.088 | 0.000 0.254 0.000 | 0.024 0.000 -0.236 | 0.009 0.000 0.139 | -0.033 0.000 0.032 |
| Pd16 | -0.006 0.000 0.038 | 0.000 0.139 0.000 | 0.022 0.000 -0.185 | -0.068 0.000 -0.221 | 0.010 0.000 -0.021 |
| Pd17 | -0.011 0.000 0.112 | 0.000 0.017 0.000 | 0.018 0.000 -0.098 | 0.324 0.000 0.187 | 0.014 0.000 0.011 |
| Pd18 | 0.021 0.000 -0.173 | 0.000 0.266 0.000 | 0.023 0.000 -0.202 | -0.012 0.000 -0.106 | 0.049 0.000 -0.081 |
| Pd19 | 0.013 0.000 -0.106 | 0.000 -0.009 0.000 | -0.009 0.000 0.092 | 0.131 0.000 0.011 | -0.477 0.000 0.023 |
| Pd20 | 0.022 0.000 -0.161 | 0.000 0.070 0.000 | 0.004 0.000 0.021 | -0.083 0.000 -0.021 | 0.124 0.000 0.390 |
| Pd21 | 0.026 0.000 -0.199 | 0.000 0.194 0.000 | 0.011 0.000 -0.099 | 0.066 0.000 -0.066 | 0.024 0.000 -0.101 |
| Pd22 | 0.009 0.000 -0.087 | 0.000 0.257 0.000 | 0.026 0.000 -0.235 | 0.142 0.000 -0.121 | 0.010 0.000 -0.034 |
| Pd23 | -0.005 0.000 0.038 | 0.000 0.129 0.000 | 0.018 0.000 -0.185 | -0.177 0.000 0.190 | -0.005 0.000 0.020 |
| Pd24 | -0.013 0.000 0.111 | 0.000 0.021 0.000 | 0.011 0.000 -0.101 | 0.079 0.000 -0.038 | -0.008 0.000 -0.005 |
| Os1 | -0.008 0.000 0.069 | 0.000 -0.106 0.000 | -0.009 0.000 0.079 | -0.041 0.000 -0.005 | 0.009 0.000 0.001 |
| Os2 | -0.016 0.000 0.160 | 0.000 -0.062 0.000 | 0.008 0.000 -0.045 | 0.105 0.000 0.059 | -0.002 0.000 -0.001 |
| Os3 | -0.016 0.000 0.142 | 0.000 -0.086 0.000 | 0.002 0.000 -0.003 | -0.036 0.000 -0.001 | 0.005 0.000 -0.001 |
| Os4 | -0.012 0.000 0.110 | 0.000 -0.101 0.000 | -0.004 0.000 0.041 | 0.041 0.000 -0.006 | -0.002 0.000 -0.003 |
| Os5 | 0.016 0.000 -0.113 | 0.000 -0.036 0.000 | -0.014 0.000 0.134 | -0.016 0.000 -0.015 | 0.023 0.000 0.011 |
| Os6 | -0.002 0.000 0.024 | 0.000 -0.101 0.000 | -0.012 0.000 0.108 | 0.022 0.000 0.005 | -0.013 0.000 0.001 |
| Os7 | 0.004 0.000 -0.025 | 0.000 -0.086 0.000 | -0.014 0.000 0.128 | -0.013 0.000 -0.006 | 0.023 0.000 0.018 |
| Os8 | 0.011 0.000 -0.073 | 0.000 -0.063 0.000 | -0.014 0.000 0.138 | 0.017 0.000 0.021 | -0.048 0.000 -0.060 |
| Os9 | 0.024 0.000 -0.142 | 0.000 -0.015 0.000 | -0.008 0.000 0.122 | 0.023 0.000 0.006 | 0.008 0.000 -0.021 |
| Os10 | -0.022 0.000 0.164 | 0.000 -0.038 0.000 | 0.003 0.000 -0.078 | -0.218 0.000 0.047 | -0.004 0.000 0.000 |
| Os11 | -0.008 0.000 0.070 | 0.000 -0.107 0.000 | -0.008 0.000 0.078 | -0.029 0.000 0.003 | 0.010 0.000 0.000 |
| Os12 | -0.018 0.000 0.160 | 0.000 -0.060 0.000 | 0.005 0.000 -0.045 | 0.102 0.000 -0.017 | 0.000 0.000 -0.004 |
| Os13 | -0.016 0.000 0.142 | 0.000 -0.084 0.000 | 0.000 0.000 -0.003 | -0.068 0.000 -0.016 | -0.001 0.000 0.002 |
| Os14 | -0.012 0.000 0.110 | 0.000 -0.100 0.000 | -0.004 0.000 0.041 | 0.041 0.000 0.013 | -0.006 0.000 0.002 |
| Os15 | 0.010 0.000 -0.113 | 0.000 -0.037 0.000 | -0.016 0.000 0.134 | -0.008 0.000 0.004 | 0.007 0.000 0.019 |
| Os16 | -0.003 0.000 0.025 | 0.000 -0.101 0.000 | -0.012 0.000 0.107 | 0.025 0.000 -0.002 | -0.014 0.000 -0.002 |
| Os17 | 0.002 0.000 -0.024 | 0.000 -0.088 0.000 | -0.015 0.000 0.128 | -0.019 0.000 0.000 | 0.021 0.000 -0.009 |
| Os18 | 0.008 0.000 -0.074 | 0.000 -0.062 0.000 | -0.016 0.000 0.138 | 0.012 0.000 0.004 | -0.010 0.000 -0.003 |
| Os19 | 0.015 0.000 -0.140 | 0.000 -0.016 0.000 | -0.016 0.000 0.125 | 0.010 0.000 0.002 | -0.050 0.000 0.012 |
| Os20 | -0.014 0.000 0.163 | 0.000 -0.028 0.000 | 0.015 0.000 -0.080 | -0.156 0.000 -0.105 | -0.008 0.000 -0.005 |
| Os21 | -0.013 0.000 0.156 | 0.000 0.003 0.000 | 0.018 0.000 -0.125 | 0.021 0.000 -0.033 | -0.001 0.000 -0.004 |
| Os22 | -0.008 0.000 0.070 | 0.000 -0.105 0.000 | -0.009 0.000 0.078 | -0.032 0.000 -0.009 | -0.002 0.000 0.000 |
| Os23 | -0.019 0.000 0.161 | 0.000 -0.060 0.000 | 0.003 0.000 -0.045 | 0.105 0.000 0.049 | -0.001 0.000 0.004 |
| Os24 | -0.016 0.000 0.141 | 0.000 -0.086 0.000 | 0.000 0.000 -0.001 | -0.031 0.000 -0.010 | 0.000 0.000 -0.002 |
| Os25 | -0.012 0.000 0.110 | 0.000 -0.100 0.000 | -0.005 0.000 0.041 | 0.029 0.000 -0.004 | 0.002 0.000 -0.004 |
| Os26 | 0.008 0.000 -0.114 | 0.000 -0.036 0.000 | -0.018 0.000 0.133 | -0.036 0.000 0.035 | 0.124 0.000 -0.121 |
| Os27 | -0.003 0.000 0.025 | 0.000 -0.102 0.000 | -0.012 0.000 0.107 | 0.025 0.000 0.005 | -0.015 0.000 0.002 |
| Os28 | 0.002 0.000 -0.027 | 0.000 -0.087 0.000 | -0.014 0.000 0.128 | -0.011 0.000 0.004 | 0.034 0.000 0.004 |
| Os29 | 0.006 0.000 -0.075 | 0.000 -0.064 0.000 | -0.016 0.000 0.137 | 0.018 0.000 -0.013 | -0.066 0.000 0.025 |
| Os30 | 0.007 0.000 -0.142 | 0.000 -0.006 0.000 | -0.021 0.000 0.125 | 0.014 0.000 -0.004 | 0.011 0.000 -0.021 |
| Os31 | -0.018 0.000 0.166 | 0.000 -0.040 0.000 | 0.011 0.000 -0.074 | -0.164 0.000 -0.021 | -0.003 0.000 0.004 |
| Os32 | -0.007 0.000 0.070 | 0.000 -0.106 0.000 | -0.008 0.000 0.078 | -0.025 0.000 -0.004 | 0.008 0.000 0.002 |
| Os33 | -0.018 0.000 0.161 | 0.000 -0.058 0.000 | 0.005 0.000 -0.043 | 0.148 0.000 -0.020 | 0.004 0.000 0.001 |
| Os34 | -0.015 0.000 0.143 | 0.000 -0.084 0.000 | 0.000 0.000 -0.003 | -0.078 0.000 -0.004 | -0.003 0.000 0.001 |
| Os35 | -0.012 0.000 0.110 | 0.000 -0.100 0.000 | -0.005 0.000 0.041 | 0.036 0.000 0.014 | 0.002 0.000 0.004 |
| Os36 | 0.016 0.000 -0.110 | 0.000 -0.045 0.000 | -0.011 0.000 0.134 | -0.055 0.000 -0.030 | 0.159 0.000 0.098 |
| Os37 | -0.002 0.000 0.024 | 0.000 -0.100 0.000 | -0.012 0.000 0.107 | 0.011 0.000 0.003 | -0.012 0.000 -0.009 |
| Os38 | 0.003 0.000 -0.025 | 0.000 -0.088 0.000 | -0.013 0.000 0.128 | -0.004 0.000 -0.002 | 0.000 0.000 -0.006 |
| Os39 | 0.009 0.000 -0.075 | 0.000 -0.065 0.000 | -0.015 0.000 0.136 | 0.015 0.000 -0.008 | -0.035 0.000 0.033 |
| Os40 | -0.019 0.000 0.165 | 0.000 -0.036 0.000 | 0.006 0.000 -0.076 | -0.112 0.000 -0.028 | 0.004 0.000 -0.001 |

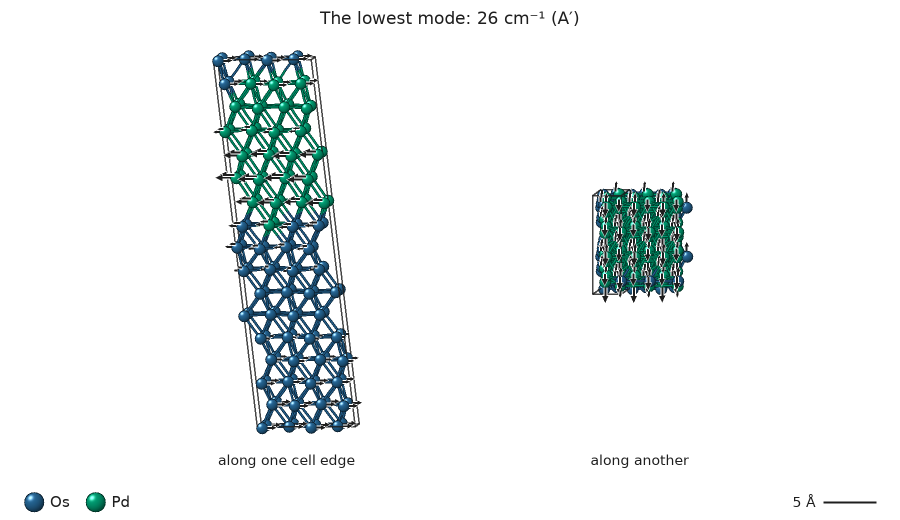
The lowest mode of polymorph S8 of Os5Pd3, at 26 cm⁻¹ (A′). Its kinetic energy and motion: Os 53%, Pd 47%. The arrows give the atoms' displacements, much enlarged and seen along two edges of the cell. Those under 15% of the largest are left out.

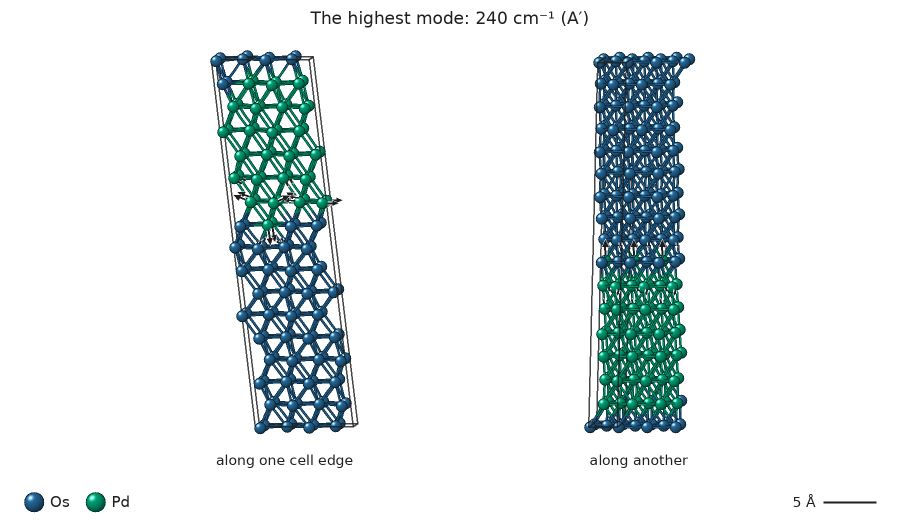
The highest mode of polymorph S8 of Os5Pd3, at 240 cm⁻¹ (A′). Its kinetic energy and motion: Pd 91%. The arrows give the atoms' displacements, much enlarged and seen along two edges of the cell. Those under 15% of the largest are left out.

### Convergence and error bars

To test the settings, a mode was frozen in, by 0.03 Å for the atom that moves most, in both senses. The table has its normal coordinate Q in Å √amu, and the returned forces projected on it, in eV/(Å √amu). The frequency is 521.47 times the root of (F₋ − F₊)/2Q.

| Mode | k-mesh | Cutoff (eV) | Q | F₊ | F₋ | cm⁻¹ |
| --- | --- | --- | --- | --- | --- | --- |
| 26 cm⁻¹ (A′) | 13×4×1 | 500 | 1.54034 | -0.003688 | 0.003704 | 25.54 |
| 26 cm⁻¹ (A′) | 19×6×2 | 500 | 1.54034 | -0.003813 | 0.003538 | 25.47 |
| 26 cm⁻¹ (A′) | 13×4×1 | 650 | 1.54034 | -0.003688 | 0.003704 | 25.54 |
| 240 cm⁻¹ (A′) | 13×4×1 | 500 | 0.64859 | -0.138028 | 0.137422 | 240.30 |
| 240 cm⁻¹ (A′) | 19×6×2 | 500 | 0.64859 | -0.137300 | 0.137902 | 240.19 |
| 240 cm⁻¹ (A′) | 13×4×1 | 650 | 0.64859 | -0.137991 | 0.137498 | 240.32 |

So the mode at 26 cm⁻¹ (A′) moves by 0.07 for the finer mesh, 0.00 for the higher cutoff, 0.00 for freezing the mode in place of single atoms and 1.50 for the noise in the force constants, which add in quadrature to ±1.5 cm⁻¹.

So the mode at 240 cm⁻¹ (A′) moves by 0.11 for the finer mesh, 0.02 for the higher cutoff, 0.34 for freezing the mode in place of single atoms and 0.21 for the noise in the force constants, which add in quadrature to ±0.5 cm⁻¹.

The error bars are numerical, and rounded up. They leave out the functional's own error, which is usually the larger, and all effects of temperature.

### Against the learned potential

The search for structures calculated the same modes in its learned interatomic potential, which is neither PET-MAD nor PET-OMat, and returned the frequencies in the last column.

| Place | DFT (cm⁻¹) | Potential (cm⁻¹) |
| --- | --- | --- |
| 1 | 26 | 25 |
| 2 | 26 | 25 |
| 3 | 26 | 27 |
| 4 | 26 | 27 |
| 5 | 48 | 49 |
| 6 | 49 | 49 |
| 7 | 50 | 50 |
| 8 | 50 | 50 |
| 9 | 52 | 51 |
| 10 | 58 | 57 |
| 11 | 67 | 70 |
| 12 | 68 | 70 |
| 13 | 69 | 71 |
| 14 | 71 | 72 |
| 15 | 73 | 78 |
| 16 | 74 | 78 |
| 17 | 75 | 79 |
| 18 | 75 | 79 |
| 19 | 83 | 86 |
| 20 | 84 | 87 |
| 21 | 86 | 88 |
| 22 | 87 | 89 |
| 23 | 88 | 89 |
| 24 | 91 | 90 |
| 25 | 94 | 95 |
| 26 | 94 | 96 |
| 27 | 96 | 97 |
| 28 | 96 | 98 |
| 29 | 98 | 98 |
| 30 | 99 | 100 |
| 31 | 99 | 100 |
| 32 | 100 | 101 |
| 33 | 101 | 101 |
| 34 | 102 | 103 |
| 35 | 104 | 103 |
| 36 | 104 | 105 |
| 37 | 106 | 106 |
| 38 | 107 | 106 |
| 39 | 107 | 106 |
| 40 | 108 | 107 |
| 41 | 109 | 109 |
| 42 | 110 | 109 |
| 43 | 110 | 110 |
| 44 | 111 | 112 |
| 45 | 112 | 113 |
| 46 | 113 | 113 |
| 47 | 114 | 113 |
| 48 | 114 | 114 |
| 49 | 116 | 116 |
| 50 | 117 | 116 |
| 51 | 117 | 117 |
| 52 | 117 | 118 |
| 53 | 117 | 118 |
| 54 | 119 | 119 |
| 55 | 119 | 119 |
| 56 | 120 | 121 |
| 57 | 122 | 122 |
| 58 | 122 | 123 |
| 59 | 123 | 124 |
| 60 | 124 | 125 |
| 61 | 125 | 125 |
| 62 | 126 | 127 |
| 63 | 126 | 128 |
| 64 | 127 | 128 |
| 65 | 127 | 128 |
| 66 | 128 | 129 |
| 67 | 128 | 129 |
| 68 | 128 | 130 |
| 69 | 130 | 131 |
| 70 | 131 | 132 |
| 71 | 132 | 133 |
| 72 | 133 | 133 |
| 73 | 133 | 134 |
| 74 | 135 | 137 |
| 75 | 136 | 137 |
| 76 | 137 | 139 |
| 77 | 139 | 139 |
| 78 | 139 | 140 |
| 79 | 141 | 140 |
| 80 | 142 | 141 |
| 81 | 143 | 142 |
| 82 | 143 | 142 |
| 83 | 144 | 143 |
| 84 | 145 | 144 |
| 85 | 146 | 144 |
| 86 | 146 | 146 |
| 87 | 146 | 147 |
| 88 | 148 | 149 |
| 89 | 148 | 149 |
| 90 | 149 | 150 |
| 91 | 150 | 151 |
| 92 | 152 | 152 |
| 93 | 153 | 153 |
| 94 | 153 | 153 |
| 95 | 154 | 153 |
| 96 | 155 | 154 |
| 97 | 155 | 155 |
| 98 | 157 | 155 |
| 99 | 157 | 156 |
| 100 | 157 | 156 |
| 101 | 157 | 157 |
| 102 | 158 | 158 |
| 103 | 159 | 159 |
| 104 | 160 | 160 |
| 105 | 160 | 160 |
| 106 | 161 | 161 |
| 107 | 162 | 162 |
| 108 | 163 | 162 |
| 109 | 164 | 162 |
| 110 | 164 | 164 |
| 111 | 165 | 164 |
| 112 | 165 | 165 |
| 113 | 166 | 165 |
| 114 | 167 | 165 |
| 115 | 167 | 166 |
| 116 | 168 | 166 |
| 117 | 168 | 166 |
| 118 | 169 | 167 |
| 119 | 169 | 167 |
| 120 | 170 | 168 |
| 121 | 171 | 170 |
| 122 | 172 | 171 |
| 123 | 173 | 171 |
| 124 | 174 | 172 |
| 125 | 175 | 174 |
| 126 | 175 | 174 |
| 127 | 178 | 175 |
| 128 | 178 | 176 |
| 129 | 178 | 176 |
| 130 | 179 | 177 |
| 131 | 179 | 177 |
| 132 | 180 | 179 |
| 133 | 182 | 179 |
| 134 | 183 | 180 |
| 135 | 184 | 181 |
| 136 | 184 | 181 |
| 137 | 184 | 182 |
| 138 | 185 | 183 |
| 139 | 186 | 184 |
| 140 | 187 | 184 |
| 141 | 187 | 184 |
| 142 | 188 | 184 |
| 143 | 189 | 187 |
| 144 | 189 | 188 |
| 145 | 190 | 188 |
| 146 | 191 | 190 |
| 147 | 191 | 191 |
| 148 | 192 | 192 |
| 149 | 192 | 193 |
| 150 | 194 | 194 |
| 151 | 196 | 195 |
| 152 | 197 | 196 |
| 153 | 198 | 197 |
| 154 | 199 | 198 |
| 155 | 199 | 200 |
| 156 | 201 | 201 |
| 157 | 202 | 202 |
| 158 | 205 | 204 |
| 159 | 206 | 205 |
| 160 | 206 | 206 |
| 161 | 207 | 207 |
| 162 | 208 | 208 |
| 163 | 209 | 209 |
| 164 | 211 | 209 |
| 165 | 212 | 210 |
| 166 | 212 | 211 |
| 167 | 213 | 211 |
| 168 | 214 | 213 |
| 169 | 216 | 213 |
| 170 | 217 | 215 |
| 171 | 218 | 215 |
| 172 | 218 | 216 |
| 173 | 218 | 217 |
| 174 | 220 | 217 |
| 175 | 220 | 217 |
| 176 | 221 | 218 |
| 177 | 221 | 219 |
| 178 | 222 | 220 |
| 179 | 223 | 220 |
| 180 | 223 | 222 |
| 181 | 224 | 223 |
| 182 | 224 | 224 |
| 183 | 226 | 224 |
| 184 | 227 | 226 |
| 185 | 230 | 229 |
| 186 | 231 | 230 |
| 187 | 232 | 231 |
| 188 | 236 | 235 |
| 189 | 240 | 239 |

Paired in order of frequency, the learned potential's 189 optical modes differ from DFT's by 1 cm⁻¹ in root mean square, and by 5 at most. Above 100 cm⁻¹ the potential is 0.3% lower at the median. Its lowest is 25 cm⁻¹ and its highest 239. Each method is on its own relaxed cell.

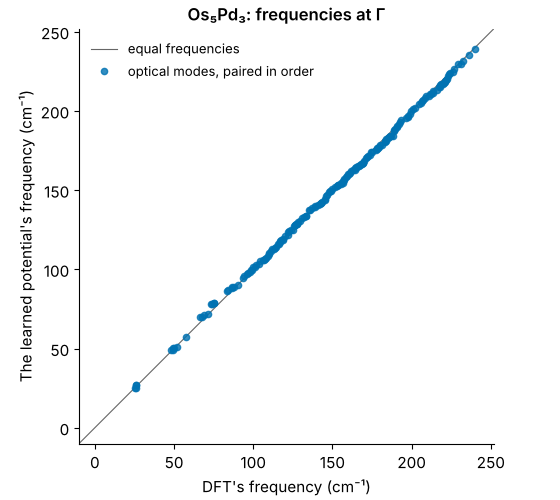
The optical frequencies at Γ of polymorph S8 of Os5Pd3, in the learned potential against DFT, paired in order of frequency and not by symmetry. An imaginary frequency is drawn as negative.

```
Our DFT code, r²SCAN+rVV10, a relaxation of the cell and the atoms: 64 atoms (Cm at rest), 13×4×1 k-points, 500 eV, 25 s on one NVIDIA H100 GPU
Our DFT code, r²SCAN+rVV10, the forces and stress at rest: 64 atoms (Cm at rest), 13×4×1 k-points, 500 eV, 10 s on one NVIDIA H100 GPU
Our DFT code, r²SCAN+rVV10, the forces of a displaced cell: 64 atoms (Cm at rest), 13×4×1 k-points, 500 eV, 11 s (median of 256 runs) on one NVIDIA H100 GPU
Our DFT code, r²SCAN+rVV10, the forces of a frozen mode: 64 atoms (Cm at rest), 13×4×1 k-points, 500 eV, 10 s (median of 4 runs) on one NVIDIA H100 GPU
Our DFT code, r²SCAN+rVV10, the forces of a frozen mode: 64 atoms (Cm at rest), 19×6×2 k-points, 500 eV, 35 s (median of 4 runs) on one NVIDIA H100 GPU
Our DFT code, r²SCAN+rVV10, the forces of a frozen mode: 64 atoms (Cm at rest), 13×4×1 k-points, 650 eV, 14 s (median of 4 runs) on one NVIDIA H100 GPU
```

### Limits

Only Γ was calculated, so these modes say nothing of distortions that enlarge the cell. They are harmonic, at 0 K.
